# Simulated properties of K7Na7Tl7Ag7Hg8O18, polymorph F1 (part 4 of 4)

The nominal charges in K7Na7Tl7Ag7Hg8O18 are K +1, Na +1, Tl +1, Ag +1, Hg +1 and O -2. A structure search gave the polymorphs and their orderings their names. “The learned potential” is the interatomic potential of that search. PET-MAD and PET-OMat are open learned potentials, and are named wherever they're used. These logs supplement a report on the compound, whose other calculations supply the inputs that aren't derived here.

F1-1, one ordering of polymorph F1, as relaxed in r²SCAN+rVV10 with no U, in fractional coordinates:
P1; a 8.854, b 10.853, c 11.428, α 70.9, β 82.3, γ 82.7
K 0.294 0.716 0.336
K 0.196 0.560 0.159
K 0.341 0.124 0.653
K 0.287 0.133 0.011
K 0.728 0.160 0.498
K 0.562 0.880 0.118
K 0.070 0.052 0.338
Na 0.748 0.096 0.151
Na 0.930 0.142 0.903
Na 0.203 0.281 0.389
Na 0.742 0.940 0.865
Na 0.885 0.708 0.033
Na 0.170 0.675 0.836
Na 0.278 0.435 0.624
Tl 0.440 0.296 0.159
Tl 0.958 0.291 0.624
Tl 0.496 0.414 0.393
Tl 0.942 0.363 0.161
Tl 0.407 0.837 0.890
Tl 0.477 0.005 0.381
Tl 0.586 0.238 0.791
Ag 0.772 0.511 0.297
Ag 0.585 0.521 0.107
Ag 0.503 0.512 0.770
Ag 0.385 0.795 0.566
Ag 0.830 0.510 0.685
Ag 0.691 0.365 0.943
Ag 0.998 0.528 0.454
Hg 0.065 0.892 0.073
Hg 0.016 0.966 0.676
Hg 0.745 0.634 0.850
Hg 0.680 0.847 0.623
Hg 0.844 0.820 0.322
Hg 0.041 0.714 0.583
Hg 0.630 0.610 0.499
Hg 0.069 0.406 0.873
O 0.282 0.835 0.103
O 0.125 0.272 0.777
O 0.637 0.721 0.992
O 0.510 0.317 0.598
O 0.892 0.255 0.039
O 0.494 0.036 0.863
O 0.035 0.526 0.982
O 0.072 0.132 0.539
O 0.461 0.212 0.380
O 0.937 0.669 0.258
O 0.766 0.986 0.360
O 0.957 0.809 0.816
O 0.188 0.271 0.194
O 0.303 0.617 0.681
O 0.490 0.086 0.178
O 0.248 0.475 0.407
O 0.848 0.945 0.044
O 0.817 0.139 0.736
K has 2 to 5 O at 2.53–3.10 Å; Na has 3 to 5 O at 2.22–2.60 Å; Tl has 3 O at 2.16–2.53 Å; Ag has 0 to 2 O at 2.10–2.35 Å; Hg has 0 to 2 O at 1.98–3.42 Å (uncounted ones from 2.57); Tl–Ag contacts of 2.69–2.75 Å; Ag–Ag contacts of 2.71 Å; Ag–Hg contacts of 2.63 Å.
By those neighbours, the K polyhedra share corners, edges and faces with one another and form a three-dimensional network; the Na polyhedra share corners, edges and faces with one another and form chains; the Tl polyhedra share corners and edges with one another and form isolated groups; the Ag polyhedra share corners with one another and form isolated groups; the Hg polyhedra share corners with one another and form isolated groups. All the bonds between cations and anions together form isolated groups and a three-dimensional network.

A calculation below may use another cell or other axes, or relax the structure again.

## Native point defects in polymorph F1 of K₇Na₇Tl₇Ag₇Hg₈O₁₈

### The set-up

The host is state F1-1, which belongs to polymorph F1. Its space group is P1, with 54 atoms in its smallest cell.

Each defect is put in a supercell of 108 atoms, whose edges are 12.94, 13.11 and 14.85 Å and whose angles are 101.7°, 113.3° and 62.4°. A defect lies 12.94 Å from its nearest image. The supercell's vectors are the rows (0, −1, 1), (1, −1, 0) and (1, 1, 0) in the small cell's. The cell is held at the perfect crystal's size and shape, as suits a dilute defect, and all the atoms move, with no symmetry imposed.

The energies are from VASP in r²SCAN+rVV10, with plane waves to 420 eV and lighter PAW datasets than the crystal's own relaxation had, as is usual for supercells. The supercell has one k-point, (0.188, −0.188, −0.292), chosen so that the waves of the shortest lattice vectors are small there, which is meant to average a defect level's dispersion. A second point, (0.230, 0.312, 0.375), is used to measure the error of that choice. VASP's output for the small cell, with these settings, ended as follows.

```
       N       E                     dE             d eps       ncg     rms          rms(c)
...
DAV:   3    -0.111973587333E+04   -0.10938E-01   -0.23382E-01  6549   0.126E+00    0.138E+00
DAV:   4    -0.111973340138E+04    0.24719E-02   -0.37795E-02  6603   0.562E-01    0.703E-01
DAV:   5    -0.111973146038E+04    0.19410E-02   -0.89382E-03  6153   0.283E-01    0.287E-01
DAV:   6    -0.111973129737E+04    0.16302E-03   -0.32871E-03  6432   0.133E-01    0.935E-02
DAV:   7    -0.111973119262E+04    0.10475E-03   -0.40763E-04  5955   0.555E-02    0.434E-02
DAV:   8    -0.111973114817E+04    0.44453E-04   -0.12339E-04  4857   0.246E-02    0.232E-02
DAV:   9    -0.111973112059E+04    0.27577E-04   -0.12664E-05  3219   0.131E-02    0.953E-03
DAV:  10    -0.111973110546E+04    0.15124E-04   -0.99883E-06  3048   0.747E-03
   1 F= -.11197311E+04 E0= -.11197311E+04  d E =-.878024E-31

  free  energy   TOTEN  =     -1119.73110546 eV
  energy  without entropy=    -1119.73110546  energy(sigma->0) =    -1119.73110546
```

The perfect supercell's runs took 20 min of wall time on 16 CPU cores. VASP's last iterations for it, and its energy in eV, were these.

```
       N       E                     dE             d eps       ncg     rms          rms(c)
...
DAV:   7    -0.223952574702E+04    0.15229E-01   -0.19845E-01  1224   0.773E-01    0.106E+00
DAV:   8    -0.223952659177E+04   -0.84475E-03   -0.63837E-02  1096   0.420E-01    0.654E-01
DAV:   9    -0.223952472760E+04    0.18642E-02   -0.16297E-02  1104   0.238E-01    0.258E-01
DAV:  10    -0.223952451567E+04    0.21193E-03   -0.99701E-03   992   0.156E-01    0.150E-01
DAV:  11    -0.223952437043E+04    0.14524E-03   -0.26448E-03   944   0.869E-02    0.105E-01
DAV:  12    -0.223952428133E+04    0.89094E-04   -0.13325E-03   800   0.618E-02
   1 F= -.22395243E+04 E0= -.22395243E+04  d E =-.823198E-14

  free  energy   TOTEN  =     -2239.52428133 eV
  energy  without entropy=    -2239.52428133  energy(sigma->0) =    -2239.52428133
```

With the second sampling of k, which measures the error of the first, it gave this.

```
   1 F= -.22393991E+04 E0= -.22393991E+04  d E =-.140873E-17
```

Its levels round the gap, in eV, were these.

```
 k-point     1 :       0.1880   -0.1880   -0.2920
  band No.  band energies     occupation
    465       1.4717      2.00000
    466       1.5025      2.00000
    467       1.7992      2.00000
    468       1.8446      2.00000
    469       2.0186      2.00000
    470       2.1130      2.00000
    471       3.0823      0.00000
    472       3.2638      0.00000
    473       3.3281      0.00000
    474       3.4897      0.00000
    475       3.5765      0.00000
    476       3.6380      0.00000
```

It printed this electrostatic potential at each atom, as an electron's energy in eV. Its atoms are O 1 to 36, Na 37 to 50, K 51 to 64, Ag 65 to 78, Hg 79 to 94 and Tl 95 to 108.

```
       1 -76.0726       2 -75.9726       3 -75.8802       4 -74.9690       5 -75.3283
       6 -74.8644       7 -75.8084       8 -76.3364       9 -75.4640      10 -76.6281
      11 -76.1264      12 -75.7833      13 -74.9872      14 -75.6352      15 -75.3995
      16 -75.0842      17 -75.7583      18 -75.5312      19 -76.0724      20 -75.9725
      21 -75.8803      22 -74.9689      23 -75.3283      24 -74.8646      25 -75.8083
      26 -76.3354      27 -75.4633      28 -76.6278      29 -76.1267      30 -75.7825
      31 -74.9872      32 -75.6350      33 -75.3994      34 -75.0844      35 -75.7585
      36 -75.5315      37 -50.2545      38 -50.5511      39 -50.3019      40 -50.1719
      41 -51.0436      42 -50.5116      43 -50.3224      44 -50.2549      45 -50.5508
      46 -50.3023      47 -50.1722      48 -51.0435      49 -50.5116      50 -50.3225
      51 -14.9305      52 -14.5353      53 -14.1156      54 -14.2310      55 -14.4028
      56 -14.0262      57 -15.1296      58 -14.9304      59 -14.5350      60 -14.1159
      61 -14.2308      62 -14.4024      63 -14.0262      64 -15.1297      65 -81.5095
      66 -81.3743      67 -81.1349      68 -81.5347      69 -81.9445      70 -81.4233
      71 -81.3298      72 -81.5096      73 -81.3743      74 -81.1350      75 -81.5346
      76 -81.9446      77 -81.4234      78 -81.3299      79 -47.0505      80 -46.6078
      81 -46.1950      82 -46.0801      83 -46.8955      84 -46.2556      85 -46.4065
      86 -46.2972      87 -47.0506      88 -46.6076      89 -46.1951      90 -46.0803
      91 -46.8955      92 -46.2556      93 -46.4067      94 -46.2974      95 -92.3244
      96 -92.7496      97 -92.3205      98 -92.1011      99 -92.2146     100 -92.5526
     101 -92.1369     102 -92.3244     103 -92.7497     104 -92.3204     105 -92.1011
     106 -92.2146     107 -92.5527     108 -92.1370
```

With these settings the largest force in the small cell was 0.388 eV/Å, so its atoms were relaxed again, which left 0.022 eV/Å on a 3×3×2 mesh. All the work on the small cell took 17 min of wall time on 60 CPU cores. The perfect supercell's energy is −2239.5243 eV, or −20.7363 eV per atom, against −1119.7311/54 = −20.7358 from the small cell on that mesh. Defects are compared with the perfect supercell, and the second sampling shows how much of that difference cancels.

A defect's formation energy is

E_f = E_defect − E_perfect + E_corr − Σ n_i μ_i + q (E_v + E_F),

where n_i atoms of element i are added from a reservoir at the chemical potential μ_i, q is the defect's charge, E_v is the top of the valence band, E_F is the Fermi level above it, and E_corr removes what the charge owes to the cell's finite size. The sections that follow find each term.

### The band edges and the screening

These are the small cell's levels, in eV, at the k-points that hold the valence band's top and the conduction band's bottom.

```
 k-point    10 :      -0.3333    0.3333    0.5000
  band No.  band energies     occupation
    232       1.3236      2.00000
    233       1.4615      2.00000
    234       1.7734      2.00000
    235       2.1494      2.00000
    236       3.2654      0.00000
    237       3.4215      0.00000
    238       3.5278      0.00000

 k-point     2 :       0.3333    0.0000    0.0000
  band No.  band energies     occupation
    233       1.5250      2.00000
    234       1.8702      2.00000
    235       2.0463      2.00000
    236       3.0378      0.00000
    237       3.2483      0.00000
    238       3.6035      0.00000
    239       3.8086      0.00000
```

In the small cell the valence band's top is at 2.149 eV and the conduction band's bottom at 3.038 eV, from the cell's mean electrostatic potential. That is a gap of 0.89 eV, against 0.93 eV with the fuller PAW datasets and cutoff of the crystal's own relaxation.

A semilocal gap is too narrow, and it's mostly the edges that are wrong, while a localised level stays nearly put against the mean potential. So the edges were also calculated in HSE06, at the same geometry, and both functionals were given the same 2×1×1 mesh. Together the two took 6 min of wall time on 60 CPU cores.

r²SCAN+rVV10 gave these levels at the two edges.

```
 k-point     2 :       0.5000    0.0000    0.0000
  band No.  band energies     occupation
    232       1.3646      2.00000
    233       1.5179      2.00000
    234       1.8801      2.00000
    235       2.0199      2.00000
    236       2.9910      0.00000
    237       3.2681      0.00000
    238       3.5889      0.00000
    239       3.7897      0.00000
```

HSE06 gave these levels at the two edges.

```
 k-point     2 :       0.5000    0.0000    0.0000
  band No.  band energies     occupation
    232       0.9713      2.00000
    233       1.2380      2.00000
    234       1.6183      2.00000
    235       1.8175      2.00000
    236       3.1507      0.00000
    237       3.3919      0.00000
    238       3.8337      0.00000
    239       3.9947      0.00000
```

| Edge on that mesh | r²SCAN+rVV10 (eV) | HSE06 (eV) | Shift (eV) |
|---|---|---|---|
| Valence top | 2.020 | 1.817 | −0.202 |
| Conduction bottom | 2.991 | 3.151 | +0.160 |

With those shifts E_v = 2.149 + (−0.202) = 1.947 eV, and the gap is 3.038 + (0.160) − (1.947) = 1.25 eV. All Fermi levels and transition levels below are measured from this E_v. The defects' own energies stay those of r²SCAN+rVV10. Spin–orbit coupling is left out.

A charged defect is screened by both the electrons and the relaxed ions, so its correction needs the static permittivity.

The tensor is the one that DFT gave for this polymorph's dielectric response, and its principal values are 14.4, 15.8 and 17.4.

| Static permittivity | x | y | z |
|---|---|---|---|
| x | 16.58 | 1.06 | −0.08 |
| y | 1.06 | 15.64 | 0.81 |
| z | −0.08 | 0.81 | 15.35 |

### The chemical potentials

The potentials must add up to the crystal's energy, and mustn't be so high that another phase would grow instead. From the competing phases that the structure search had relaxed in its learned potential, those that bound this region were picked, with the pure elements, and calculated with the supercells' settings. Each takes the form that that potential puts lowest at 0 K, or a nearly equal one, so molecular elements are solids or lone molecules with no thermal energy. A phase whose cell had already been relaxed in DFT, for the crystal's stability, keeps that cell, and only its atoms move. A large or difficult phase's cell was relaxed in the machine-learned potential that the table names, and only its atoms in DFT.

VASP's last line for each phase is this, with the cell that it's for.

```
Hg1             1 F= -.49057056E+02 E0= -.49056457E+02  d E =-.119924E-02
Tl4O2           1 F= -.22687273E+03 E0= -.22687273E+03  d E =-.256397E-26
O2K2Hg1         1 F= -.77871322E+02 E0= -.77871322E+02  d E =-.181211E-29
Na2Hg1O2        1 F= -.73272455E+02 E0= -.73272455E+02  d E =-.447789E-14
O2K2Tl2         1 F= -.13523402E+03 E0= -.13523402E+03  d E =-.162775E-33
K1Tl1O2         1 F= -.74922365E+02 E0= -.74922365E+02  d E =-.193492E-25
Na1Tl1O2        1 F= -.72698823E+02 E0= -.72698823E+02  d E =-.211919E-37
O32Na40Tl8      1 F= -.84884505E+03 E0= -.84884505E+03  d E =-.102168E-31
K8Na12Tl4O16    1 F= -.44281833E+03 E0= -.44281833E+03  d E =-.154105E-32
K3Hg33          1 F= -.16398255E+04 E0= -.16398097E+04  d E =-.315868E-01
Na8             1 F= -.26238242E+02 E0= -.26223713E+02  d E =-.290588E-01
K1              1 F= -.57124357E+01 E0= -.57098159E+01  d E =-.523957E-02
Ag1             1 F= -.21035940E+02 E0= -.21035164E+02  d E =-.155172E-02
Tl1Hg2          1 F= -.15103069E+03 E0= -.15102772E+03  d E =-.594005E-02
Na2Tl2O2        1 F= -.13037518E+03 E0= -.13037518E+03  d E =-.250780E-19
Tl3Hg8          1 F= -.55128838E+03 E0= -.55127910E+03  d E =-.185494E-01
Tl7Hg5          1 F= -.61511025E+03 E0= -.61509785E+03  d E =-.248012E-01
O2              1 F= -.11352063E+02 E0= -.11352063E+02  d E =-.307837E-23  mag=     2.0000
Tl2             1 F= -.10563237E+03 E0= -.10563047E+03  d E =-.379779E-02
Ag8Hg1          1 F= -.21732366E+03 E0= -.21731766E+03  d E =-.120048E-01
Hg1Ag5          1 F= -.15423022E+03 E0= -.15422605E+03  d E =-.833744E-02
Ag4Hg1          1 F= -.13318991E+03 E0= -.13318755E+03  d E =-.470530E-02
Ag3Hg1          1 F= -.11214868E+03 E0= -.11214513E+03  d E =-.711061E-02
Ag8Hg3          1 F= -.31535854E+03 E0= -.31535122E+03  d E =-.146551E-01
Ag7Hg3          1 F= -.29431945E+03 E0= -.29431316E+03  d E =-.125705E-01
Ag5Hg3          1 F= -.25212931E+03 E0= -.25212411E+03  d E =-.104066E-01
Ag10Hg16        1 F= -.99440474E+03 E0= -.99439016E+03  d E =-.291505E-01
```

A phase's energy is its E0 over its atoms, and its formation energy is that less the pure elements' in the same proportions. For the crystal that is −20.7358 − (0.1296 × (−5.7098) + 0.1296 × (−3.2780) + 0.1296 × (−52.8152) + 0.1296 × (−21.0352) + 0.1481 × (−49.0565) + 0.3333 × (−5.6760)) = −0.838 eV per atom.

| Phase | Space group | Energy (eV/atom) | Formation energy (eV/atom) | In the learned potential | Source | Wall time |
|---|---|---|---|---|---|---|
| Hg | R-3m | −49.0565 | 0.000 | −0.010 | DFT | 42 s on 16 CPU cores, with the cell held |
| Tl₂O | R-3m | −37.8121 | −0.710 | −0.569 | DFT | 5 min on 16 CPU cores, with the cell's relaxation |
| K₂HgO₂ | I4/mmm | −15.5743 | −1.209 | −1.209 | DFT | 58 s on 16 CPU cores, with the cell held |
| Na₂HgO₂ | I4/mmm | −14.6545 | −1.262 | −1.222 | DFT | 4 min on 16 CPU cores, with the cell's relaxation |
| KTlO | C2/m | −22.5390 | −1.139 | −1.059 | DFT | 2 min on 16 CPU cores, with the cell held |
| KTlO₂ | R-3m | −18.7306 | −1.261 | −1.196 | DFT | 2 min on 16 CPU cores, with the cell's relaxation |
| NaTlO₂ | R-3m | −18.1747 | −1.313 | −1.228 | DFT | 2 min on 16 CPU cores, with the cell's relaxation |
| Na₅TlO₄ | Pbca | −10.6106 | −1.420 | −1.372 | DFT | 24 min on 60 CPU cores, with the cell held |
| K₂Na₃TlO₄ | Pnnm | −11.0705 | −1.393 | −1.349 | DFT, in PET-MAD's cell | 6 min on 60 CPU cores, with the cell held |
| KHg₁₁ | Pm-3m | −45.5503 | −0.106 | −0.115 | DFT | 62 min on 60 CPU cores, with the cell's relaxation |
| Na | I-43d | −3.2780 | 0.000 | 0.000 | DFT | 17 min on 16 CPU cores, with the cell's relaxation |
| K | Fm-3m | −5.7098 | 0.000 | 0.000 | DFT | 1 min on 16 CPU cores, with the cell's relaxation |
| Ag | Fm-3m | −21.0352 | 0.000 | 0.000 | DFT | 1 min on 16 CPU cores, with the cell's relaxation |
| TlHg₂ | Immm | −50.3426 | −0.033 | −0.024 | DFT | 7 min on 16 CPU cores, with the cell's relaxation |
| NaTlO | C2/m | −21.7292 | −1.139 | −1.044 | DFT | 8 min on 16 CPU cores, with the cell's relaxation |
| Tl₃Hg₈ | C2/m | −50.1163 | −0.035 | −0.021 | DFT | 43 min on 16 CPU cores, with the cell's relaxation |
| Tl₇Hg₅ | C2/m | −51.2582 | −0.009 | −0.017 | DFT | 88 min on 16 CPU cores, with the cell's relaxation |
| O | a lone molecule | −5.6760 | 0.000 | 0.000 | DFT | 9 min on 16 CPU cores, with the cell held |
| Tl | P6_3/mmc | −52.8152 | 0.000 | 0.000 | DFT | 3 min on 16 CPU cores, with the cell's relaxation |
| Ag₈Hg | I4/mmm | −24.1464 | 0.002 | −0.022 | DFT | 9 min on 16 CPU cores, with the cell's relaxation |
| Ag₅Hg | Cmmm | −25.7043 | 0.001 | −0.033 | DFT | 9 min on 16 CPU cores, with the cell's relaxation |
| Ag₄Hg | I4/m | −26.6375 | 0.002 | −0.040 | DFT | 18 min on 16 CPU cores, with the cell's relaxation |
| Ag₃Hg | Pm-3m | −28.0363 | 0.004 | −0.049 | DFT | 43 s on 16 CPU cores, with the cell held |
| Ag₈Hg₃ | C2/m | −28.6683 | 0.009 | −0.050 | DFT | 41 min on 16 CPU cores, with the cell's relaxation |
| Ag₇Hg₃ | C2/m | −29.4313 | 0.010 | −0.050 | DFT | 7 min on 16 CPU cores, with the cell held |
| Ag₅Hg₃ | Cmmm | −31.5155 | 0.028 | −0.048 | DFT | 1 min on 16 CPU cores, with the cell held |
| Ag₅Hg₈ | I-43m | −38.2458 | 0.033 | −0.040 | DFT | 2 min on 60 CPU cores, with the cell held |
| K₇Na₇Tl₇Ag₇Hg₈O₁₈ | P1 | −20.7358 | −0.838 |  | DFT |  |

With these settings the crystal lies 140 meV per atom above a mixture of Hg, K₂HgO₂, Na₂HgO₂, KTlO, NaTlO₂ and Ag, so no chemical potentials make it stable. A choice has to be made, and the one made here is to raise every other phase by those 140 meV per atom. The crystal then just touches that mixture, and the potentials can move only as far as the mixture's own can. This describes a metastable crystal that is kept from splitting, and a potential can exceed its pure element's by that much.

Writing Δμ for a potential less the pure element's, the crystal requires 0.1296 Δμ(K) + 0.1296 Δμ(Na) + 0.1296 Δμ(Tl) + 0.1296 Δμ(Ag) + 0.1481 Δμ(Hg) + 0.3333 Δμ(O) = −0.838 eV. The region's corners are these, in eV.

| Δμ(K) | Δμ(Na) | Δμ(Tl) | Δμ(Ag) | Δμ(Hg) | Δμ(O) | Phases that it touches |
|---|---|---|---|---|---|---|
| −1.18 | −1.31 | −0.25 | 0.14 | 0.14 | −1.56 | Hg, K₂HgO₂, Na₂HgO₂, KTlO, NaTlO₂, Ag, Ag₅Hg, Ag₄Hg |

So the neighbouring phases leave the potentials no room, and there is only one condition, fixed by those rival phases.

### Choosing each defect's site

The small cell has 54 distinct sites, and the widest corners of the atoms' Voronoi cells give 8 distinct voids. Its vectors are (8.854, −0.018, −0.024), (1.392, 10.763, −0.016) and (1.564, 3.577, 10.741) Å.

| Site | Fractional coordinates | In the small cell | Nearest atom (Å) |
|---|---|---|---|
| K1 | 0.294 0.716 0.336 | 1 |  |
| K2 | 0.196 0.560 0.159 | 1 |  |
| K3 | 0.341 0.124 0.653 | 1 |  |
| K4 | 0.287 0.133 0.011 | 1 |  |
| K5 | 0.728 0.160 0.498 | 1 |  |
| K6 | 0.562 0.880 0.118 | 1 |  |
| K7 | 0.070 0.052 0.338 | 1 |  |
| Na1 | 0.748 0.096 0.151 | 1 |  |
| Na2 | 0.930 0.142 0.903 | 1 |  |
| Na3 | 0.203 0.281 0.389 | 1 |  |
| Na4 | 0.742 0.940 0.865 | 1 |  |
| Na5 | 0.885 0.708 0.033 | 1 |  |
| Na6 | 0.170 0.675 0.836 | 1 |  |
| Na7 | 0.278 0.435 0.624 | 1 |  |
| Tl1 | 0.440 0.296 0.159 | 1 |  |
| Tl2 | 0.958 0.291 0.624 | 1 |  |
| Tl3 | 0.496 0.414 0.393 | 1 |  |
| Tl4 | 0.942 0.363 0.161 | 1 |  |
| Tl5 | 0.407 0.837 0.890 | 1 |  |
| Tl6 | 0.477 0.005 0.381 | 1 |  |
| Tl7 | 0.586 0.238 0.791 | 1 |  |
| Ag1 | 0.772 0.511 0.297 | 1 |  |
| Ag2 | 0.585 0.521 0.107 | 1 |  |
| Ag3 | 0.503 0.512 0.770 | 1 |  |
| Ag4 | 0.385 0.795 0.566 | 1 |  |
| Ag5 | 0.830 0.510 0.685 | 1 |  |
| Ag6 | 0.691 0.365 0.943 | 1 |  |
| Ag7 | 0.998 0.528 0.454 | 1 |  |
| Hg1 | 0.065 0.892 0.073 | 1 |  |
| Hg2 | 0.016 0.966 0.676 | 1 |  |
| Hg3 | 0.745 0.634 0.850 | 1 |  |
| Hg4 | 0.680 0.847 0.623 | 1 |  |
| Hg5 | 0.844 0.820 0.322 | 1 |  |
| Hg6 | 0.041 0.714 0.583 | 1 |  |
| Hg7 | 0.630 0.610 0.499 | 1 |  |
| Hg8 | 0.069 0.406 0.873 | 1 |  |
| O1 | 0.282 0.835 0.103 | 1 |  |
| O2 | 0.125 0.272 0.777 | 1 |  |
| O3 | 0.637 0.721 0.992 | 1 |  |
| O4 | 0.510 0.317 0.598 | 1 |  |
| O5 | 0.892 0.255 0.039 | 1 |  |
| O6 | 0.494 0.036 0.863 | 1 |  |
| O7 | 0.035 0.526 0.982 | 1 |  |
| O8 | 0.072 0.132 0.539 | 1 |  |
| O9 | 0.461 0.212 0.380 | 1 |  |
| O10 | 0.937 0.669 0.258 | 1 |  |
| O11 | 0.766 0.986 0.360 | 1 |  |
| O12 | 0.957 0.809 0.816 | 1 |  |
| O13 | 0.188 0.271 0.194 | 1 |  |
| O14 | 0.303 0.617 0.681 | 1 |  |
| O15 | 0.490 0.086 0.178 | 1 |  |
| O16 | 0.248 0.475 0.407 | 1 |  |
| O17 | 0.848 0.945 0.044 | 1 |  |
| O18 | 0.817 0.139 0.736 | 1 |  |
| void 1 | 0.165 0.998 0.843 | 1 | 2.59 |
| void 2 | 0.328 0.479 0.975 | 1 | 2.58 |
| void 3 | 0.332 0.374 0.949 | 1 | 2.54 |
| void 4 | 0.405 0.597 0.945 | 1 | 2.47 |
| void 5 | 0.691 0.278 0.237 | 1 | 2.46 |
| void 6 | 0.925 0.306 0.387 | 1 | 2.44 |
| void 7 | 0.542 0.654 0.244 | 1 | 2.42 |
| void 8 | 0.338 0.336 0.850 | 1 | 2.41 |

Every vacancy, interstitial and antisite was first relaxed, shaken and neutral, in the potential PET-MAD, with the far atoms held, and the lowest site of each kind went on to DFT. Cations and anions were put on one another's sites only where their electronegativities are close. Such a potential knows no charge states, so a charged defect may prefer another site. The table gives the energy that it returned for each, in eV, with a star where the relaxation hadn't ended. The perfect supercell's was −413.876.

| Defect | Sites | Chosen |
|---|---|---|
| K vacancy | K1 −411.033; K2 −410.722; K3 −410.137; K4 −410.196; K5 −410.481; K6 −410.426; K7 −410.741 | K1 |
| K interstitial | void 1 −415.061; void 2 −415.540; void 3 −415.555; void 4 −415.460; void 5 −415.059; void 6 −415.167; void 7 −414.658; void 8 −415.536 | void 3 |
| K-on-Na antisite | Na1 −412.950; Na2 −412.940; Na3 −412.835; Na4 −412.887; Na5 −413.205; Na6 −413.099; Na7 −413.205 | Na5 |
| K-on-Tl antisite | Tl1 −412.322; Tl2 −412.246; Tl3 −412.057; Tl4 −412.381; Tl5 −413.174; Tl6 −412.331; Tl7 −412.473 | Tl5 |
| K-on-Ag antisite | Ag1 −412.511; Ag2 −412.660; Ag3 −413.005; Ag4 −412.582; Ag5 −412.326*; Ag6 −412.196; Ag7 −412.495 | Ag3 |
| K-on-Hg antisite | Hg1 −414.391; Hg2 −415.237; Hg3 −415.295; Hg4 −415.893; Hg5 −415.366; Hg6 −415.447; Hg7 −415.438; Hg8 −415.724 | Hg4 |
| Na vacancy | Na1 −409.782; Na2 −410.051; Na3 −409.984; Na4 −409.780; Na5 −410.332; Na6 −409.916; Na7 −409.693 | Na5 |
| Na interstitial | void 1 −415.709; void 2 −416.064; void 3 −416.055; void 4 −416.000*; void 5 −416.046; void 6 −415.257; void 7 −415.355; void 8 −415.773 | void 2 |
| Na-on-K antisite | K1 −414.200; K2 −413.919; K3 −414.026; K4 −413.948; K5 −413.863; K6 −414.239; K7 −413.806 | K6 |
| Na-on-Tl antisite | Tl1 −412.787; Tl2 −413.108; Tl3 −413.190; Tl4 −412.950; Tl5 −413.429; Tl6 −412.860*; Tl7 −412.948 | Tl5 |
| Na-on-Ag antisite | Ag1 −413.132; Ag2 −413.259; Ag3 −413.363; Ag4 −413.153; Ag5 −412.595; Ag6 −412.964; Ag7 −413.555 | Ag7 |
| Na-on-Hg antisite | Hg1 −415.165; Hg2 −415.867; Hg3 −416.220; Hg4 −416.062; Hg5 −416.105; Hg6 −415.819; Hg7 −415.840; Hg8 −416.192 | Hg3 |
| Tl vacancy | Tl1 −409.039; Tl2 −409.946*; Tl3 −409.453; Tl4 −409.202*; Tl5 −409.833; Tl6 −410.527*; Tl7 −408.764 | Tl6 |
| Tl interstitial | void 1 −415.174; void 2 −415.681; void 3 −415.748; void 4 −415.747; void 5 −414.915*; void 6 −414.682*; void 7 −415.027; void 8 −415.740 | void 3 |
| Tl-on-K antisite | K1 −414.224; K2 −413.909; K3 −413.961; K4 −413.941; K5 −413.823; K6 −413.780; K7 −414.084 | K1 |
| Tl-on-Na antisite | Na1 −412.912; Na2 −413.010; Na3 −412.907; Na4 −413.100; Na5 −413.092; Na6 −413.461; Na7 −413.175 | Na6 |
| Tl-on-Ag antisite | Ag1 −412.923; Ag2 −413.095; Ag3 −413.289; Ag4 −413.255; Ag5 −412.782; Ag6 −413.123; Ag7 −412.954 | Ag3 |
| Tl-on-Hg antisite | Hg1 −415.451; Hg2 −415.729; Hg3 −416.320; Hg4 −416.106; Hg5 −415.568; Hg6 −416.123; Hg7 −416.146; Hg8 −416.012 | Hg3 |
| Ag vacancy | Ag1 −410.615; Ag2 −410.461; Ag3 −410.340; Ag4 −410.350; Ag5 −410.773; Ag6 −410.218; Ag7 −410.536 | Ag5 |
| Ag interstitial | void 1 −415.502; void 2 −416.383; void 3 −416.367; void 4 −416.137; void 5 −415.968; void 6 −415.686; void 7 −415.973; void 8 −416.278 | void 2 |
| Ag-on-K antisite | K1 −414.089; K2 −413.343; K3 −413.330; K4 −413.277*; K5 −413.355; K6 −413.430; K7 −413.210 | K1 |
| Ag-on-Na antisite | Na1 −413.334; Na2 −413.288; Na3 −413.249; Na4 −413.265; Na5 −413.202; Na6 −413.562; Na7 −413.265 | Na6 |
| Ag-on-Tl antisite | Tl1 −412.733; Tl2 −413.244; Tl3 −413.330; Tl4 −412.687; Tl5 −412.924; Tl6 −412.933; Tl7 −412.720 | Tl3 |
| Ag-on-Hg antisite | Hg1 −416.189; Hg2 −416.187; Hg3 −416.406; Hg4 −416.267; Hg5 −416.467; Hg6 −415.935; Hg7 −416.101; Hg8 −416.184 | Hg5 |
| Hg vacancy | Hg1 −411.753; Hg2 −412.043; Hg3 −413.105*; Hg4 −413.565; Hg5 −412.690; Hg6 −413.077; Hg7 −413.143; Hg8 −412.312 | Hg4 |
| Hg interstitial | void 1 −412.840; void 2 −413.600; void 3 −413.586; void 4 −413.543; void 5 −412.620; void 6 −412.832; void 7 −412.883; void 8 −413.588 | void 2 |
| Hg-on-K antisite | K1 −411.504; K2 −411.005; K3 −410.516; K4 −410.571; K5 −410.653; K6 −410.778; K7 −411.245 | K1 |
| Hg-on-Na antisite | Na1 −410.660; Na2 −410.423; Na3 −410.511; Na4 −410.606; Na5 −410.162; Na6 −410.924; Na7 −410.628 | Na6 |
| Hg-on-Tl antisite | Tl1 −410.823; Tl2 −411.109; Tl3 −410.966; Tl4 −410.689; Tl5 −410.527; Tl6 −411.014; Tl7 −410.697 | Tl2 |
| Hg-on-Ag antisite | Ag1 −410.901; Ag2 −411.016; Ag3 −411.188; Ag4 −411.021; Ag5 −410.979; Ag6 −411.046; Ag7 −410.829 | Ag3 |
| O vacancy | O1 −405.993; O2 −405.919; O3 −406.114; O4 −406.448; O5 −405.997; O6 −406.314; O7 −406.070; O8 −405.683; O9 −405.854; O10 −406.619; O11 −406.425; O12 −406.560; O13 −406.070; O14 −406.289; O15 −405.851; O16 −405.879; O17 −405.857; O18 −406.025 | O10 |
| O interstitial | void 1 −419.981; void 2 −419.970; void 3 −420.073*; void 4 −420.137; void 5 −420.142; void 6 −420.185; void 7 −420.199; void 8 −420.110 | void 7 |

Together these 246 relaxations took 9 min of wall time on 60 CPU cores.

### How a charged supercell is read

A charged supercell has a neutralising background, and its charge meets its own images. The correction is that of Kumagai and Oba: the energy of a point charge's lattice in the permittivity above is taken away, and so is q times the constant by which the potential at the far atoms differs from that point charge's. The scatter about that constant, to which strain, shifted layers and any carrier held far from the defect also add, goes into the error bar. One thing is added to their method. A host atom whose potential misses the far atoms' median by over 1.5 V, and five times their median miss, has usually changed its charge or its bonds. So it and its nearest neighbours aren't counted among the far atoms.

Each defect's orbitals are measured from the perfect supercell's highest filled level, 2.113 eV, after aligning the two cells' mean potentials. Those well inside its gap, which ends at 0.97 eV on this scale, are listed, with the last filled and first empty ones. That highest level isn't E_v, since the supercell's one k-point misses the true band edges. In the same functional those lie at 0.04 and 0.92 eV on this scale. Atoms are numbered as in each supercell.

An orbital spans 1/Σw² atoms, where w are its shares in the atoms' spheres. The perfect supercell's highest filled and lowest empty orbitals span 55 and 48.8. A carrier counts as gone to a band if its orbital spans over 40% as many atoms as that band's, and lies no more than 0.35 eV into the gap from it. If the orbital closely resembles the band's own, twice that depth is allowed. An orbital that spans at most 12 atoms, and is centred within 3.2 Å of the defect, always counts as the defect's own. So does one that is mostly on a single ion, or whose band's edge is itself a level of single ions.

### The defects, one by one

Each energy's error bar adds these in quadrature, in this order: its change with the second sampling of k, the charge times the scatter of the far atoms' potentials, and the energy that the optimiser still expected to gain, or that of the last three steps where a large force was left. The sum goes up to the next 0.01 eV, unless it's within 0.003 eV of the one below, and is never under 0.01 eV. In VASP's lines F is the free energy and E0 the energy without smearing, which is the one used, and the count of steps starts again whenever the program did. Each defect's first charges were guessed from its ions' nominal charges or valence electrons, and go up to three steps towards neutral or just past it. The cheaper defects at least got a further charge where the last had a half-filled level or lost a carrier to a band, and some a second start where two charges had relaxed to different structures. Where a cation can lose or gain a lone pair, a charge two away from the nominal one was also started that way, though its carriers may have ended elsewhere, as its orbitals show. A transition level's error bar is found in the same way, from the difference of its two states' changes with k and from their other parts, over the change of charge.

The nominal charges, +1 for K, +1 for Na, +1 for Tl, +1 for Ag, +1 for Hg and −2 for O, balance the formula and choose the charges and dopants that are tried. They needn't be the ions' real ones.

#### The K vacancy, on site K1

##### Charge 0

VASP printed this energy after each step of the relaxation, in eV, and then these last iterations.

```
   1 F= -.22313695E+04 E0= -.22313694E+04  d E =-.199274E-03  mag=     0.9943
   1 F= -.22317205E+04 E0= -.22317204E+04  d E =-.223172E+04  mag=     0.9962
   2 F= -.22317926E+04 E0= -.22317925E+04  d E =-.223179E+04  mag=     0.9966
   3 F= -.22318190E+04 E0= -.22318189E+04  d E =-.223182E+04  mag=     0.9960
   4 F= -.22318344E+04 E0= -.22318343E+04  d E =-.223183E+04  mag=     0.9960
   5 F= -.22318427E+04 E0= -.22318426E+04  d E =-.223184E+04  mag=     0.9958
   6 F= -.22318484E+04 E0= -.22318483E+04  d E =-.223185E+04  mag=     0.9956
   7 F= -.22318508E+04 E0= -.22318507E+04  d E =-.223185E+04  mag=     0.9955
   8 F= -.22318533E+04 E0= -.22318532E+04  d E =-.223185E+04  mag=     0.9954
   9 F= -.22318554E+04 E0= -.22318553E+04  d E =-.223186E+04  mag=     0.9955
  10 F= -.22318565E+04 E0= -.22318564E+04  d E =-.223186E+04  mag=     0.9957
  11 F= -.22318565E+04 E0= -.22318564E+04  d E =-.223186E+04  mag=     0.9958
  12 F= -.22318550E+04 E0= -.22318549E+04  d E =-.223186E+04  mag=     0.9958
   1 F= -.22318562E+04 E0= -.22318561E+04  d E =-.189498E-03  mag=     0.9958
   1 F= -.22317455E+04 E0= -.22317454E+04  d E =-.217098E-03  mag=     0.9951
   1 F= -.22318566E+04 E0= -.22318565E+04  d E =-.200383E-03  mag=     0.9935

       N       E                     dE             d eps       ncg     rms          rms(c)
...
DAV:   8    -0.223186937628E+04    0.64663E-01   -0.52945E-01  2384   0.127E+00    0.108E+00
DAV:   9    -0.223186163542E+04    0.77409E-02   -0.15642E-01  2112   0.620E-01    0.749E-01
DAV:  10    -0.223185821904E+04    0.34164E-02   -0.42714E-02  2504   0.345E-01    0.422E-01
DAV:  11    -0.223185710001E+04    0.11190E-02   -0.55553E-03  2136   0.164E-01    0.258E-01
DAV:  12    -0.223185675070E+04    0.34931E-03   -0.29269E-03  2016   0.107E-01    0.152E-01
DAV:  13    -0.223185661264E+04    0.13806E-03   -0.11638E-03  1624   0.711E-02
   1 F= -.22318566E+04 E0= -.22318565E+04  d E =-.200383E-03  mag=     0.9935

  free  energy   TOTEN  =     -2231.85661264 eV
  energy  without entropy=    -2231.85641225  energy(sigma->0) =    -2231.85651245
```

It started from PET-MAD's structure, with the bonds round one or two ions bent to hold the extra charge, slightly shaken. In 16 steps F fell by 0.49 eV, E0 ended at −2231.8565 eV, and the largest force ended at 0.038 eV/Å. The cell's moment is 0.99 μB. The relaxation and the second sampling of k took 78 min of wall time on 16 CPU cores.

Its atoms are O 1 to 36, Na 37 to 50, K 51 to 63, Ag 64 to 77, Hg 78 to 93 and Tl 94 to 107. These are the relaxed atoms nearest to the defect, and any others that moved far or hold much spin, with the moments that VASP found in their spheres.

| Atom | From the defect (Å) | Offset x, y, z (Å) | Moved (Å) | Moment (μB) |
|---|---|---|---|---|
| O16 | 2.72 | −0.67 −2.48 0.86 | 0.14 | 0.03 |
| O1 | 2.77 | −0.31 0.46 −2.72 | 0.18 | 0.00 |
| K51 | 2.93 | −1.18 −2.02 −1.77 | 0.38 | 0.00 |
| K55 | 2.96 | 2.12 0.71 −1.94 | 0.47 | 0.00 |
| Hg83 | 2.97 | −1.62 0.79 2.36 | 0.37 | 0.00 |
| Ag67 | 3.00 | 1.29 1.42 2.31 | 0.27 | 0.01 |
| Tl96 | 3.32 | 1.39 −2.98 0.48 | 0.16 | 0.02 |
| Ag77 | 3.33 | −2.69 −1.59 1.16 | 0.09 | 0.01 |
| Hg84 | 3.64 | 3.08 −0.80 1.77 | 0.23 | 0.02 |
| Na43 | 3.65 | 0.00 −1.99 3.06 | 0.07 | 0.00 |
| O28 | 3.67 | −3.46 −0.82 −0.91 | 0.15 | 0.00 |
| K63 | 3.70 | −1.36 3.44 −0.07 | 0.18 | 0.00 |
| Hg78 | 3.80 | −2.21 0.97 −2.94 | 0.11 | 0.00 |
| O14 | 3.81 | 0.52 0.11 3.77 | 0.07 | 0.02 |

VASP's levels round the last filled one were these, in eV.

```
 spin component 1
 k-point     1 :       0.1880   -0.1880   -0.2920
  band No.  band energies     occupation
    462       1.4197      1.00000
    463       1.4601      1.00000
    464       1.7259      1.00000
    465       1.7753      1.00000
    466       1.9572      1.00000
    467       2.0506      0.99774
    468       3.0389      0.00000
    469       3.2455      0.00000
    470       3.3054      0.00000
    471       3.4687      0.00000
    472       3.5192      0.00000
    473       3.6111      0.00000
 spin component 2
 k-point     1 :       0.1880   -0.1880   -0.2920
  band No.  band energies     occupation
    461       1.3708      1.00000
    462       1.4437      1.00000
    463       1.4796      1.00000
    464       1.7742      1.00000
    465       1.8189      1.00000
    466       2.0259      1.00000
    467       2.1309      0.00226
    468       3.0524      0.00000
    469       3.2624      0.00000
    470       3.3206      0.00000
    471       3.4871      0.00000
    472       3.5413      0.00000
```

The mean potential at the atoms differs from the perfect cell's so that +0.054 eV is added to each, and the perfect cell's highest filled level, 2.113 eV, is taken away. The shares are from VASP's projections on the atoms.

| Spin | Band | Level (eV) | Filling | Atoms spanned | Largest shares |
|---|---|---|---|---|---|
| up | 467 | −0.01 | 1.00 | 55.8 | Hg84 3%, O4 3%, Tl96 3% |
| up | 468 | 0.98 | 0.00 | 44.9 | Tl102 5%, Tl95 4%, Ag75 4% |
| down | 466 | −0.03 | 1.00 | 49.2 | O16 4%, Tl96 4%, Ag64 3% |
| down | 467 | 0.07 | 0.00 | 54.4 | O22 4%, O34 4%, Tl103 4% |

The orbital that holds the hole, or part of it, spans 54.4 atoms and lies near the valence band's edge, so the hole has gone to the band. From this start the defect doesn't localise that carrier, so this isn't counted as a charge state of its own. The carrier is taken as free, which leaves out any weaker binding.

##### Charge −1

VASP printed this energy after each step of the relaxation, in eV, and then these last iterations.

```
   1 F= -.22292393E+04 E0= -.22292393E+04  d E =-.163019E-17
   1 F= -.22295856E+04 E0= -.22295856E+04  d E =-.222959E+04
   2 F= -.22296747E+04 E0= -.22296747E+04  d E =-.222967E+04
   3 F= -.22297120E+04 E0= -.22297120E+04  d E =-.222971E+04
   4 F= -.22297308E+04 E0= -.22297308E+04  d E =-.222973E+04
   5 F= -.22297421E+04 E0= -.22297421E+04  d E =-.222974E+04
   6 F= -.22297486E+04 E0= -.22297486E+04  d E =-.222975E+04
   7 F= -.22297522E+04 E0= -.22297522E+04  d E =-.222975E+04
   8 F= -.22297552E+04 E0= -.22297552E+04  d E =-.222976E+04
   9 F= -.22297573E+04 E0= -.22297573E+04  d E =-.222976E+04
  10 F= -.22297577E+04 E0= -.22297577E+04  d E =-.222976E+04
  11 F= -.22297588E+04 E0= -.22297588E+04  d E =-.222976E+04
   1 F= -.22297591E+04 E0= -.22297591E+04  d E =-.305179E-27
   1 F= -.22297059E+04 E0= -.22297059E+04  d E =-.159680E-29
   1 F= -.22297585E+04 E0= -.22297585E+04  d E =-.182845E-27

       N       E                     dE             d eps       ncg     rms          rms(c)
...
DAV:   6    -0.222976354668E+04   -0.52281E-02   -0.22460E-01   992   0.811E-01    0.997E-01
DAV:   7    -0.222975895940E+04    0.45873E-02   -0.62661E-02  1168   0.462E-01    0.618E-01
DAV:   8    -0.222975897662E+04   -0.17217E-04   -0.30719E-02  1080   0.306E-01    0.324E-01
DAV:   9    -0.222975862533E+04    0.35128E-03   -0.63063E-03  1072   0.143E-01    0.166E-01
DAV:  10    -0.222975852586E+04    0.99473E-04   -0.30456E-03   872   0.859E-02    0.109E-01
DAV:  11    -0.222975850963E+04    0.16231E-04   -0.16063E-03   792   0.636E-02
   1 F= -.22297585E+04 E0= -.22297585E+04  d E =-.182845E-27

  free  energy   TOTEN  =     -2229.75850963 eV
  energy  without entropy=    -2229.75850963  energy(sigma->0) =    -2229.75850963
```

At this charge every ion could keep its nominal one. It started from the perfect crystal's positions, slightly shaken. In 15 steps F fell by 0.52 eV, E0 ended at −2229.7585 eV, and the largest force ended at 0.031 eV/Å. Its electrons are even in number, and this run had no unpaired spins. The relaxation and the second sampling of k took 33 min of wall time on 16 CPU cores.

Its atoms are O 1 to 36, Na 37 to 50, K 51 to 63, Ag 64 to 77, Hg 78 to 93 and Tl 94 to 107. These are the relaxed atoms nearest to the defect, and any others that moved far.

| Atom | From the defect (Å) | Offset x, y, z (Å) | Moved (Å) |
|---|---|---|---|
| O16 | 2.72 | −0.68 −2.48 0.88 | 0.15 |
| O1 | 2.74 | −0.30 0.48 −2.69 | 0.16 |
| K51 | 2.92 | −1.17 −2.01 −1.75 | 0.40 |
| K55 | 2.98 | 2.14 0.72 −1.95 | 0.46 |
| Hg83 | 3.01 | −1.64 0.81 2.38 | 0.34 |
| Ag67 | 3.01 | 1.25 1.47 2.31 | 0.24 |
| Tl96 | 3.30 | 1.40 −2.94 0.50 | 0.16 |
| Ag77 | 3.33 | −2.69 −1.58 1.17 | 0.10 |
| Hg84 | 3.62 | 3.09 −0.71 1.75 | 0.13 |
| Na43 | 3.65 | −0.01 −1.98 3.07 | 0.07 |
| O28 | 3.66 | −3.45 −0.80 −0.92 | 0.15 |
| K63 | 3.71 | −1.36 3.45 −0.07 | 0.16 |
| Hg78 | 3.78 | −2.20 0.98 −2.91 | 0.09 |
| O14 | 3.80 | 0.52 0.13 3.76 | 0.06 |

VASP's levels round the last filled one were these, in eV.

```
 k-point     1 :       0.1880   -0.1880   -0.2920
  band No.  band energies     occupation
    462       1.4338      2.00000
    463       1.4716      2.00000
    464       1.7553      2.00000
    465       1.8065      2.00000
    466       1.9749      2.00000
    467       2.0658      2.00000
    468       3.0288      0.00000
    469       3.2288      0.00000
    470       3.2957      0.00000
    471       3.4568      0.00000
    472       3.5314      0.00000
    473       3.6147      0.00000
```

The mean potential at the atoms differs from the perfect cell's so that +0.041 eV is added to each, and the perfect cell's highest filled level, 2.113 eV, is taken away. The shares are from VASP's projections on the atoms.

| Band | Level (eV) | Filling | Atoms spanned | Largest shares |
|---|---|---|---|---|
| 467 | −0.01 | 1.00 | 54.3 | Tl103 3%, O34 3%, O22 3% |
| 468 | 0.96 | 0.00 | 46.1 | Tl102 5%, Tl95 4%, Ag75 4% |

VASP's potentials at the atoms were these, in eV.

```
       1 -75.9922       2 -75.9779       3 -75.9591       4 -75.0158       5 -75.3750
       6 -74.8980       7 -75.8253       8 -76.3533       9 -75.4348      10 -76.6794
      11 -76.1804      12 -75.8654      13 -75.1056      14 -75.6608      15 -75.4056
      16 -75.1127      17 -75.7953      18 -75.5975      19 -76.1313      20 -76.0233
      21 -75.8746      22 -75.0074      23 -75.3294      24 -74.8953      25 -75.8693
      26 -76.3736      27 -75.5457      28 -76.5925      29 -76.1293      30 -75.8220
      31 -75.0631      32 -75.6850      33 -75.4032      34 -75.1498      35 -75.7453
      36 -75.5390      37 -50.2194      38 -50.6995      39 -50.3116      40 -50.2448
      41 -51.0821      42 -50.5705      43 -50.2884      44 -50.2287      45 -50.6121
      46 -50.4287      47 -50.1387      48 -51.0644      49 -50.5942      50 -50.4666
      51 -14.4737      52 -14.1384      53 -14.2492      54 -14.4473      55 -14.2009
      56 -15.1906      57 -15.0220      58 -14.6296      59 -14.2101      60 -14.1784
      61 -14.4735      62 -14.1002      63 -15.1080      64 -81.5797      65 -81.4405
      66 -81.2021      67 -81.5240      68 -82.0081      69 -81.4882      70 -81.3877
      71 -81.5369      72 -81.4516      73 -81.1983      74 -81.5667      75 -81.9664
      76 -81.4536      77 -81.3127      78 -47.0436      79 -46.6357      80 -46.2855
      81 -46.1432      82 -46.9461      83 -46.2551      84 -46.3635      85 -46.3272
      86 -47.1376      87 -46.6759      88 -46.2361      89 -46.0842      90 -46.9033
      91 -46.3211      92 -46.4803      93 -46.3800      94 -92.3672      95 -92.8323
      96 -92.3553      97 -92.1709      98 -92.3154      99 -92.6106     100 -92.2159
     101 -92.4082     102 -92.7774     103 -92.3824     104 -92.1160     105 -92.1911
     106 -92.5883     107 -92.1714
```

The point-charge model gives +0.103 eV for the images. Beyond 6.47 Å the 45 far atoms' potentials differ from the model's by +0.026 V, with a scatter of 0.030 V. So E_corr = 0.103 − (−1)(0.026) = +0.129 eV.

E_defect − E_perfect = −2229.7585 − (−2239.5243) = 9.766 eV.

With the second sampling of k the same atoms gave this.

```
   1 F= -.22296363E+04 E0= -.22296363E+04  d E =-.218016E-16
```

There the difference is −2229.6364 − (−2239.3991) = 9.763 eV. The error bar is √(0.003² + 0.030² + 0.001²), which is rounded to 0.03 eV.

Against the pure elements, with E_F = 0, E_f = 9.766 + (0.129) + (−5.710) + (−1)(1.947) = 2.24 ± 0.03 eV. It becomes 2.24 + (−1.18) = 1.06 eV when fixed by the rival phases.

##### Its transition levels

Only charge −1 counts as a state of its own, so no level is found.

#### The K interstitial, from void 3

##### Charge +1

VASP printed this energy after each step of the relaxation, in eV, and then these last iterations.

```
   1 F= -.22482723E+04 E0= -.22482723E+04  d E =-.811952E-19
   1 F= -.22484493E+04 E0= -.22484493E+04  d E =-.224845E+04
   2 F= -.22485108E+04 E0= -.22485108E+04  d E =-.224851E+04
   3 F= -.22485425E+04 E0= -.22485425E+04  d E =-.224854E+04
   4 F= -.22485589E+04 E0= -.22485589E+04  d E =-.224856E+04
   5 F= -.22485727E+04 E0= -.22485727E+04  d E =-.224857E+04
   6 F= -.22485820E+04 E0= -.22485820E+04  d E =-.224858E+04
   7 F= -.22485882E+04 E0= -.22485882E+04  d E =-.224859E+04
   8 F= -.22485936E+04 E0= -.22485936E+04  d E =-.224859E+04
   9 F= -.22485953E+04 E0= -.22485953E+04  d E =-.224860E+04
  10 F= -.22485971E+04 E0= -.22485971E+04  d E =-.224860E+04
  11 F= -.22485960E+04 E0= -.22485960E+04  d E =-.224860E+04
  12 F= -.22485985E+04 E0= -.22485985E+04  d E =-.224860E+04
  13 F= -.22485950E+04 E0= -.22485950E+04  d E =-.224860E+04
  14 F= -.22486001E+04 E0= -.22486001E+04  d E =-.224860E+04
   1 F= -.22486007E+04 E0= -.22486007E+04  d E =-.533940E-25
   1 F= -.22483854E+04 E0= -.22483854E+04  d E =-.145996E-17
   1 F= -.22486008E+04 E0= -.22486008E+04  d E =-.369496E-25

       N       E                     dE             d eps       ncg     rms          rms(c)
...
DAV:   9    -0.224867841937E+04    0.90972E-03   -0.50412E-01  1216   0.120E+00    0.233E+00
DAV:  10    -0.224860278725E+04    0.75632E-01   -0.32872E-01  1152   0.875E-01    0.793E-01
DAV:  11    -0.224860142614E+04    0.13611E-02   -0.11786E-01  1168   0.513E-01    0.332E-01
DAV:  12    -0.224860166086E+04   -0.23472E-03   -0.72561E-03  1048   0.159E-01    0.251E-01
DAV:  13    -0.224860082947E+04    0.83139E-03   -0.52243E-03   968   0.124E-01    0.984E-02
DAV:  14    -0.224860079190E+04    0.37569E-04   -0.86992E-04   776   0.527E-02
   1 F= -.22486008E+04 E0= -.22486008E+04  d E =-.369496E-25

  free  energy   TOTEN  =     -2248.60079190 eV
  energy  without entropy=    -2248.60079190  energy(sigma->0) =    -2248.60079190
```

At this charge every ion could keep its nominal one. It started from PET-MAD's structure, slightly shaken. In 18 steps F fell by 0.33 eV, E0 ended at −2248.6008 eV, and the largest force ended at 0.042 eV/Å. Its electrons are even in number, and this run had no unpaired spins. The relaxation and the second sampling of k took 45 min of wall time on 16 CPU cores.

Its atoms are O 1 to 36, Na 37 to 50, K 51 to 65, Ag 66 to 79, Hg 80 to 95 and Tl 96 to 109. These are the relaxed atoms nearest to the defect, and any others that moved far.

| Atom | From the defect (Å) | Offset x, y, z (Å) | Moved (Å) |
|---|---|---|---|
| K65 (the defect's) | 0.00 | 0.00 0.00 0.00 |  |
| O7 | 2.65 | −1.98 1.63 0.70 | 0.13 |
| O14 | 2.72 | 0.14 1.44 −2.30 | 0.30 |
| O31 | 2.85 | −0.55 −0.42 2.76 | 0.24 |
| Hg87 | 2.99 | −2.89 0.14 −0.74 | 0.86 |
| O2 | 3.00 | −1.92 −1.71 −1.53 | 0.22 |
| K61 | 3.03 | −0.19 −2.82 1.09 | 0.32 |
| Na42 | 3.09 | −0.98 2.77 −0.95 | 0.18 |
| Ag68 | 3.14 | 2.23 1.39 −1.72 | 0.91 |
| Tl103 | 3.23 | 1.75 −0.40 2.69 | 0.28 |
| Na43 | 3.27 | −0.52 −0.59 −3.18 | 0.16 |
| Tl102 | 3.46 | 2.23 −2.23 −1.42 | 0.10 |
| Ag71 | 3.57 | 3.56 −0.30 0.15 | 0.11 |
| K59 | 3.61 | −0.17 2.55 2.55 | 0.10 |
| Hg82 | 5.23 | 4.67 2.25 −0.74 | 0.40 |
| Ag77 | 5.50 | −4.75 0.27 −2.76 | 0.43 |
| Hg94 | 8.08 | −6.48 0.89 −4.75 | 0.33 |

VASP's levels round the last filled one were these, in eV.

```
 k-point     1 :       0.1880   -0.1880   -0.2920
  band No.  band energies     occupation
    468       1.4850      2.00000
    469       1.5253      2.00000
    470       1.8220      2.00000
    471       1.8470      2.00000
    472       2.0103      2.00000
    473       2.1712      2.00000
    474       2.9975      0.00000
    475       3.1928      0.00000
    476       3.3398      0.00000
    477       3.4660      0.00000
    478       3.5324      0.00000
    479       3.6235      0.00000
```

The mean potential at the atoms differs from the perfect cell's so that −0.029 eV is added to each, and the perfect cell's highest filled level, 2.113 eV, is taken away. The shares are from VASP's projections on the atoms.

| Band | Level (eV) | Filling | Atoms spanned | Largest shares |
|---|---|---|---|---|
| 473 | 0.03 | 1.00 | 44.3 | Tl98 5%, Hg86 5%, O4 5% |
| 474 | 0.86 | 0.00 | 45.7 | Hg87 5%, Hg94 5%, Ag77 5% |

VASP's potentials at the atoms were these, in eV.

```
       1 -76.0818       2 -75.5833       3 -75.7198       4 -74.9664       5 -75.3962
       6 -74.7666       7 -75.2724       8 -76.2150       9 -75.4835      10 -76.5876
      11 -76.0792      12 -75.9360      13 -75.0386      14 -75.5233      15 -75.4045
      16 -75.1030      17 -75.7021      18 -75.4794      19 -75.9830      20 -75.9278
      21 -75.9826      22 -74.9481      23 -75.2739      24 -74.8355      25 -76.0132
      26 -76.2799      27 -75.5390      28 -76.6178      29 -76.1566      30 -75.7127
      31 -74.9150      32 -75.6847      33 -75.4143      34 -75.0370      35 -75.7887
      36 -75.4990      37 -50.2663      38 -50.5077      39 -50.3081      40 -50.0949
      41 -50.8650      42 -50.4417      43 -50.2909      44 -50.2259      45 -50.4914
      46 -50.3503      47 -50.0123      48 -51.1158      49 -50.5450      50 -50.2929
      51 -14.8977      52 -14.5660      53 -14.0133      54 -14.1428      55 -14.3406
      56 -14.1560      57 -15.0049      58 -14.8443      59 -14.4406      60 -13.9737
      61 -14.3040      62 -14.3076      63 -13.9602      64 -15.1922      65 -14.5588
      66 -81.4848      67 -81.3698      68 -81.3943      69 -81.5205      70 -81.9526
      71 -81.3072      72 -81.3004      73 -81.4732      74 -81.3547      75 -81.1599
      76 -81.5422      77 -82.0026      78 -81.5028      79 -81.2853      80 -47.1003
      81 -46.5396      82 -46.1643      83 -46.0104      84 -46.8382      85 -46.2652
      86 -46.2641      87 -46.0971      88 -46.9523      89 -46.5627      90 -46.4246
      91 -46.1147      92 -46.8999      93 -46.2538      94 -46.5403      95 -46.2992
      96 -92.3097      97 -92.6952      98 -92.3335      99 -92.0217     100 -92.1402
     101 -92.5570     102 -92.0070     103 -92.3703     104 -92.5998     105 -92.2741
     106 -92.1051     107 -92.1418     108 -92.5133     109 -92.1102
```

The point-charge model gives +0.103 eV for the images. Beyond 6.47 Å the 46 far atoms' potentials differ from the model's by +0.026 V, with a scatter of 0.070 V. So E_corr = 0.103 − (+1)(0.026) = +0.077 eV.

E_defect − E_perfect = −2248.6008 − (−2239.5243) = −9.077 eV.

With the second sampling of k the same atoms gave this.

```
   1 F= -.22484577E+04 E0= -.22484577E+04  d E =-.747675E-11
```

There the difference is −2248.4578 − (−2239.3991) = −9.059 eV. The error bar is √(0.018² + 0.070² + 0.001²), which is rounded to 0.07 eV.

Against the pure elements, with E_F = 0, E_f = −9.077 + (0.077) − (−5.710) + (+1)(1.947) = −1.34 ± 0.07 eV. It becomes −1.34 − (−1.18) = −0.17 eV when fixed by the rival phases.

##### Charge 0

VASP printed this energy after each step of the relaxation, in eV, and then these last iterations.

```
   1 F= -.22450424E+04 E0= -.22450423E+04  d E =-.595058E-04  mag=     0.9991
   1 F= -.22454183E+04 E0= -.22454182E+04  d E =-.224542E+04  mag=     0.9996
   2 F= -.22455477E+04 E0= -.22455477E+04  d E =-.224555E+04  mag=     0.9998
   3 F= -.22455980E+04 E0= -.22455980E+04  d E =-.224560E+04  mag=     0.9999
   4 F= -.22456196E+04 E0= -.22456196E+04  d E =-.224562E+04  mag=     1.0000
   5 F= -.22456382E+04 E0= -.22456382E+04  d E =-.224564E+04  mag=     1.0000
   6 F= -.22456505E+04 E0= -.22456505E+04  d E =-.224565E+04  mag=     1.0000
   7 F= -.22456595E+04 E0= -.22456595E+04  d E =-.224566E+04  mag=     1.0000
   8 F= -.22456686E+04 E0= -.22456686E+04  d E =-.224567E+04  mag=     1.0000
   9 F= -.22456728E+04 E0= -.22456728E+04  d E =-.224567E+04  mag=     1.0000
  10 F= -.22456775E+04 E0= -.22456775E+04  d E =-.224568E+04  mag=     1.0000
  11 F= -.22456781E+04 E0= -.22456781E+04  d E =-.224568E+04  mag=     1.0000
  12 F= -.22456876E+04 E0= -.22456876E+04  d E =-.224569E+04  mag=     1.0000
  13 F= -.22456786E+04 E0= -.22456786E+04  d E =-.224568E+04  mag=     1.0000
  14 F= -.22456933E+04 E0= -.22456933E+04  d E =-.224569E+04  mag=     1.0000
  15 F= -.22456466E+04 E0= -.22456466E+04  d E =-.224565E+04  mag=     1.0000
  16 F= -.22456968E+04 E0= -.22456968E+04  d E =-.224570E+04  mag=     1.0000
  17 F= -.22456988E+04 E0= -.22456988E+04  d E =-.224570E+04  mag=     1.0000
  18 F= -.22457009E+04 E0= -.22457009E+04  d E =-.224570E+04  mag=     1.0000
  19 F= -.22457013E+04 E0= -.22457013E+04  d E =-.224570E+04  mag=     1.0000
  20 F= -.22457061E+04 E0= -.22457061E+04  d E =-.224571E+04  mag=     1.0000
  21 F= -.22457099E+04 E0= -.22457099E+04  d E =-.224571E+04  mag=     1.0000
  22 F= -.22457124E+04 E0= -.22457124E+04  d E =-.224571E+04  mag=     1.0000
   1 F= -.22457141E+04 E0= -.22457141E+04  d E =-.489907E-11  mag=     1.0000
   1 F= -.22456803E+04 E0= -.22456803E+04  d E =-.826725E-12  mag=     1.0000
   1 F= -.22457144E+04 E0= -.22457144E+04  d E =-.235719E-11  mag=     1.0000

       N       E                     dE             d eps       ncg     rms          rms(c)
...
DAV:   7    -0.224571578554E+04    0.59835E-02   -0.31117E-02  2360   0.417E-01    0.522E-01
DAV:   8    -0.224571582294E+04   -0.37408E-04   -0.38913E-02  2248   0.330E-01    0.336E-01
DAV:   9    -0.224571496926E+04    0.85368E-03   -0.67807E-03  2224   0.156E-01    0.206E-01
DAV:  10    -0.224571448304E+04    0.48622E-03   -0.47210E-03  1904   0.107E-01    0.105E-01
DAV:  11    -0.224571454960E+04   -0.66562E-04   -0.21863E-03  1792   0.746E-02    0.929E-02
DAV:  12    -0.224571440713E+04    0.14248E-03   -0.69408E-04  1464   0.578E-02
   1 F= -.22457144E+04 E0= -.22457144E+04  d E =-.235719E-11  mag=     1.0000

  free  energy   TOTEN  =     -2245.71440713 eV
  energy  without entropy=    -2245.71440713  energy(sigma->0) =    -2245.71440713
```

It has 1 electron more than the nominal charges would give. It started from PET-MAD's structure, with the bonds round one or two ions bent to hold the extra charge, slightly shaken. In 26 steps F fell by 0.67 eV, E0 ended at −2245.7144 eV, and the largest force ended at 0.043 eV/Å. The cell's moment is 1.00 μB. The relaxation and the second sampling of k took 114 min of wall time on 16 CPU cores.

Its atoms are O 1 to 36, Na 37 to 50, K 51 to 65, Ag 66 to 79, Hg 80 to 95 and Tl 96 to 109. These are the relaxed atoms nearest to the defect, and any others that moved far or hold much spin, with the moments that VASP found in their spheres.

| Atom | From the defect (Å) | Offset x, y, z (Å) | Moved (Å) | Moment (μB) |
|---|---|---|---|---|
| K65 (the defect's) | 0.00 | 0.00 0.00 0.00 |  | 0.00 |
| O7 | 2.61 | −1.81 1.72 0.76 | 0.20 | 0.09 |
| O14 | 2.74 | 0.26 1.52 −2.27 | 0.30 | 0.00 |
| O2 | 2.87 | −1.78 −1.70 −1.47 | 0.17 | 0.09 |
| O31 | 2.87 | −0.44 −0.35 2.81 | 0.25 | 0.00 |
| K61 | 2.99 | −0.06 −2.77 1.14 | 0.35 | 0.00 |
| Hg87 | 3.04 | −2.92 0.37 −0.74 | 1.05 | 0.09 |
| Na42 | 3.11 | −0.82 2.87 −0.89 | 0.18 | 0.00 |
| Ag68 | 3.19 | 2.33 1.46 −1.62 | 0.91 | 0.00 |
| Na43 | 3.19 | −0.43 −0.50 −3.12 | 0.16 | 0.00 |
| Tl103 | 3.31 | 1.85 −0.34 2.72 | 0.27 | 0.00 |
| Tl102 | 3.47 | 2.35 −2.14 −1.40 | 0.14 | 0.00 |
| Ag71 | 3.67 | 3.65 −0.23 0.22 | 0.10 | 0.00 |
| Tl99 | 3.69 | −2.58 0.58 2.57 | 0.19 | 0.00 |
| Na41 | 4.83 | −3.06 3.61 0.94 | 0.41 | 0.00 |
| O30 | 4.98 | −2.63 4.01 −1.33 | 0.35 | 0.00 |
| Hg82 | 5.36 | 4.79 2.31 −0.66 | 0.42 | 0.00 |
| Ag77 | 5.54 | −4.83 0.20 −2.71 | 0.61 | 0.03 |
| Ag78 | 5.60 | −5.57 −0.29 0.42 | 0.33 | 0.02 |
| Hg90 | 5.75 | −5.22 2.22 −0.92 | 0.77 | 0.03 |
| Ag75 | 7.55 | −7.39 0.47 −1.49 | 0.45 | 0.03 |
| Hg94 | 8.05 | −6.36 1.10 −4.80 | 0.48 | 0.03 |

VASP's levels round the last filled one were these, in eV.

```
 spin component 1
 k-point     1 :       0.1880   -0.1880   -0.2920
  band No.  band energies     occupation
    469       1.5288      1.00000
    470       1.7972      1.00000
    471       1.8378      1.00000
    472       1.9680      1.00000
    473       2.1511      1.00000
    474       2.7307      1.00000
    475       3.1210      0.00000
    476       3.3401      0.00000
    477       3.4313      0.00000
    478       3.4989      0.00000
    479       3.6028      0.00000
    480       3.7223      0.00000
 spin component 2
 k-point     1 :       0.1880   -0.1880   -0.2920
  band No.  band energies     occupation
    468       1.5010      1.00000
    469       1.5543      1.00000
    470       1.8146      1.00000
    471       1.8673      1.00000
    472       2.0004      1.00000
    473       2.1754      1.00000
    474       2.9224      0.00000
    475       3.1506      0.00000
    476       3.3708      0.00000
    477       3.4525      0.00000
    478       3.5298      0.00000
    479       3.6193      0.00000
```

The mean potential at the atoms differs from the perfect cell's so that −0.031 eV is added to each, and the perfect cell's highest filled level, 2.113 eV, is taken away. The shares are from VASP's projections on the atoms.

| Spin | Band | Level (eV) | Filling | Atoms spanned | Largest shares |
|---|---|---|---|---|---|
| up | 474 | 0.59 | 1.00 | 23.3 | Hg87 13%, O7 7%, O2 7% |
| up | 475 | 0.98 | 0.00 | 49.7 | Ag70 4%, Tl97 4%, Hg89 4% |
| down | 473 | 0.03 | 1.00 | 46.6 | Tl98 5%, Hg86 4%, O16 4% |
| down | 474 | 0.78 | 0.00 | 25.1 | Hg87 12%, O2 8%, O7 8% |

E_defect − E_perfect = −2245.7144 − (−2239.5243) = −6.190 eV.

With the second sampling of k the same atoms gave this.

```
   1 F= -.22455975E+04 E0= -.22455975E+04  d E =-.409301E-27  mag=     1.0000
```

There the difference is −2245.5975 − (−2239.3991) = −6.198 eV. The error bar is √(0.008² + 0.001²), which is rounded to 0.01 eV.

Against the pure elements, with E_F = 0, E_f = −6.190 − (−5.710) = −0.48 ± 0.01 eV. It becomes −0.48 − (−1.18) = 0.70 eV when fixed by the rival phases.

##### Charge −1

VASP printed this energy after each step of the relaxation, in eV, and then these last iterations.

```
   1 F= -.22421403E+04 E0= -.22421403E+04  d E =-.824008E-05
   1 F= -.22424727E+04 E0= -.22424727E+04  d E =-.224247E+04
   2 F= -.22425994E+04 E0= -.22425994E+04  d E =-.224260E+04
   3 F= -.22426554E+04 E0= -.22426554E+04  d E =-.224266E+04
   4 F= -.22426842E+04 E0= -.22426842E+04  d E =-.224268E+04
   5 F= -.22427071E+04 E0= -.22427071E+04  d E =-.224271E+04
   6 F= -.22427210E+04 E0= -.22427210E+04  d E =-.224272E+04
   7 F= -.22427336E+04 E0= -.22427336E+04  d E =-.224273E+04
   8 F= -.22427436E+04 E0= -.22427436E+04  d E =-.224274E+04
   9 F= -.22427514E+04 E0= -.22427514E+04  d E =-.224275E+04
  10 F= -.22427575E+04 E0= -.22427575E+04  d E =-.224276E+04
  11 F= -.22427658E+04 E0= -.22427658E+04  d E =-.224277E+04
  12 F= -.22427745E+04 E0= -.22427745E+04  d E =-.224277E+04
  13 F= -.22427871E+04 E0= -.22427871E+04  d E =-.224279E+04
  14 F= -.22427982E+04 E0= -.22427982E+04  d E =-.224280E+04
  15 F= -.22428084E+04 E0= -.22428084E+04  d E =-.224281E+04
  16 F= -.22428163E+04 E0= -.22428163E+04  d E =-.224282E+04
  17 F= -.22428277E+04 E0= -.22428277E+04  d E =-.224283E+04
  18 F= -.22428330E+04 E0= -.22428330E+04  d E =-.224283E+04
  19 F= -.22428366E+04 E0= -.22428366E+04  d E =-.224284E+04
  20 F= -.22428430E+04 E0= -.22428430E+04  d E =-.224284E+04
  21 F= -.22428476E+04 E0= -.22428476E+04  d E =-.224285E+04
  22 F= -.22428497E+04 E0= -.22428497E+04  d E =-.224285E+04
   1 F= -.22428509E+04 E0= -.22428509E+04  d E =-.120785E-32
   1 F= -.22426710E+04 E0= -.22426710E+04  d E =-.538433E-14
   1 F= -.22428490E+04 E0= -.22428490E+04  d E =-.338019E-32

       N       E                     dE             d eps       ncg     rms          rms(c)
...
DAV:   8    -0.224285622960E+04    0.53754E-01   -0.12688E+00  1152   0.164E+00    0.118E+00
DAV:   9    -0.224286160728E+04   -0.53777E-02   -0.19090E-01  1096   0.701E-01    0.107E+00
DAV:  10    -0.224285323691E+04    0.83704E-02   -0.46250E-02  1144   0.356E-01    0.585E-01
DAV:  11    -0.224284894920E+04    0.42877E-02   -0.24015E-02  1096   0.241E-01    0.183E-01
DAV:  12    -0.224284910306E+04   -0.15386E-03   -0.82498E-03  1128   0.135E-01    0.110E-01
DAV:  13    -0.224284902893E+04    0.74123E-04   -0.59674E-04   672   0.506E-02
   1 F= -.22428490E+04 E0= -.22428490E+04  d E =-.338019E-32

  free  energy   TOTEN  =     -2242.84902893 eV
  energy  without entropy=    -2242.84902893  energy(sigma->0) =    -2242.84902893
```

It has 2 electrons more than the nominal charges would give. It started from PET-MAD's structure, slightly shaken. In 26 steps F fell by 0.71 eV, E0 ended at −2242.8490 eV, and the largest force ended at 0.050 eV/Å. Its electrons are even in number, and this run had no unpaired spins. The relaxation and the second sampling of k took 57 min of wall time on 16 CPU cores.

Its atoms are O 1 to 36, Na 37 to 50, K 51 to 65, Ag 66 to 79, Hg 80 to 95 and Tl 96 to 109. These are the relaxed atoms nearest to the defect, and any others that moved far.

| Atom | From the defect (Å) | Offset x, y, z (Å) | Moved (Å) |
|---|---|---|---|
| K65 (the defect's) | 0.00 | 0.00 0.00 0.00 |  |
| O7 | 2.66 | −1.98 1.62 0.71 | 0.18 |
| O14 | 2.67 | 0.19 1.44 −2.24 | 0.43 |
| O31 | 2.86 | −0.57 −0.43 2.77 | 0.26 |
| O2 | 2.98 | −1.92 −1.71 −1.51 | 0.23 |
| Hg87 | 3.00 | −2.91 0.12 −0.73 | 0.81 |
| K61 | 3.03 | −0.25 −2.82 1.08 | 0.32 |
| Na42 | 3.10 | −1.01 2.77 −0.96 | 0.18 |
| Ag68 | 3.16 | 2.27 1.48 −1.62 | 1.04 |
| Tl103 | 3.23 | 1.72 −0.41 2.71 | 0.32 |
| Na43 | 3.25 | −0.55 −0.56 −3.16 | 0.19 |
| Tl102 | 3.45 | 2.19 −2.26 −1.41 | 0.11 |
| Ag71 | 3.62 | 3.60 −0.27 0.10 | 0.22 |
| K59 | 3.63 | −0.20 2.58 2.54 | 0.14 |
| Hg82 | 5.36 | 4.77 2.32 −0.77 | 0.57 |
| Ag77 | 5.53 | −4.80 0.23 −2.74 | 0.40 |
| Na48 | 6.97 | 5.63 3.84 1.47 | 0.33 |
| Hg89 | 7.43 | −3.31 −6.01 −2.84 | 0.53 |
| O12 | 7.44 | 6.22 4.00 −0.75 | 0.35 |
| Hg94 | 8.13 | −6.60 1.00 −4.64 | 0.38 |
| Ag76 | 8.56 | −1.04 −7.60 −3.79 | 0.42 |

VASP's levels round the last filled one were these, in eV.

```
 k-point     1 :       0.1880   -0.1880   -0.2920
  band No.  band energies     occupation
    469       1.5115      2.00000
    470       1.7979      2.00000
    471       1.8302      2.00000
    472       1.9681      2.00000
    473       2.1517      2.00000
    474       2.4663      2.00000
    475       3.1077      0.00000
    476       3.3250      0.00000
    477       3.4108      0.00000
    478       3.4464      0.00000
    479       3.5842      0.00000
    480       3.6295      0.00000
```

The mean potential at the atoms differs from the perfect cell's so that −0.050 eV is added to each, and the perfect cell's highest filled level, 2.113 eV, is taken away. The shares are from VASP's projections on the atoms.

| Band | Level (eV) | Filling | Atoms spanned | Largest shares |
|---|---|---|---|---|
| 474 | 0.30 | 1.00 | 20.5 | Hg89 13%, O12 11%, O8 8% |
| 475 | 0.94 | 0.00 | 34 | Hg87 8%, O2 6%, Hg94 6% |

VASP's potentials at the atoms were these, in eV.

```
       1 -76.1323       2 -75.4981       3 -75.5078       4 -74.9173       5 -75.4028
       6 -74.7736       7 -75.2682       8 -75.4447       9 -75.4590      10 -76.4606
      11 -76.1128      12 -75.1200      13 -75.0191      14 -75.5502      15 -75.4215
      16 -75.0950      17 -75.6992      18 -75.3828      19 -76.0320      20 -75.8939
      21 -75.9690      22 -74.9044      23 -75.2606      24 -74.8468      25 -75.8902
      26 -76.2422      27 -75.5753      28 -76.6276      29 -76.1666      30 -75.7540
      31 -74.9913      32 -75.4776      33 -75.4704      34 -75.0125      35 -75.8034
      36 -75.2605      37 -50.2956      38 -50.5380      39 -50.1092      40 -49.8989
      41 -50.8513      42 -50.5478      43 -50.4029      44 -50.3202      45 -50.5378
      46 -50.4531      47 -50.0178      48 -50.9505      49 -50.4412      50 -50.2842
      51 -14.9948      52 -14.6341      53 -13.9613      54 -14.2886      55 -14.3331
      56 -14.2585      57 -14.9152      58 -14.9188      59 -14.5046      60 -13.9975
      61 -14.4145      62 -14.2977      63 -13.9601      64 -15.2497      65 -14.6153
      66 -81.4557      67 -81.3904      68 -81.4354      69 -81.5973      70 -81.8600
      71 -81.3323      72 -81.2382      73 -81.4277      74 -81.3556      75 -81.1683
      76 -81.4960      77 -81.9587      78 -81.5047      79 -81.2366      80 -47.1274
      81 -46.5811      82 -46.0716      83 -46.1409      84 -46.8782      85 -46.3874
      86 -46.3317      87 -46.0997      88 -46.9982      89 -45.8063      90 -46.4181
      91 -46.2419      92 -46.9543      93 -46.3744      94 -46.4544      95 -46.3627
      96 -92.3492      97 -92.5952      98 -92.3332      99 -92.0848     100 -92.1686
     101 -92.5933     102 -92.0225     103 -92.4374     104 -92.3889     105 -92.2897
     106 -92.1171     107 -92.1935     108 -92.6001     109 -92.0985
```

The point-charge model gives +0.103 eV for the images. Beyond 6.47 Å the 45 far atoms' potentials differ from the model's by −0.113 V, with a scatter of 0.209 V. So E_corr = 0.103 − (−1)(−0.113) = −0.010 eV.

E_defect − E_perfect = −2242.8490 − (−2239.5243) = −3.325 eV.

With the second sampling of k the same atoms gave this.

```
   1 F= -.22427681E+04 E0= -.22427681E+04  d E =-.509130E-24
```

There the difference is −2242.7681 − (−2239.3991) = −3.369 eV. The error bar is √(0.044² + 0.209² + 0.003²), which is rounded to 0.22 eV.

Against the pure elements, with E_F = 0, E_f = −3.325 + (−0.010) − (−5.710) + (−1)(1.947) = 0.43 ± 0.22 eV. It becomes 0.43 − (−1.18) = 1.60 eV when fixed by the rival phases.

##### Its transition levels

Its lowest states cross where E_F = (−0.48 − (−1.34))/1 = 0.86 eV, from +1 to 0 and E_F = (0.43 − (−0.48))/1 = 0.91 eV, from 0 to −1.

#### The K-on-Na antisite, on site Na5

##### Charge +2, started with one Tl oxidised by two

VASP printed this energy after each step of the relaxation, in eV, and then these last iterations.

```
   1 F= -.22324850E+04 E0= -.22324850E+04  d E =-.135489E-06
   1 F= -.22421311E+04 E0= -.22421311E+04  d E =-.224213E+04
   2 F= -.22437170E+04 E0= -.22437170E+04  d E =-.224372E+04
   3 F= -.22446357E+04 E0= -.22446357E+04  d E =-.224464E+04
   4 F= -.22449887E+04 E0= -.22449887E+04  d E =-.224499E+04
   5 F= -.22451220E+04 E0= -.22451220E+04  d E =-.224512E+04
   6 F= -.22451735E+04 E0= -.22451735E+04  d E =-.224517E+04
   7 F= -.22452072E+04 E0= -.22452072E+04  d E =-.224521E+04
   8 F= -.22452272E+04 E0= -.22452272E+04  d E =-.224523E+04
   9 F= -.22452427E+04 E0= -.22452427E+04  d E =-.224524E+04
  10 F= -.22452550E+04 E0= -.22452550E+04  d E =-.224526E+04
  11 F= -.22452659E+04 E0= -.22452659E+04  d E =-.224527E+04
  12 F= -.22452759E+04 E0= -.22452759E+04  d E =-.224528E+04
  13 F= -.22452828E+04 E0= -.22452828E+04  d E =-.224528E+04
  14 F= -.22452869E+04 E0= -.22452869E+04  d E =-.224529E+04
  15 F= -.22452910E+04 E0= -.22452910E+04  d E =-.224529E+04
  16 F= -.22452935E+04 E0= -.22452935E+04  d E =-.224529E+04
  17 F= -.22452958E+04 E0= -.22452958E+04  d E =-.224530E+04
  18 F= -.22452977E+04 E0= -.22452977E+04  d E =-.224530E+04
   1 F= -.22452989E+04 E0= -.22452989E+04  d E =-.117109E-11

       N       E                     dE             d eps       ncg     rms          rms(c)
...
DAV:   3    -0.224529556528E+04    0.75107E-01   -0.25629E-01   992   0.113E+00    0.988E-01
DAV:   4    -0.224529947849E+04   -0.39132E-02   -0.12606E-01  1040   0.578E-01    0.516E-01
DAV:   5    -0.224529931395E+04    0.16454E-03   -0.33273E-02  1144   0.318E-01    0.263E-01
DAV:   6    -0.224529898622E+04    0.32773E-03   -0.47271E-03  1032   0.131E-01    0.177E-01
DAV:   7    -0.224529890234E+04    0.83882E-04   -0.26674E-03   816   0.832E-02    0.678E-02
DAV:   8    -0.224529890211E+04    0.23274E-06   -0.33924E-04   528   0.369E-02
   1 F= -.22452989E+04 E0= -.22452989E+04  d E =-.117109E-11

  free  energy   TOTEN  =     -2245.29890211 eV
  energy  without entropy=    -2245.29890211  energy(sigma->0) =    -2245.29890211
```

It has 2 holes more than the nominal charges would give. It started from the atoms of charge 0, with that cation's neighbours drawn in. In 20 steps F fell by 12.81 eV, E0 ended at −2245.2989 eV, and the largest force ended at 0.046 eV/Å. Its electrons are even in number, and this run had no unpaired spins. The relaxation and the second sampling of k took 45 min of wall time on 16 CPU cores.

Its atoms are O 1 to 36, Na 37 to 49, K 50 to 64, Ag 65 to 78, Hg 79 to 94 and Tl 95 to 108. These are the relaxed atoms nearest to the defect, and any others that moved far.

| Atom | From the defect (Å) | Offset x, y, z (Å) | Moved (Å) |
|---|---|---|---|
| K50 (the defect's) | 0.00 | 0.00 0.00 0.00 | 0.30 |
| O7 | 2.63 | 1.43 −2.11 −0.68 | 0.66 |
| O30 | 2.64 | 0.36 0.41 −2.58 | 0.35 |
| O21 | 2.64 | −2.55 0.32 −0.58 | 0.25 |
| O17 | 2.78 | −0.07 2.78 0.13 | 0.11 |
| O10 | 2.84 | 0.77 −1.41 2.34 | 2.07 |
| Na46 | 3.07 | −1.29 2.11 −1.82 | 0.10 |
| Hg87 | 3.13 | 1.79 2.46 0.74 | 0.32 |
| Hg89 | 3.20 | −2.08 −1.15 −2.14 | 0.46 |
| Na41 | 3.22 | 2.23 −0.74 −2.21 | 0.22 |
| Ag65 | 3.26 | −1.15 −0.91 2.91 | 0.17 |
| K59 | 3.40 | 3.06 −0.68 1.33 | 0.45 |
| Tl98 | 3.41 | 0.55 −3.18 1.10 | 0.58 |
| Ag66 | 3.44 | −3.06 −1.36 0.76 | 0.19 |
| Hg86 | 4.29 | 1.11 −3.67 −1.94 | 0.38 |
| O19 | 4.39 | 3.69 2.09 1.15 | 0.48 |
| Hg83 | 4.90 | 0.42 2.58 4.15 | 1.07 |
| Hg90 | 5.04 | −2.13 0.44 −4.55 | 0.34 |
| O31 | 5.11 | 2.33 −4.18 1.78 | 0.41 |
| K58 | 5.73 | 4.00 1.66 3.75 | 0.51 |
| Ag75 | 6.77 | −4.89 −0.25 −4.68 | 0.45 |
| Hg92 | 7.09 | 1.99 2.01 6.50 | 0.68 |
| Ag69 | 7.18 | −0.06 0.23 7.18 | 0.32 |
| Hg82 | 7.48 | 6.20 0.52 −4.15 | 0.37 |

VASP's levels round the last filled one were these, in eV.

```
 k-point     1 :       0.1880   -0.1880   -0.2920
  band No.  band energies     occupation
    464       1.4615      2.00000
    465       1.5607      2.00000
    466       1.6718      2.00000
    467       1.7023      2.00000
    468       1.8310      2.00000
    469       2.0441      2.00000
    470       2.5148      0.00000
    471       3.1012      0.00000
    472       3.2510      0.00000
    473       3.3372      0.00000
    474       3.4435      0.00000
    475       3.5489      0.00000
```

The mean potential at the atoms differs from the perfect cell's so that +0.045 eV is added to each, and the perfect cell's highest filled level, 2.113 eV, is taken away. The shares are from VASP's projections on the atoms.

| Band | Level (eV) | Filling | Atoms spanned | Largest shares |
|---|---|---|---|---|
| 469 | −0.02 | 1.00 | 33.5 | O22 8%, Tl104 6%, O34 5% |
| 470 | 0.45 | 0.00 | 29.8 | Hg92 10%, Hg83 7%, Ag71 5% |

VASP's potentials at the atoms were these, in eV.

```
       1 -76.1414       2 -76.1120       3 -75.9954       4 -75.2117       5 -76.0033
       6 -75.0433       7 -76.0724       8 -76.3697       9 -75.5627      10 -76.2623
      11 -75.6939      12 -76.1366      13 -75.0046      14 -75.7796      15 -75.4073
      16 -75.2517      17 -75.7322      18 -75.4959      19 -75.9596      20 -75.9117
      21 -75.9803      22 -75.0494      23 -75.4009      24 -75.0234      25 -75.8357
      26 -76.3339      27 -75.4393      28 -76.6276      29 -76.2030      30 -75.8243
      31 -75.4696      32 -76.0819      33 -75.3003      34 -74.9765      35 -75.8452
      36 -75.5155      37 -50.3047      38 -50.5010      39 -50.3099      40 -50.2561
      41 -50.4795      42 -50.4105      43 -49.9375      44 -50.6891      45 -50.1681
      46 -50.3039      47 -51.2127      48 -50.8946      49 -50.3511      50 -14.1237
      51 -15.0001      52 -14.5678      53 -14.0327      54 -14.0860      55 -14.5131
      56 -14.1213      57 -14.9894      58 -14.5849      59 -14.4582      60 -14.0328
      61 -14.0496      62 -14.2221      63 -14.0244      64 -14.8964      65 -81.7744
      66 -81.5077      67 -81.2777      68 -81.5944      69 -82.1150      70 -81.4885
      71 -81.3917      72 -81.5316      73 -81.4346      74 -81.3257      75 -81.4270
      76 -81.9451      77 -81.5182      78 -81.3589      79 -47.0647      80 -46.5957
      81 -46.3530      82 -46.2202      83 -46.5857      84 -46.1418      85 -46.4520
      86 -46.6078      87 -47.1114      88 -46.6119      89 -46.3943      90 -46.0975
      91 -46.9590      92 -46.4933      93 -46.4661      94 -46.3301      95 -92.3432
      96 -92.6459      97 -92.5219      98 -92.4618      99 -92.4058     100 -92.5334
     101 -92.2719     102 -92.2942     103 -92.6993     104 -92.2868     105 -92.1574
     106 -92.2183     107 -92.3862     108 -92.1564
```

The point-charge model gives +0.412 eV for the images. Beyond 6.47 Å the 51 far atoms' potentials differ from the model's by +0.119 V, with a scatter of 0.137 V. So E_corr = 0.412 − (+2)(0.119) = +0.173 eV.

E_defect − E_perfect = −2245.2989 − (−2239.5243) = −5.775 eV.

With the second sampling of k the same atoms gave this.

```
   1 F= -.22452081E+04 E0= -.22452081E+04  d E =-.186835E-23
```

There the difference is −2245.2081 − (−2239.3991) = −5.809 eV. The error bar is √(0.034² + 0.273² + 0.002²), which is rounded to 0.28 eV.

Against the pure elements, with E_F = 0, E_f = −5.775 + (0.173) − (−5.710) + (−3.278) + (+2)(1.947) = 0.72 ± 0.28 eV. It becomes 0.72 − (−1.18) + (−1.31) = 0.59 eV when fixed by the rival phases.

##### Charge 0

VASP printed this energy after each step of the relaxation, in eV, and then these last iterations.

```
   1 F= -.22414200E+04 E0= -.22414200E+04  d E =-.150276E-17
   1 F= -.22414999E+04 E0= -.22414999E+04  d E =-.224150E+04
   2 F= -.22415164E+04 E0= -.22415164E+04  d E =-.224152E+04
   3 F= -.22415238E+04 E0= -.22415238E+04  d E =-.224152E+04
   4 F= -.22415303E+04 E0= -.22415303E+04  d E =-.224153E+04
   5 F= -.22415325E+04 E0= -.22415325E+04  d E =-.224153E+04
   6 F= -.22415377E+04 E0= -.22415377E+04  d E =-.224154E+04
   7 F= -.22415402E+04 E0= -.22415402E+04  d E =-.224154E+04
   8 F= -.22415407E+04 E0= -.22415407E+04  d E =-.224154E+04
   1 F= -.22415413E+04 E0= -.22415413E+04  d E =-.953528E-18
   1 F= -.22414962E+04 E0= -.22414962E+04  d E =-.714289E-20
   1 F= -.22415410E+04 E0= -.22415410E+04  d E =-.199114E-18

       N       E                     dE             d eps       ncg     rms          rms(c)
...
DAV:   6    -0.224154540847E+04   -0.49751E-02   -0.24237E-01  1064   0.816E-01    0.965E-01
DAV:   7    -0.224154163063E+04    0.37778E-02   -0.59155E-02  1224   0.445E-01    0.571E-01
DAV:   8    -0.224154140243E+04    0.22819E-03   -0.21495E-02  1104   0.261E-01    0.304E-01
DAV:   9    -0.224154115946E+04    0.24298E-03   -0.42219E-03  1064   0.126E-01    0.148E-01
DAV:  10    -0.224154102164E+04    0.13782E-03   -0.24352E-03   864   0.810E-02    0.949E-02
DAV:  11    -0.224154101783E+04    0.38077E-05   -0.14860E-03   832   0.592E-02
   1 F= -.22415410E+04 E0= -.22415410E+04  d E =-.199114E-18

  free  energy   TOTEN  =     -2241.54101783 eV
  energy  without entropy=    -2241.54101783  energy(sigma->0) =    -2241.54101783
```

At this charge every ion could keep its nominal one. It started from PET-MAD's structure, slightly shaken. In 12 steps F fell by 0.12 eV, E0 ended at −2241.5410 eV, and the largest force ended at 0.039 eV/Å. Its electrons are even in number, and this run had no unpaired spins. The relaxation and the second sampling of k took 30 min of wall time on 16 CPU cores.

Its atoms are O 1 to 36, Na 37 to 49, K 50 to 64, Ag 65 to 78, Hg 79 to 94 and Tl 95 to 108. These are the relaxed atoms nearest to the defect, and any others that moved far.

| Atom | From the defect (Å) | Offset x, y, z (Å) | Moved (Å) |
|---|---|---|---|
| K50 (the defect's) | 0.00 | 0.00 0.00 0.00 | 0.09 |
| O21 | 2.58 | −2.53 0.08 −0.53 | 0.27 |
| O7 | 2.60 | 1.21 −2.21 −0.62 | 0.33 |
| O30 | 2.61 | 0.41 0.30 −2.56 | 0.26 |
| O10 | 2.72 | 0.81 0.52 2.54 | 0.19 |
| O17 | 2.77 | 0.00 2.77 0.06 | 0.08 |
| Na46 | 3.01 | −1.22 1.98 −1.91 | 0.12 |
| Hg87 | 3.04 | 1.90 2.33 0.45 | 0.14 |
| Hg89 | 3.17 | −1.98 −1.40 −2.05 | 0.43 |
| Ag65 | 3.19 | −0.79 −1.17 2.87 | 0.18 |
| Na41 | 3.26 | 2.19 −1.00 −2.21 | 0.09 |
| K59 | 3.27 | 2.82 −1.00 1.32 | 0.09 |
| Ag66 | 3.37 | −2.79 −1.67 0.87 | 0.13 |
| Tl98 | 3.45 | 0.28 −3.19 1.29 | 0.11 |

VASP's levels round the last filled one were these, in eV.

```
 k-point     1 :       0.1880   -0.1880   -0.2920
  band No.  band energies     occupation
    465       1.4738      2.00000
    466       1.4948      2.00000
    467       1.7488      2.00000
    468       1.8201      2.00000
    469       1.9769      2.00000
    470       2.0912      2.00000
    471       3.1259      0.00000
    472       3.2731      0.00000
    473       3.3437      0.00000
    474       3.4856      0.00000
    475       3.5904      0.00000
    476       3.6326      0.00000
```

The mean potential at the atoms differs from the perfect cell's so that +0.025 eV is added to each, and the perfect cell's highest filled level, 2.113 eV, is taken away. The shares are from VASP's projections on the atoms.

| Band | Level (eV) | Filling | Atoms spanned | Largest shares |
|---|---|---|---|---|
| 470 | 0.00 | 1.00 | 51.6 | Tl104 4%, O22 4%, O34 3% |
| 471 | 1.04 | 0.00 | 49 | Ag69 4%, Tl96 4%, Tl103 4% |

E_defect − E_perfect = −2241.5410 − (−2239.5243) = −2.017 eV.

With the second sampling of k the same atoms gave this.

```
   1 F= -.22414333E+04 E0= -.22414333E+04  d E =-.556649E-19
```

There the difference is −2241.4333 − (−2239.3991) = −2.034 eV. The error bar is √(0.018² + 0.001²), which is rounded to 0.02 eV.

Against the pure elements, with E_F = 0, E_f = −2.017 − (−5.710) + (−3.278) = 0.42 ± 0.02 eV. It becomes 0.42 − (−1.18) + (−1.31) = 0.28 eV when fixed by the rival phases.

##### Its transition levels

Of these states, that at 0 is lowest for every Fermi level in the gap.

#### The K-on-Tl antisite, on site Tl5

##### Charge +2, started with one Tl oxidised by two

VASP printed this energy after each step of the relaxation, in eV, and then these last iterations.

```
   1 F= -.21966583E+04 E0= -.21966583E+04  d E =-.213760E-06
   1 F= -.21971413E+04 E0= -.21971413E+04  d E =-.219714E+04
   2 F= -.21972516E+04 E0= -.21972516E+04  d E =-.219725E+04
   3 F= -.21972794E+04 E0= -.21972794E+04  d E =-.219728E+04
   4 F= -.21972921E+04 E0= -.21972921E+04  d E =-.219729E+04
   5 F= -.21973002E+04 E0= -.21973002E+04  d E =-.219730E+04
   6 F= -.21973053E+04 E0= -.21973053E+04  d E =-.219731E+04
   7 F= -.21973060E+04 E0= -.21973060E+04  d E =-.219731E+04
   8 F= -.21973093E+04 E0= -.21973093E+04  d E =-.219731E+04
   9 F= -.21973047E+04 E0= -.21973047E+04  d E =-.219730E+04
  10 F= -.21973093E+04 E0= -.21973093E+04  d E =-.219731E+04
  11 F= -.21973038E+04 E0= -.21973038E+04  d E =-.219730E+04
  12 F= -.21973117E+04 E0= -.21973117E+04  d E =-.219731E+04
   1 F= -.21973121E+04 E0= -.21973121E+04  d E =-.155725E-08

       N       E                     dE             d eps       ncg     rms          rms(c)
...
DAV:   3    -0.219731358676E+04    0.22498E-01   -0.22195E-01  1048   0.110E+00    0.122E+00
DAV:   4    -0.219731307189E+04    0.51487E-03   -0.98981E-02  1088   0.626E-01    0.682E-01
DAV:   5    -0.219731220783E+04    0.86406E-03   -0.22390E-02  1128   0.341E-01    0.315E-01
DAV:   6    -0.219731217936E+04    0.28470E-04   -0.90819E-03  1016   0.175E-01    0.159E-01
DAV:   7    -0.219731211205E+04    0.67305E-04   -0.26152E-03  1000   0.936E-02    0.114E-01
DAV:   8    -0.219731206748E+04    0.44571E-04   -0.76738E-04   672   0.565E-02
   1 F= -.21973121E+04 E0= -.21973121E+04  d E =-.155725E-08

  free  energy   TOTEN  =     -2197.31206748 eV
  energy  without entropy=    -2197.31206748  energy(sigma->0) =    -2197.31206748
```

It started from the atoms of charge 0, with that cation's neighbours drawn in. In 14 steps F fell by 0.65 eV, E0 ended at −2197.3121 eV, and the largest force ended at 0.044 eV/Å. Its electrons are even in number, and this run had no unpaired spins. The relaxation and the second sampling of k took 32 min of wall time on 16 CPU cores.

Its atoms are O 1 to 36, Na 37 to 50, K 51 to 65, Ag 66 to 79, Hg 80 to 95 and Tl 96 to 108. These are the relaxed atoms nearest to the defect, and any others that moved far.

| Atom | From the defect (Å) | Offset x, y, z (Å) | Moved (Å) |
|---|---|---|---|
| K58 (the defect's) | 0.00 | 0.00 0.00 0.00 | 0.32 |
| O19 | 2.65 | −0.64 0.78 2.44 | 0.12 |
| O24 | 2.65 | 1.24 2.32 −0.30 | 0.24 |
| O3 | 2.75 | 2.30 −0.90 1.22 | 0.12 |
| O30 | 3.23 | −3.22 0.05 −0.21 | 0.92 |
| Na42 | 3.25 | −2.53 −1.97 −0.51 | 0.41 |
| K64 | 3.32 | 1.87 1.40 2.36 | 0.35 |
| Na40 | 3.42 | 3.22 1.13 −0.21 | 0.18 |
| Hg88 | 3.59 | −2.49 1.42 2.15 | 0.09 |
| K61 | 3.59 | −0.23 2.53 −2.54 | 0.24 |
| Hg83 | 3.59 | 2.19 −0.63 −2.78 | 0.13 |
| Hg82 | 3.67 | 2.92 −2.19 −0.38 | 0.12 |
| O14 | 3.71 | −1.21 −2.90 −1.96 | 0.18 |
| Ag69 | 3.71 | −0.61 −1.47 −3.35 | 0.12 |
| Hg81 | 3.80 | −3.10 0.92 −2.00 | 0.36 |
| O22 | 5.73 | 1.54 4.55 −3.12 | 0.33 |
| Hg94 | 7.36 | 2.80 −0.44 6.79 | 0.30 |

VASP's levels round the last filled one were these, in eV.

```
 k-point     1 :       0.1880   -0.1880   -0.2920
  band No.  band energies     occupation
    461       1.2738      2.00000
    462       1.3381      2.00000
    463       1.3848      2.00000
    464       1.6909      2.00000
    465       1.7016      2.00000
    466       1.9089      2.00000
    467       2.0713      0.00000
    468       2.9601      0.00000
    469       3.1746      0.00000
    470       3.2330      0.00000
    471       3.3696      0.00000
    472       3.4733      0.00000
```

The mean potential at the atoms differs from the perfect cell's so that +0.128 eV is added to each, and the perfect cell's highest filled level, 2.113 eV, is taken away. The shares are from VASP's projections on the atoms.

| Band | Level (eV) | Filling | Atoms spanned | Largest shares |
|---|---|---|---|---|
| 466 | −0.08 | 1.00 | 45.7 | Tl98 5%, Ag66 4%, Hg86 4% |
| 467 | 0.09 | 0.00 | 50.9 | Hg94 4%, Tl104 4%, O4 3% |

The orbital that holds the hole, or part of it, spans 50.9 atoms and lies near the valence band's edge, so the hole has gone to the band. From this start the defect doesn't localise that carrier, so this isn't counted as a charge state of its own. The carrier is taken as free, which leaves out any weaker binding.

##### Charge 0

VASP printed this energy after each step of the relaxation, in eV, and then these last iterations.

```
   1 F= -.21930351E+04 E0= -.21930351E+04  d E =-.993962E-28
   1 F= -.21931056E+04 E0= -.21931056E+04  d E =-.219311E+04
   2 F= -.21931275E+04 E0= -.21931275E+04  d E =-.219313E+04
   3 F= -.21931402E+04 E0= -.21931402E+04  d E =-.219314E+04
   4 F= -.21931516E+04 E0= -.21931516E+04  d E =-.219315E+04
   5 F= -.21931614E+04 E0= -.21931614E+04  d E =-.219316E+04
   6 F= -.21931692E+04 E0= -.21931692E+04  d E =-.219317E+04
   7 F= -.21931771E+04 E0= -.21931771E+04  d E =-.219318E+04
   8 F= -.21931836E+04 E0= -.21931836E+04  d E =-.219318E+04
   9 F= -.21931868E+04 E0= -.21931868E+04  d E =-.219319E+04
  10 F= -.21931960E+04 E0= -.21931960E+04  d E =-.219320E+04
  11 F= -.21932002E+04 E0= -.21932002E+04  d E =-.219320E+04
  12 F= -.21932046E+04 E0= -.21932046E+04  d E =-.219320E+04
  13 F= -.21932081E+04 E0= -.21932081E+04  d E =-.219321E+04
  14 F= -.21932101E+04 E0= -.21932101E+04  d E =-.219321E+04
  15 F= -.21932116E+04 E0= -.21932116E+04  d E =-.219321E+04
  16 F= -.21932133E+04 E0= -.21932133E+04  d E =-.219321E+04
  17 F= -.21932143E+04 E0= -.21932143E+04  d E =-.219321E+04
  18 F= -.21932151E+04 E0= -.21932151E+04  d E =-.219322E+04
   1 F= -.21932150E+04 E0= -.21932150E+04  d E =-.199998E-27

       N       E                     dE             d eps       ncg     rms          rms(c)
...
DAV:   3    -0.219320910040E+04    0.62695E-01   -0.30541E-01  1016   0.124E+00    0.121E+00
DAV:   4    -0.219321707809E+04   -0.79777E-02   -0.15265E-01  1056   0.677E-01    0.636E-01
DAV:   5    -0.219321549902E+04    0.15791E-02   -0.46271E-02  1168   0.384E-01    0.297E-01
DAV:   6    -0.219321523617E+04    0.26286E-03   -0.73402E-03   960   0.161E-01    0.202E-01
DAV:   7    -0.219321504906E+04    0.18711E-03   -0.42275E-03   896   0.101E-01    0.972E-02
DAV:   8    -0.219321500481E+04    0.44243E-04   -0.85052E-04   696   0.533E-02
   1 F= -.21932150E+04 E0= -.21932150E+04  d E =-.199998E-27

  free  energy   TOTEN  =     -2193.21500481 eV
  energy  without entropy=    -2193.21500481  energy(sigma->0) =    -2193.21500481
```

At this charge every ion could keep its nominal one. It started from PET-MAD's structure, slightly shaken. In 20 steps F fell by 0.18 eV, E0 ended at −2193.2150 eV, and the largest force ended at 0.095 eV/Å. Its electrons are even in number, and this run had no unpaired spins. The relaxation and the second sampling of k took 44 min of wall time on 16 CPU cores.

Its atoms are O 1 to 36, Na 37 to 50, K 51 to 65, Ag 66 to 79, Hg 80 to 95 and Tl 96 to 108. These are the relaxed atoms nearest to the defect, and any others that moved far.

| Atom | From the defect (Å) | Offset x, y, z (Å) | Moved (Å) |
|---|---|---|---|
| K58 (the defect's) | 0.00 | 0.00 0.00 0.00 | 0.30 |
| O19 | 2.64 | −0.68 0.78 2.43 | 0.14 |
| O24 | 2.65 | 1.21 2.34 −0.29 | 0.22 |
| O3 | 2.73 | 2.30 −0.83 1.21 | 0.10 |
| O30 | 3.26 | −3.25 0.07 −0.22 | 0.91 |
| Na42 | 3.29 | −2.59 −1.96 −0.56 | 0.45 |
| K64 | 3.32 | 1.83 1.44 2.37 | 0.33 |
| Na40 | 3.41 | 3.20 1.16 −0.19 | 0.14 |
| K61 | 3.58 | −0.26 2.53 −2.53 | 0.20 |
| Hg83 | 3.59 | 2.20 −0.63 −2.77 | 0.10 |
| Hg88 | 3.60 | −2.53 1.43 2.13 | 0.07 |
| Ag69 | 3.68 | −0.62 −1.41 −3.34 | 0.10 |
| O14 | 3.68 | −1.21 −2.87 −1.97 | 0.21 |
| Hg82 | 3.70 | 2.98 −2.17 −0.34 | 0.06 |
| Hg81 | 3.85 | −3.14 0.94 −2.02 | 0.35 |

VASP's levels round the last filled one were these, in eV.

```
 k-point     1 :       0.1880   -0.1880   -0.2920
  band No.  band energies     occupation
    462       1.3492      2.00000
    463       1.3798      2.00000
    464       1.7072      2.00000
    465       1.7229      2.00000
    466       1.8909      2.00000
    467       2.0224      2.00000
    468       2.9306      0.00000
    469       3.1465      0.00000
    470       3.1980      0.00000
    471       3.3183      0.00000
    472       3.4590      0.00000
    473       3.5283      0.00000
```

The mean potential at the atoms differs from the perfect cell's so that +0.102 eV is added to each, and the perfect cell's highest filled level, 2.113 eV, is taken away. The shares are from VASP's projections on the atoms.

| Band | Level (eV) | Filling | Atoms spanned | Largest shares |
|---|---|---|---|---|
| 467 | 0.01 | 1.00 | 52.1 | Tl104 4%, O4 4%, Hg94 3% |
| 468 | 0.92 | 0.00 | 42.4 | Hg85 5%, Tl103 5%, Ag79 5% |

E_defect − E_perfect = −2193.2150 − (−2239.5243) = 46.309 eV.

With the second sampling of k the same atoms gave this.

```
   1 F= -.21930845E+04 E0= -.21930845E+04  d E =-.997537E-25
```

There the difference is −2193.0845 − (−2239.3991) = 46.315 eV. The error bar is √(0.005² + 0.002²), which is rounded to 0.01 eV.

Against the pure elements, with E_F = 0, E_f = 46.309 − (−5.710) + (−52.815) = −0.80 ± 0.01 eV. It becomes −0.80 − (−1.18) + (−0.25) = 0.13 eV when fixed by the rival phases.

##### Its transition levels

Only charge 0 counts as a state of its own, so no level is found.

#### The K-on-Ag antisite, on site Ag3

##### Charge +2, started with one Tl oxidised by two

VASP printed this energy after each step of the relaxation, in eV, and then these last iterations.

```
   1 F= -.22208947E+04 E0= -.22208918E+04  d E =-.583908E-02
   1 F= -.22244034E+04 E0= -.22244033E+04  d E =-.222440E+04
   2 F= -.22261291E+04 E0= -.22261291E+04  d E =-.222613E+04
   3 F= -.22264953E+04 E0= -.22264953E+04  d E =-.222650E+04
   4 F= -.22267098E+04 E0= -.22267098E+04  d E =-.222671E+04
   5 F= -.22268994E+04 E0= -.22268994E+04  d E =-.222690E+04
   6 F= -.22273564E+04 E0= -.22273564E+04  d E =-.222736E+04
   7 F= -.22276238E+04 E0= -.22276238E+04  d E =-.222762E+04
   8 F= -.22279926E+04 E0= -.22279926E+04  d E =-.222799E+04
   9 F= -.22284007E+04 E0= -.22284007E+04  d E =-.222840E+04
  10 F= -.22286118E+04 E0= -.22286118E+04  d E =-.222861E+04
  11 F= -.22287732E+04 E0= -.22287732E+04  d E =-.222877E+04
  12 F= -.22289036E+04 E0= -.22289036E+04  d E =-.222890E+04
  13 F= -.22290554E+04 E0= -.22290554E+04  d E =-.222906E+04
  14 F= -.22291768E+04 E0= -.22291768E+04  d E =-.222918E+04
  15 F= -.22292832E+04 E0= -.22292832E+04  d E =-.222928E+04
  16 F= -.22293530E+04 E0= -.22293530E+04  d E =-.222935E+04
  17 F= -.22293857E+04 E0= -.22293857E+04  d E =-.222939E+04
  18 F= -.22294142E+04 E0= -.22294142E+04  d E =-.222941E+04
  19 F= -.22294385E+04 E0= -.22294385E+04  d E =-.222944E+04
  20 F= -.22294540E+04 E0= -.22294540E+04  d E =-.222945E+04
  21 F= -.22294695E+04 E0= -.22294695E+04  d E =-.222947E+04
  22 F= -.22294826E+04 E0= -.22294826E+04  d E =-.222948E+04
  23 F= -.22294918E+04 E0= -.22294918E+04  d E =-.222949E+04
  24 F= -.22294982E+04 E0= -.22294982E+04  d E =-.222950E+04
  25 F= -.22295015E+04 E0= -.22295015E+04  d E =-.222950E+04
  26 F= -.22295032E+04 E0= -.22295032E+04  d E =-.222950E+04
   1 F= -.22295045E+04 E0= -.22295045E+04  d E =-.508745E-13

       N       E                     dE             d eps       ncg     rms          rms(c)
...
DAV:   2    -0.222952272739E+04    0.52453E-01   -0.27012E-01   976   0.107E+00    0.117E+00
DAV:   3    -0.222950285606E+04    0.19871E-01   -0.68521E-02  1000   0.603E-01    0.536E-01
DAV:   4    -0.222950523998E+04   -0.23839E-02   -0.43135E-02  1056   0.338E-01    0.314E-01
DAV:   5    -0.222950451165E+04    0.72833E-03   -0.10107E-02  1032   0.179E-01    0.159E-01
DAV:   6    -0.222950464019E+04   -0.12854E-03   -0.28632E-03   816   0.822E-02    0.105E-01
DAV:   7    -0.222950454093E+04    0.99255E-04   -0.37025E-04   568   0.475E-02
   1 F= -.22295045E+04 E0= -.22295045E+04  d E =-.508745E-13

  free  energy   TOTEN  =     -2229.50454093 eV
  energy  without entropy=    -2229.50454093  energy(sigma->0) =    -2229.50454093
```

It has 2 holes more than the nominal charges would give. It started from the atoms of charge 0, with that cation's neighbours drawn in. In 28 steps F fell by 8.61 eV, E0 ended at −2229.5045 eV, and the largest force ended at 0.070 eV/Å. Its electrons are even in number, and this run had no unpaired spins. The relaxation and the second sampling of k took 87 min of wall time on 16 CPU cores.

Its atoms are O 1 to 36, Na 37 to 50, K 51 to 65, Ag 66 to 78, Hg 79 to 94 and Tl 95 to 108. These are the relaxed atoms nearest to the defect, and any others that moved far.

| Atom | From the defect (Å) | Offset x, y, z (Å) | Moved (Å) |
|---|---|---|---|
| K58 (the defect's) | 0.00 | 0.00 0.00 0.00 | 0.51 |
| O14 | 2.57 | −1.84 0.98 −1.51 | 0.50 |
| O4 | 2.87 | −0.12 −2.23 −1.79 | 0.62 |
| O33 | 3.11 | 0.89 −2.28 1.91 | 2.35 |
| Na43 | 3.15 | −2.16 −1.24 −1.94 | 0.24 |
| Ag70 | 3.17 | 2.69 −0.88 1.43 | 0.57 |
| Na42 | 3.18 | −2.39 2.07 0.32 | 0.16 |
| Tl101 | 3.30 | 0.77 −3.21 −0.12 | 0.32 |
| Hg85 | 3.51 | 1.26 0.12 −3.28 | 0.10 |
| Ag68 | 3.54 | −0.69 2.26 −2.63 | 0.12 |
| Ag69 | 3.58 | 3.28 −0.28 −1.40 | 0.22 |
| Hg81 | 3.60 | 3.18 1.63 0.43 | 0.28 |
| Tl102 | 3.60 | 0.03 −0.69 3.53 | 0.38 |
| Hg86 | 3.73 | −3.58 −0.73 0.71 | 0.11 |
| O31 | 4.73 | −1.99 −1.37 4.07 | 0.38 |
| O23 | 5.51 | 4.42 −2.05 2.57 | 0.58 |
| O27 | 5.96 | 0.65 −1.17 5.81 | 0.40 |
| K56 | 6.11 | 0.54 −5.17 3.21 | 0.46 |
| O11 | 6.74 | 2.48 3.64 −5.10 | 0.36 |
| O1 | 6.94 | −1.95 −5.79 3.29 | 0.36 |

VASP's levels round the last filled one were these, in eV.

```
 k-point     1 :       0.1880   -0.1880   -0.2920
  band No.  band energies     occupation
    462       1.3474      2.00000
    463       1.4480      2.00000
    464       1.6120      2.00000
    465       1.7537      2.00000
    466       1.8195      2.00000
    467       1.9994      2.00000
    468       2.9131      0.00000
    469       3.0500      0.00000
    470       3.2359      0.00000
    471       3.2992      0.00000
    472       3.3995      0.00000
    473       3.4763      0.00000
```

The mean potential at the atoms differs from the perfect cell's so that +0.069 eV is added to each, and the perfect cell's highest filled level, 2.113 eV, is taken away. The shares are from VASP's projections on the atoms.

| Band | Level (eV) | Filling | Atoms spanned | Largest shares |
|---|---|---|---|---|
| 467 | −0.04 | 1.00 | 28.4 | Tl104 7%, Ag72 7%, Tl105 7% |
| 468 | 0.87 | 0.00 | 53.7 | Hg92 4%, Tl101 4%, Ag71 4% |

VASP's potentials at the atoms were these, in eV.

```
       1 -76.0680       2 -75.9716       3 -75.8954       4 -75.6797       5 -75.3733
       6 -75.2702       7 -75.9313       8 -76.3138       9 -75.5029      10 -76.6906
      11 -76.4823      12 -75.9962      13 -74.9209      14 -75.4708      15 -75.4605
      16 -75.1745      17 -75.7874      18 -76.0442      19 -76.1016      20 -75.9682
      21 -75.9535      22 -75.0169      23 -75.1352      24 -74.8787      25 -75.8217
      26 -76.4353      27 -75.9839      28 -76.5486      29 -76.0467      30 -75.8202
      31 -75.3782      32 -75.7633      33 -75.9508      34 -75.1687      35 -75.7201
      36 -75.5679      37 -50.2223      38 -50.6435      39 -50.1068      40 -50.0776
      41 -51.0190      42 -50.5253      43 -50.2829      44 -50.5453      45 -50.4747
      46 -50.6229      47 -50.2981      48 -51.0223      49 -50.4647      50 -50.3130
      51 -14.8001      52 -14.5227      53 -14.3392      54 -14.0472      55 -14.6167
      56 -14.5660      57 -15.1436      58 -14.7854      59 -14.9667      60 -14.5584
      61 -14.0837      62 -14.3190      63 -14.4444      64 -13.9922      65 -15.0983
      66 -81.5089      67 -81.4381      68 -81.7868      69 -82.0186      70 -81.1295
      71 -81.3590      72 -81.4560      73 -81.3946      74 -81.2180      75 -81.5655
      76 -81.9524      77 -81.4157      78 -81.3429      79 -47.0124      80 -46.7254
      81 -46.2093      82 -46.4120      83 -46.8908      84 -46.0787      85 -46.4566
      86 -46.4016      87 -47.0640      88 -46.6487      89 -46.2625      90 -46.0263
      91 -46.7570      92 -46.3548      93 -46.4311      94 -46.2752      95 -92.3346
      96 -92.8317      97 -92.5009      98 -92.2161      99 -92.2604     100 -92.4813
     101 -92.4287     102 -92.5935     103 -92.7285     104 -92.3868     105 -92.0570
     106 -92.2790     107 -93.2060     108 -92.1596
```

The point-charge model gives +0.412 eV for the images. Beyond 6.47 Å the 40 far atoms' potentials differ from the model's by +0.078 V, with a scatter of 0.087 V. So E_corr = 0.412 − (+2)(0.078) = +0.256 eV.

E_defect − E_perfect = −2229.5045 − (−2239.5243) = 10.020 eV.

With the second sampling of k the same atoms gave this.

```
   1 F= -.22294123E+04 E0= -.22294123E+04  d E =-.426825E-19
```

There the difference is −2229.4124 − (−2239.3991) = 9.987 eV. The error bar is √(0.033² + 0.175² + 0.001²), which is rounded to 0.18 eV.

Against the pure elements, with E_F = 0, E_f = 10.020 + (0.256) − (−5.710) + (−21.035) + (+2)(1.947) = −1.16 ± 0.18 eV. It becomes −1.16 − (−1.18) + (0.14) = 0.16 eV when fixed by the rival phases.

##### Charge 0

VASP printed this energy after each step of the relaxation, in eV, and then these last iterations.

```
   1 F= -.22254158E+04 E0= -.22254158E+04  d E =-.407822E-28
   1 F= -.22255396E+04 E0= -.22255396E+04  d E =-.222554E+04
   2 F= -.22255718E+04 E0= -.22255718E+04  d E =-.222557E+04
   3 F= -.22255877E+04 E0= -.22255877E+04  d E =-.222559E+04
   4 F= -.22255953E+04 E0= -.22255953E+04  d E =-.222560E+04
   5 F= -.22255987E+04 E0= -.22255987E+04  d E =-.222560E+04
   6 F= -.22256007E+04 E0= -.22256007E+04  d E =-.222560E+04
   1 F= -.22256010E+04 E0= -.22256010E+04  d E =-.366369E-27
   1 F= -.22254712E+04 E0= -.22254712E+04  d E =-.275107E-26
   1 F= -.22256001E+04 E0= -.22256001E+04  d E =-.278724E-27

       N       E                     dE             d eps       ncg     rms          rms(c)
...
DAV:   8    -0.222560267409E+04    0.76545E-03   -0.97498E-02  1152   0.528E-01    0.544E-01
DAV:   9    -0.222560083130E+04    0.18428E-02   -0.16045E-02  1136   0.245E-01    0.289E-01
DAV:  10    -0.222560043025E+04    0.40105E-03   -0.11580E-02  1016   0.162E-01    0.183E-01
DAV:  11    -0.222560041910E+04    0.11145E-04   -0.42159E-03   968   0.101E-01    0.139E-01
DAV:  12    -0.222560017964E+04    0.23946E-03   -0.17766E-03   824   0.747E-02    0.714E-02
DAV:  13    -0.222560014925E+04    0.30393E-04   -0.12665E-03   832   0.561E-02
   1 F= -.22256001E+04 E0= -.22256001E+04  d E =-.278724E-27

  free  energy   TOTEN  =     -2225.60014925 eV
  energy  without entropy=    -2225.60014925  energy(sigma->0) =    -2225.60014925
```

At this charge every ion could keep its nominal one. It started from PET-MAD's structure, slightly shaken. In 10 steps F fell by 0.18 eV, E0 ended at −2225.6002 eV, and the largest force ended at 0.048 eV/Å. Its electrons are even in number, and this run had no unpaired spins. The relaxation and the second sampling of k took 27 min of wall time on 16 CPU cores.

Its atoms are O 1 to 36, Na 37 to 50, K 51 to 65, Ag 66 to 78, Hg 79 to 94 and Tl 95 to 108. These are the relaxed atoms nearest to the defect, and any others that moved far.

| Atom | From the defect (Å) | Offset x, y, z (Å) | Moved (Å) |
|---|---|---|---|
| K58 (the defect's) | 0.00 | 0.00 0.00 0.00 | 0.70 |
| O14 | 2.54 | −1.77 0.65 −1.71 | 0.58 |
| Na42 | 2.98 | −2.40 1.76 0.12 | 0.29 |
| Ag70 | 3.17 | 2.46 −1.41 1.43 | 0.28 |
| Na43 | 3.29 | −1.99 −1.62 −2.07 | 0.16 |
| Tl101 | 3.38 | 0.95 −3.24 −0.14 | 0.14 |
| Hg81 | 3.45 | 3.21 1.19 0.38 | 0.24 |
| Ag68 | 3.47 | −0.62 2.01 −2.76 | 0.17 |
| O4 | 3.52 | 0.01 −2.76 −2.19 | 0.28 |
| Hg85 | 3.53 | 1.23 −0.32 −3.29 | 0.10 |
| Ag69 | 3.59 | 3.23 −0.76 −1.39 | 0.08 |
| Tl99 | 3.63 | 0.24 3.51 0.87 | 0.05 |
| Hg86 | 3.66 | −3.42 −1.12 0.63 | 0.02 |
| Ag73 | 3.69 | 1.80 0.88 3.09 | 0.10 |
| O23 | 5.46 | 4.23 −2.36 2.52 | 0.33 |

VASP's levels round the last filled one were these, in eV.

```
 k-point     1 :       0.1880   -0.1880   -0.2920
  band No.  band energies     occupation
    463       1.4434      2.00000
    464       1.5804      2.00000
    465       1.7109      2.00000
    466       1.7880      2.00000
    467       1.9181      2.00000
    468       2.0101      2.00000
    469       3.0159      0.00000
    470       3.2395      0.00000
    471       3.3402      0.00000
    472       3.4590      0.00000
    473       3.5455      0.00000
    474       3.5915      0.00000
```

The mean potential at the atoms differs from the perfect cell's so that +0.054 eV is added to each, and the perfect cell's highest filled level, 2.113 eV, is taken away. The shares are from VASP's projections on the atoms.

| Band | Level (eV) | Filling | Atoms spanned | Largest shares |
|---|---|---|---|---|
| 468 | −0.05 | 1.00 | 44.3 | Tl104 5%, O34 5%, Ag72 4% |
| 469 | 0.96 | 0.00 | 48.1 | Tl96 4%, Ag69 4%, Hg88 4% |

E_defect − E_perfect = −2225.6002 − (−2239.5243) = 13.924 eV.

With the second sampling of k the same atoms gave this.

```
   1 F= -.22254956E+04 E0= -.22254956E+04  d E =-.840881E-26
```

There the difference is −2225.4956 − (−2239.3991) = 13.904 eV. The error bar is √(0.021² + 0.002²), which is rounded to 0.02 eV.

Against the pure elements, with E_F = 0, E_f = 13.924 − (−5.710) + (−21.035) = −1.40 ± 0.02 eV. It becomes −1.40 − (−1.18) + (0.14) = −0.08 eV when fixed by the rival phases.

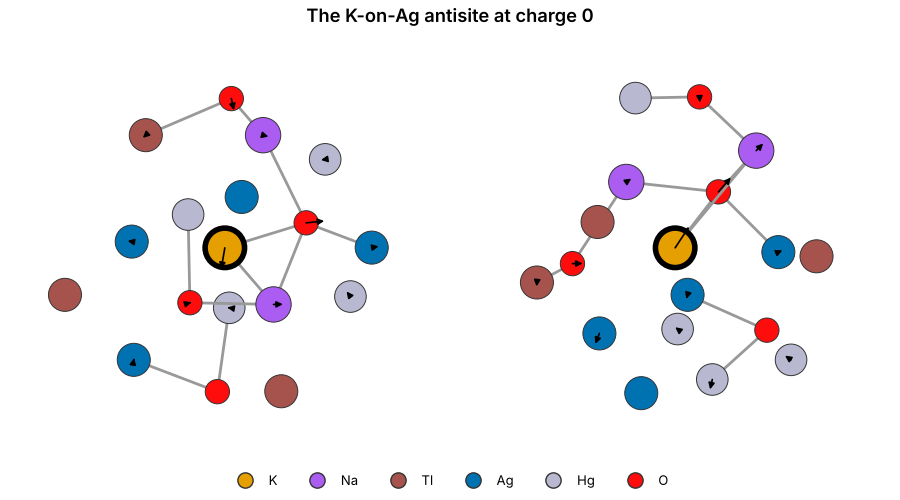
The relaxed atoms within 4.0 Å of the K-on-Ag antisite at charge 0, in two views. The defect's own atom has a thick black ring. An arrow starts at an atom's new place and shows the move that brought it there, at true scale, where that is over 0.1 Å.

##### Its transition levels

Of these states, that at 0 is lowest for every Fermi level in the gap.

#### The K-on-Hg antisite, on site Hg4

##### Charge +1

VASP printed this energy after each step of the relaxation, in eV, and then these last iterations.

```
   1 F= -.21991742E+04 E0= -.21991742E+04  d E =-.121838E-19  mag=    -0.0000
   1 F= -.21997854E+04 E0= -.21997854E+04  d E =-.219979E+04  mag=     0.0000
   2 F= -.21998854E+04 E0= -.21998854E+04  d E =-.219989E+04  mag=     0.0000
   3 F= -.21999312E+04 E0= -.21999312E+04  d E =-.219993E+04  mag=    -0.0000
   4 F= -.21999535E+04 E0= -.21999535E+04  d E =-.219995E+04  mag=    -0.0000
   5 F= -.21999657E+04 E0= -.21999657E+04  d E =-.219997E+04  mag=    -0.0000
   6 F= -.21999737E+04 E0= -.21999737E+04  d E =-.219997E+04  mag=     0.0000
   7 F= -.21999777E+04 E0= -.21999777E+04  d E =-.219998E+04  mag=    -0.0000
   8 F= -.21999797E+04 E0= -.21999797E+04  d E =-.219998E+04  mag=     0.0000
   9 F= -.21999809E+04 E0= -.21999809E+04  d E =-.219998E+04  mag=    -0.0000
   1 F= -.21999818E+04 E0= -.21999818E+04  d E =-.480501E-33  mag=     0.0000
   1 F= -.21997879E+04 E0= -.21997879E+04  d E =-.204201E-11  mag=    -0.0000
   1 F= -.21999810E+04 E0= -.21999810E+04  d E =-.239345E-33  mag=    -0.0000

       N       E                     dE             d eps       ncg     rms          rms(c)
...
DAV:   7    -0.220000527782E+04   -0.16181E-01   -0.50807E-01  2256   0.108E+00    0.129E+00
DAV:   8    -0.219998189927E+04    0.23379E-01   -0.10854E-01  2368   0.646E-01    0.561E-01
DAV:   9    -0.219998128479E+04    0.61448E-03   -0.60935E-02  2128   0.364E-01    0.221E-01
DAV:  10    -0.219998141880E+04   -0.13402E-03   -0.77820E-03  2176   0.161E-01    0.181E-01
DAV:  11    -0.219998101823E+04    0.40057E-03   -0.28637E-03  1808   0.960E-02    0.854E-02
DAV:  12    -0.219998101672E+04    0.15150E-05   -0.16587E-03  1744   0.702E-02
   1 F= -.21999810E+04 E0= -.21999810E+04  d E =-.239345E-33  mag=    -0.0000

  free  energy   TOTEN  =     -2199.98101672 eV
  energy  without entropy=    -2199.98101672  energy(sigma->0) =    -2199.98101672
```

It has 1 hole more than the nominal charges would give. It started from the perfect crystal's positions, with the bonds round one or two ions bent to hold the extra charge, slightly shaken. In 13 steps F fell by 0.81 eV, E0 ended at −2199.9810 eV, and the largest force ended at 0.079 eV/Å. The cell's moment is 0.00 μB. The relaxation and the second sampling of k took 95 min of wall time on 16 CPU cores.

Its atoms are O 1 to 36, Na 37 to 50, K 51 to 65, Ag 66 to 79, Hg 80 to 94 and Tl 95 to 108. These are the relaxed atoms nearest to the defect, and any others that moved far or hold much spin, with the moments that VASP found in their spheres.

| Atom | From the defect (Å) | Offset x, y, z (Å) | Moved (Å) | Moment (μB) |
|---|---|---|---|---|
| K58 (the defect's) | 0.00 | 0.00 0.00 0.00 | 0.26 | 0.00 |
| O11 | 2.70 | 0.32 0.44 −2.64 | 0.22 | 0.00 |
| O12 | 2.85 | 2.23 0.09 1.78 | 0.38 | 0.00 |
| Hg82 | 3.15 | 0.48 −1.77 2.56 | 0.24 | 0.00 |
| Na40 | 3.29 | 0.89 1.80 2.61 | 0.07 | 0.00 |
| Ag69 | 3.30 | −3.12 −0.91 −0.56 | 0.11 | 0.00 |
| Hg88 | 3.34 | 3.03 1.34 0.41 | 0.13 | 0.00 |
| K63 | 3.38 | 0.53 2.96 −1.53 | 0.17 | 0.00 |
| Hg92 | 3.38 | 2.82 −1.80 −0.47 | 0.20 | 0.00 |
| Tl107 | 3.40 | −2.20 0.74 −2.48 | 0.13 | 0.00 |
| Hg83 | 3.58 | 0.73 −1.49 −3.17 | 0.10 | 0.00 |
| Tl99 | 3.63 | −2.22 0.66 2.80 | 0.06 | 0.00 |
| Hg85 | 3.65 | −1.25 −3.16 −1.31 | 0.08 | 0.00 |
| Ag70 | 3.66 | 0.71 −3.54 0.63 | 0.04 | 0.00 |

VASP's levels round the last filled one were these, in eV. The second spin's were the same.

```
 spin component 1
 k-point     1 :       0.1880   -0.1880   -0.2920
  band No.  band energies     occupation
    462       1.3955      1.00000
    463       1.4922      1.00000
    464       1.7635      1.00000
    465       1.8075      1.00000
    466       2.0043      1.00000
    467       2.0982      1.00000
    468       3.0616      0.00000
    469       3.2537      0.00000
    470       3.2889      0.00000
    471       3.4816      0.00000
    472       3.5390      0.00000
    473       3.6141      0.00000
```

The mean potential at the atoms differs from the perfect cell's so that +0.037 eV is added to each, and the perfect cell's highest filled level, 2.113 eV, is taken away. The shares are from VASP's projections on the atoms.

| Band | Level (eV) | Filling | Atoms spanned | Largest shares |
|---|---|---|---|---|
| 467 | 0.02 | 1.00 | 52.4 | O4 4%, O16 4%, Tl97 4% |
| 468 | 0.99 | 0.00 | 49.6 | Tl96 4%, Tl103 4%, Ag70 4% |

VASP's potentials at the atoms were these, in eV.

```
       1 -76.0846       2 -75.9924       3 -75.9318       4 -74.9880       5 -75.3245
       6 -74.8439       7 -75.8252       8 -76.4289       9 -75.4770      10 -76.6386
      11 -76.2635      12 -75.9617      13 -75.0030      14 -75.6331      15 -75.4161
      16 -75.0650      17 -75.7775      18 -75.5376      19 -76.1885      20 -75.9914
      21 -75.8678      22 -75.0621      23 -75.3224      24 -74.9533      25 -75.9823
      26 -76.3076      27 -75.5322      28 -76.6791      29 -76.1467      30 -75.7952
      31 -74.9897      32 -75.7729      33 -75.5054      34 -75.1388      35 -75.8697
      36 -75.5978      37 -50.2932      38 -50.4995      39 -50.2408      40 -50.2728
      41 -51.0587      42 -50.4875      43 -50.2525      44 -50.4361      45 -50.6329
      46 -50.3471      47 -50.1264      48 -51.2365      49 -50.7406      50 -50.4303
      51 -14.9014      52 -14.5366      53 -14.0744      54 -14.3081      55 -14.3742
      56 -13.9935      57 -15.2126      58 -15.2892      59 -15.0053      60 -14.5621
      61 -14.0945      62 -14.2305      63 -14.6891      64 -14.2047      65 -15.1014
      66 -81.5008      67 -81.3535      68 -81.1511      69 -81.6153      70 -81.9524
      71 -81.4139      72 -81.3289      73 -81.5628      74 -81.4552      75 -81.1460
      76 -81.5822      77 -81.9535      78 -81.4328      79 -81.3362      80 -47.1146
      81 -46.5708      82 -46.2853      83 -46.9423      84 -46.2869      85 -46.3906
      86 -46.2626      87 -47.0486      88 -46.7844      89 -46.1804      90 -46.0696
      91 -46.9253      92 -46.2904      93 -46.3984      94 -46.3517      95 -92.3110
      96 -92.7449      97 -92.3211      98 -92.0906      99 -92.2726     100 -92.5347
     101 -92.1208     102 -92.3612     103 -92.7645     104 -92.3927     105 -92.1526
     106 -92.1849     107 -92.6908     108 -92.1853
```

The point-charge model gives +0.103 eV for the images. Beyond 6.47 Å the 49 far atoms' potentials differ from the model's by +0.037 V, with a scatter of 0.027 V. So E_corr = 0.103 − (+1)(0.037) = +0.066 eV.

E_defect − E_perfect = −2199.9810 − (−2239.5243) = 39.543 eV.

With the second sampling of k the same atoms gave this.

```
   1 F= -.21998268E+04 E0= -.21998268E+04  d E =-.886457E-28  mag=    -0.0000
```

There the difference is −2199.8268 − (−2239.3991) = 39.572 eV. The error bar is √(0.029² + 0.027² + 0.002²), which is rounded to 0.04 eV.

Against the pure elements, with E_F = 0, E_f = 39.543 + (0.066) − (−5.710) + (−49.056) + (+1)(1.947) = −1.79 ± 0.04 eV. It becomes −1.79 − (−1.18) + (0.14) = −0.47 eV when fixed by the rival phases.

##### Charge 0

VASP printed this energy after each step of the relaxation, in eV, and then these last iterations.

```
   1 F= -.21967994E+04 E0= -.21967993E+04  d E =-.171823E-03  mag=     0.9957
   1 F= -.21969215E+04 E0= -.21969214E+04  d E =-.219692E+04  mag=     0.9984
   2 F= -.21969545E+04 E0= -.21969545E+04  d E =-.219695E+04  mag=     0.9989
   3 F= -.21969719E+04 E0= -.21969719E+04  d E =-.219697E+04  mag=     0.9993
   4 F= -.21969813E+04 E0= -.21969812E+04  d E =-.219698E+04  mag=     0.9993
   5 F= -.21969878E+04 E0= -.21969877E+04  d E =-.219699E+04  mag=     0.9992
   6 F= -.21969871E+04 E0= -.21969871E+04  d E =-.219699E+04  mag=     0.9992
   7 F= -.21969938E+04 E0= -.21969938E+04  d E =-.219699E+04  mag=     0.9992
   1 F= -.21969954E+04 E0= -.21969954E+04  d E =-.406194E-04  mag=     0.9992

       N       E                     dE             d eps       ncg     rms          rms(c)
...
DAV:   3    -0.219699380527E+04    0.26011E-01   -0.12124E-01  2016   0.786E-01    0.724E-01
DAV:   4    -0.219699693049E+04   -0.31252E-02   -0.67282E-02  2144   0.449E-01    0.425E-01
DAV:   5    -0.219699549444E+04    0.14360E-02   -0.17145E-02  2224   0.243E-01    0.200E-01
DAV:   6    -0.219699566201E+04   -0.16756E-03   -0.53345E-03  1856   0.118E-01    0.133E-01
DAV:   7    -0.219699540455E+04    0.25746E-03   -0.75762E-04  1400   0.660E-02    0.707E-02
DAV:   8    -0.219699541909E+04   -0.14539E-04   -0.13021E-03  1488   0.591E-02
   1 F= -.21969954E+04 E0= -.21969954E+04  d E =-.406194E-04  mag=     0.9992

  free  energy   TOTEN  =     -2196.99541909 eV
  energy  without entropy=    -2196.99537847  energy(sigma->0) =    -2196.99539878
```

It started from PET-MAD's structure, slightly shaken. In 9 steps F fell by 0.20 eV, E0 ended at −2196.9954 eV, and the largest force ended at 0.047 eV/Å. The cell's moment is 1.00 μB. The relaxation and the second sampling of k took 41 min of wall time on 16 CPU cores.

Its atoms are O 1 to 36, Na 37 to 50, K 51 to 65, Ag 66 to 79, Hg 80 to 94 and Tl 95 to 108. These are the relaxed atoms nearest to the defect, and any others that moved far or hold much spin, with the moments that VASP found in their spheres.

| Atom | From the defect (Å) | Offset x, y, z (Å) | Moved (Å) | Moment (μB) |
|---|---|---|---|---|
| K58 (the defect's) | 0.00 | 0.00 0.00 0.00 | 0.24 | 0.00 |
| O11 | 2.71 | 0.32 0.45 −2.65 | 0.22 | 0.00 |
| O12 | 2.87 | 2.20 0.09 1.83 | 0.38 | 0.03 |
| Hg82 | 3.15 | 0.54 −1.75 2.57 | 0.25 | 0.01 |
| Na40 | 3.29 | 0.88 1.80 2.61 | 0.04 | 0.00 |
| Ag69 | 3.31 | −3.14 −0.89 −0.56 | 0.15 | 0.01 |
| Hg88 | 3.33 | 3.04 1.29 0.41 | 0.14 | 0.02 |
| Hg92 | 3.37 | 2.85 −1.72 −0.52 | 0.18 | 0.02 |
| K63 | 3.37 | 0.54 2.96 −1.52 | 0.14 | 0.00 |
| Tl107 | 3.40 | −2.20 0.76 −2.48 | 0.13 | 0.01 |
| Hg85 | 3.60 | −1.25 −3.08 −1.36 | 0.04 | 0.01 |
| Hg83 | 3.60 | 0.73 −1.48 −3.20 | 0.07 | 0.00 |
| Ag70 | 3.60 | 0.73 −3.47 0.58 | 0.08 | 0.02 |
| Tl99 | 3.64 | −2.21 0.68 2.81 | 0.06 | 0.00 |

VASP's levels round the last filled one were these, in eV.

```
 spin component 1
 k-point     1 :       0.1880   -0.1880   -0.2920
  band No.  band energies     occupation
    463       1.4717      1.00000
    464       1.7481      1.00000
    465       1.8031      1.00000
    466       1.9867      1.00000
    467       2.0731      1.00000
    468       2.9107      0.99960
    469       3.1726      0.00000
    470       3.2248      0.00000
    471       3.4480      0.00000
    472       3.5138      0.00000
    473       3.5873      0.00000
    474       3.6169      0.00000
 spin component 2
 k-point     1 :       0.1880   -0.1880   -0.2920
  band No.  band energies     occupation
    462       1.3937      1.00000
    463       1.4828      1.00000
    464       1.7615      1.00000
    465       1.8163      1.00000
    466       1.9994      1.00000
    467       2.0867      1.00000
    468       3.0056      0.00040
    469       3.2312      0.00000
    470       3.2612      0.00000
    471       3.4732      0.00000
    472       3.5387      0.00000
    473       3.6090      0.00000
```

The mean potential at the atoms differs from the perfect cell's so that +0.029 eV is added to each, and the perfect cell's highest filled level, 2.113 eV, is taken away. The shares are from VASP's projections on the atoms.

| Spin | Band | Level (eV) | Filling | Atoms spanned | Largest shares |
|---|---|---|---|---|---|
| up | 468 | 0.83 | 1.00 | 45 | Tl96 5%, Hg88 4%, Ag70 4% |
| up | 469 | 1.09 | 0.00 | 57.4 | Hg92 4%, O8 3%, Hg93 3% |
| down | 467 | 0.00 | 1.00 | 51.5 | O4 4%, O16 4%, Tl97 4% |
| down | 468 | 0.92 | 0.00 | 47.9 | Tl96 4%, Ag70 4%, Tl103 4% |

The defect, or an ion beside it, has given up one or more of the electrons that its nominal charge would keep. The orbital that holds the electron, or part of it, spans 45 atoms and lies near the conduction band's edge, so the electron has gone to the band. From this start the defect doesn't localise that carrier, so this isn't counted as a charge state of its own. The carrier is taken as free, which leaves out any weaker binding.

##### Its transition levels

Only charge +1 counts as a state of its own, so no level is found.

#### The Na vacancy, on site Na5

##### Charge 0

VASP printed this energy after each step of the relaxation, in eV, and then these last iterations.

```
   1 F= -.22333216E+04 E0= -.22333215E+04  d E =-.166923E-03  mag=     0.9978
   1 F= -.22337263E+04 E0= -.22337263E+04  d E =-.223373E+04  mag=     0.9985
   2 F= -.22338167E+04 E0= -.22338167E+04  d E =-.223382E+04  mag=     0.9987
   3 F= -.22338428E+04 E0= -.22338427E+04  d E =-.223384E+04  mag=     0.9991
   4 F= -.22338583E+04 E0= -.22338583E+04  d E =-.223386E+04  mag=     0.9995
   5 F= -.22338692E+04 E0= -.22338691E+04  d E =-.223387E+04  mag=     0.9995
   6 F= -.22338766E+04 E0= -.22338766E+04  d E =-.223388E+04  mag=     0.9995
   7 F= -.22338793E+04 E0= -.22338793E+04  d E =-.223388E+04  mag=     0.9995
   8 F= -.22338834E+04 E0= -.22338834E+04  d E =-.223388E+04  mag=     0.9995
   9 F= -.22338873E+04 E0= -.22338873E+04  d E =-.223389E+04  mag=     0.9996
  10 F= -.22338890E+04 E0= -.22338890E+04  d E =-.223389E+04  mag=     0.9996
  11 F= -.22338911E+04 E0= -.22338911E+04  d E =-.223389E+04  mag=     0.9997
  12 F= -.22338918E+04 E0= -.22338918E+04  d E =-.223389E+04  mag=     0.9997
  13 F= -.22338930E+04 E0= -.22338930E+04  d E =-.223389E+04  mag=     0.9997
   1 F= -.22338933E+04 E0= -.22338933E+04  d E =-.142380E-04  mag=     0.9997
   1 F= -.22338550E+04 E0= -.22338550E+04  d E =-.920379E-05  mag=     0.9998
   1 F= -.22338926E+04 E0= -.22338926E+04  d E =-.142053E-04  mag=     0.9997

       N       E                     dE             d eps       ncg     rms          rms(c)
...
DAV:   6    -0.223390379528E+04   -0.22381E-01   -0.65047E-01  2256   0.125E+00    0.123E+00
DAV:   7    -0.223389444317E+04    0.93521E-02   -0.78644E-02  2296   0.542E-01    0.735E-01
DAV:   8    -0.223389439021E+04    0.52965E-04   -0.55737E-02  2272   0.417E-01    0.446E-01
DAV:   9    -0.223389329235E+04    0.10979E-02   -0.10278E-02  2296   0.202E-01    0.239E-01
DAV:  10    -0.223389264164E+04    0.65071E-03   -0.85771E-03  2088   0.151E-01    0.112E-01
DAV:  11    -0.223389262248E+04    0.19156E-04   -0.21250E-03  1840   0.770E-02
   1 F= -.22338926E+04 E0= -.22338926E+04  d E =-.142053E-04  mag=     0.9997

  free  energy   TOTEN  =     -2233.89262248 eV
  energy  without entropy=    -2233.89260828  energy(sigma->0) =    -2233.89261538
```

It started from PET-MAD's structure, with the bonds round one or two ions bent to hold the extra charge, slightly shaken. In 17 steps F fell by 0.57 eV, E0 ended at −2233.8926 eV, and the largest force ended at 0.035 eV/Å. The cell's moment is 1.00 μB. The relaxation and the second sampling of k took 83 min of wall time on 16 CPU cores.

Its atoms are O 1 to 36, Na 37 to 49, K 50 to 63, Ag 64 to 77, Hg 78 to 93 and Tl 94 to 107. These are the relaxed atoms nearest to the defect, and any others that moved far or hold much spin, with the moments that VASP found in their spheres.

| Atom | From the defect (Å) | Offset x, y, z (Å) | Moved (Å) | Moment (μB) |
|---|---|---|---|---|
| O21 | 2.30 | −2.26 −0.02 −0.43 | 0.05 | 0.02 |
| O30 | 2.43 | 0.51 0.27 −2.36 | 0.10 | 0.01 |
| Hg88 | 2.53 | −1.12 −1.40 −1.79 | 0.48 | 0.02 |
| O7 | 2.58 | 0.96 −2.28 −0.71 | 0.22 | 0.03 |
| Hg86 | 2.65 | 1.78 1.95 0.29 | 0.23 | 0.00 |
| Na46 | 2.68 | −1.08 1.82 −1.64 | 0.22 | 0.00 |
| O10 | 2.79 | 0.89 0.52 2.60 | 0.29 | 0.00 |
| O17 | 2.81 | −0.01 2.80 0.18 | 0.21 | 0.00 |
| Ag64 | 2.92 | −0.83 −1.01 2.61 | 0.25 | 0.00 |
| K58 | 3.05 | 2.55 −1.16 1.22 | 0.24 | 0.00 |
| Na41 | 3.26 | 2.22 −1.10 −2.11 | 0.08 | 0.00 |
| K55 | 3.35 | −2.40 2.10 1.01 | 0.11 | 0.00 |
| Ag65 | 3.41 | −2.81 −1.78 0.72 | 0.04 | 0.00 |
| Tl97 | 3.50 | 0.13 −3.26 1.27 | 0.12 | 0.00 |
| O19 | 3.92 | 3.67 1.30 0.49 | 0.37 | 0.00 |
| Ag73 | 5.27 | −3.76 −2.46 −2.76 | 0.66 | 0.02 |
| Hg92 | 7.25 | −3.29 −3.20 −5.60 | 0.30 | 0.03 |

VASP's levels round the last filled one were these, in eV.

```
 spin component 1
 k-point     1 :       0.1880   -0.1880   -0.2920
  band No.  band energies     occupation
    462       1.4288      1.00000
    463       1.4657      1.00000
    464       1.7307      1.00000
    465       1.7819      1.00000
    466       1.9632      1.00000
    467       2.0679      0.99987
    468       3.0469      0.00000
    469       3.2163      0.00000
    470       3.3055      0.00000
    471       3.4540      0.00000
    472       3.5116      0.00000
    473       3.6156      0.00000
 spin component 2
 k-point     1 :       0.1880   -0.1880   -0.2920
  band No.  band energies     occupation
    461       1.3861      1.00000
    462       1.4533      1.00000
    463       1.4940      1.00000
    464       1.7741      1.00000
    465       1.8430      1.00000
    466       2.0041      1.00000
    467       2.1713      0.00013
    468       3.0630      0.00000
    469       3.2333      0.00000
    470       3.3208      0.00000
    471       3.4759      0.00000
    472       3.5346      0.00000
```

The mean potential at the atoms differs from the perfect cell's so that +0.058 eV is added to each, and the perfect cell's highest filled level, 2.113 eV, is taken away. The shares are from VASP's projections on the atoms.

| Spin | Band | Level (eV) | Filling | Atoms spanned | Largest shares |
|---|---|---|---|---|---|
| up | 467 | 0.01 | 1.00 | 51.6 | Hg92 4%, Tl103 4%, O22 3% |
| up | 468 | 0.99 | 0.00 | 45.8 | Ag75 5%, Tl102 5%, Hg79 4% |
| down | 466 | −0.05 | 1.00 | 38.5 | Tl96 6%, O16 6%, Ag64 4% |
| down | 467 | 0.12 | 0.00 | 42.5 | Tl103 5%, Hg92 5%, O22 4% |

The orbital that holds the hole, or part of it, spans 42.5 atoms and lies near the valence band's edge, so the hole has gone to the band. From this start the defect doesn't localise that carrier, so this isn't counted as a charge state of its own. The carrier is taken as free, which leaves out any weaker binding.

##### Charge −1

VASP printed this energy after each step of the relaxation, in eV, and then these last iterations.

```
   1 F= -.22309610E+04 E0= -.22309610E+04  d E =-.262896E-21
   1 F= -.22315736E+04 E0= -.22315736E+04  d E =-.223157E+04
   2 F= -.22316835E+04 E0= -.22316835E+04  d E =-.223168E+04
   3 F= -.22317302E+04 E0= -.22317302E+04  d E =-.223173E+04
   4 F= -.22317520E+04 E0= -.22317520E+04  d E =-.223175E+04
   5 F= -.22317631E+04 E0= -.22317631E+04  d E =-.223176E+04
   6 F= -.22317711E+04 E0= -.22317711E+04  d E =-.223177E+04
   7 F= -.22317759E+04 E0= -.22317759E+04  d E =-.223178E+04
   8 F= -.22317780E+04 E0= -.22317780E+04  d E =-.223178E+04
   9 F= -.22317801E+04 E0= -.22317801E+04  d E =-.223178E+04
  10 F= -.22317815E+04 E0= -.22317815E+04  d E =-.223178E+04
  11 F= -.22317823E+04 E0= -.22317823E+04  d E =-.223178E+04
   1 F= -.22317828E+04 E0= -.22317828E+04  d E =-.165026E-32
   1 F= -.22317086E+04 E0= -.22317086E+04  d E =-.458248E-14
   1 F= -.22317809E+04 E0= -.22317809E+04  d E =-.544386E-34

       N       E                     dE             d eps       ncg     rms          rms(c)
...
DAV:   8    -0.223177834915E+04    0.38872E-01   -0.80455E-01  1160   0.129E+00    0.905E-01
DAV:   9    -0.223178119433E+04   -0.28452E-02   -0.14469E-01  1024   0.565E-01    0.605E-01
DAV:  10    -0.223178121438E+04   -0.20050E-04   -0.53323E-02  1160   0.315E-01    0.233E-01
DAV:  11    -0.223178093997E+04    0.27441E-03   -0.41803E-03   992   0.126E-01    0.125E-01
DAV:  12    -0.223178090635E+04    0.33622E-04   -0.32233E-03   896   0.840E-02    0.706E-02
DAV:  13    -0.223178090356E+04    0.27907E-05   -0.57363E-04   696   0.426E-02
   1 F= -.22317809E+04 E0= -.22317809E+04  d E =-.544386E-34

  free  energy   TOTEN  =     -2231.78090356 eV
  energy  without entropy=    -2231.78090356  energy(sigma->0) =    -2231.78090356
```

At this charge every ion could keep its nominal one. It started from the perfect crystal's positions, slightly shaken. In 15 steps F fell by 0.82 eV, E0 ended at −2231.7809 eV, and the largest force ended at 0.059 eV/Å. Its electrons are even in number, and this run had no unpaired spins. The relaxation and the second sampling of k took 38 min of wall time on 16 CPU cores.

Its atoms are O 1 to 36, Na 37 to 49, K 50 to 63, Ag 64 to 77, Hg 78 to 93 and Tl 94 to 107. These are the relaxed atoms nearest to the defect, and any others that moved far.

| Atom | From the defect (Å) | Offset x, y, z (Å) | Moved (Å) |
|---|---|---|---|
| O21 | 2.31 | −2.26 −0.02 −0.45 | 0.04 |
| O30 | 2.39 | 0.56 0.33 −2.30 | 0.14 |
| Hg88 | 2.51 | −1.08 −1.41 −1.77 | 0.52 |
| O7 | 2.62 | 1.07 −2.30 −0.67 | 0.24 |
| Hg86 | 2.65 | 1.77 1.95 0.29 | 0.24 |
| Na46 | 2.68 | −1.09 1.82 −1.64 | 0.22 |
| O10 | 2.79 | 0.88 0.53 2.59 | 0.29 |
| O17 | 2.80 | −0.02 2.79 0.18 | 0.20 |
| Ag64 | 2.91 | −0.83 −1.01 2.60 | 0.24 |
| K58 | 3.09 | 2.59 −1.14 1.24 | 0.19 |
| Na41 | 3.27 | 2.23 −1.10 −2.12 | 0.09 |
| K55 | 3.33 | −2.40 2.08 1.01 | 0.13 |
| Ag65 | 3.40 | −2.82 −1.78 0.69 | 0.06 |
| Tl97 | 3.50 | 0.17 −3.26 1.28 | 0.08 |
| O19 | 3.94 | 3.67 1.34 0.51 | 0.33 |

VASP's levels round the last filled one were these, in eV.

```
 k-point     1 :       0.1880   -0.1880   -0.2920
  band No.  band energies     occupation
    462       1.4251      2.00000
    463       1.4860      2.00000
    464       1.7406      2.00000
    465       1.8286      2.00000
    466       1.9714      2.00000
    467       2.0607      2.00000
    468       3.0301      0.00000
    469       3.1934      0.00000
    470       3.2948      0.00000
    471       3.4364      0.00000
    472       3.5076      0.00000
    473       3.6184      0.00000
```

The mean potential at the atoms differs from the perfect cell's so that +0.046 eV is added to each, and the perfect cell's highest filled level, 2.113 eV, is taken away. The shares are from VASP's projections on the atoms.

| Band | Level (eV) | Filling | Atoms spanned | Largest shares |
|---|---|---|---|---|
| 467 | −0.01 | 1.00 | 51.7 | O22 4%, Hg88 4%, Tl103 4% |
| 468 | 0.96 | 0.00 | 48.2 | Ag75 4%, Tl102 4%, Hg79 4% |

VASP's potentials at the atoms were these, in eV.

```
       1 -76.0846       2 -76.0835       3 -75.9532       4 -75.0275       5 -75.3417
       6 -74.9211       7 -75.9267       8 -76.3220       9 -75.5090      10 -76.6595
      11 -76.1969      12 -75.7796      13 -75.0583      14 -75.7122      15 -75.4555
      16 -75.0473      17 -75.5624      18 -75.6317      19 -76.0086      20 -76.0178
      21 -75.7172      22 -75.0544      23 -75.3807      24 -74.9235      25 -75.8664
      26 -76.4003      27 -75.5476      28 -76.6934      29 -76.1738      30 -75.9283
      31 -75.0673      32 -75.6593      33 -75.4436      34 -75.1827      35 -75.8035
      36 -75.5697      37 -50.3579      38 -50.5564      39 -50.3791      40 -50.3212
      41 -50.5402      42 -50.4844      43 -50.1961      44 -50.6668      45 -50.3790
      46 -50.0418      47 -51.0696      48 -50.5631      49 -50.4249      50 -14.9779
      51 -14.6008      52 -14.1780      53 -14.4325      54 -14.4979      55 -14.0491
      56 -15.2026      57 -15.0504      58 -14.4580      59 -14.2834      60 -14.2620
      61 -14.4383      62 -14.2052      63 -15.2007      64 -81.4167      65 -81.3796
      66 -81.2381      67 -81.5791      68 -82.0185      69 -81.5204      70 -81.3890
      71 -81.6097      72 -81.4510      73 -81.1412      74 -81.5868      75 -81.9236
      76 -81.4574      77 -81.3659      78 -47.1090      79 -46.6708      80 -46.2915
      81 -46.1694      82 -46.9589      83 -46.3362      84 -46.4796      85 -46.4104
      86 -46.7185      87 -46.6578      88 -45.8847      89 -46.0506      90 -46.9293
      91 -46.2895      92 -46.4116      93 -46.3667      94 -92.3852      95 -92.8562
      96 -92.3743      97 -92.1610      98 -92.2603      99 -92.5991     100 -92.2414
     101 -92.4354     102 -92.7718     103 -92.4343     104 -92.1847     105 -92.2039
     106 -92.6346     107 -92.1979
```

The point-charge model gives +0.103 eV for the images. Beyond 6.47 Å the 51 far atoms' potentials differ from the model's by +0.032 V, with a scatter of 0.046 V. So E_corr = 0.103 − (−1)(0.032) = +0.135 eV.

E_defect − E_perfect = −2231.7809 − (−2239.5243) = 7.743 eV.

With the second sampling of k the same atoms gave this.

```
   1 F= -.22316485E+04 E0= -.22316485E+04  d E =-.617832E-22
```

There the difference is −2231.6485 − (−2239.3991) = 7.751 eV. The error bar is √(0.007² + 0.046² + 0.003²), which is rounded to 0.05 eV.

Against the pure elements, with E_F = 0, E_f = 7.743 + (0.135) + (−3.278) + (−1)(1.947) = 2.65 ± 0.05 eV. It becomes 2.65 + (−1.31) = 1.34 eV when fixed by the rival phases.

##### Its transition levels

Only charge −1 counts as a state of its own, so no level is found.

#### The Na interstitial, from void 2

##### Charge +1

VASP printed this energy after each step of the relaxation, in eV, and then these last iterations.

```
   1 F= -.22461451E+04 E0= -.22461451E+04  d E =-.172283E-28
   1 F= -.22462515E+04 E0= -.22462515E+04  d E =-.224625E+04
   2 F= -.22462866E+04 E0= -.22462866E+04  d E =-.224629E+04
   3 F= -.22463061E+04 E0= -.22463061E+04  d E =-.224631E+04
   4 F= -.22463199E+04 E0= -.22463199E+04  d E =-.224632E+04
   5 F= -.22463305E+04 E0= -.22463305E+04  d E =-.224633E+04
   6 F= -.22463368E+04 E0= -.22463368E+04  d E =-.224634E+04
   7 F= -.22463404E+04 E0= -.22463404E+04  d E =-.224634E+04
   8 F= -.22463419E+04 E0= -.22463419E+04  d E =-.224634E+04
   9 F= -.22463439E+04 E0= -.22463439E+04  d E =-.224634E+04
  10 F= -.22463449E+04 E0= -.22463449E+04  d E =-.224634E+04
  11 F= -.22463448E+04 E0= -.22463448E+04  d E =-.224634E+04
  12 F= -.22463464E+04 E0= -.22463464E+04  d E =-.224635E+04
   1 F= -.22463459E+04 E0= -.22463459E+04  d E =-.174291E-17

       N       E                     dE             d eps       ncg     rms          rms(c)
...
DAV:   3    -0.224633799566E+04    0.39044E-01   -0.26919E-01  1056   0.114E+00    0.129E+00
DAV:   4    -0.224634784263E+04   -0.98470E-02   -0.12935E-01  1080   0.619E-01    0.614E-01
DAV:   5    -0.224634659173E+04    0.12509E-02   -0.45962E-02  1192   0.376E-01    0.323E-01
DAV:   6    -0.224634610890E+04    0.48283E-03   -0.78236E-03  1056   0.157E-01    0.202E-01
DAV:   7    -0.224634596605E+04    0.14285E-03   -0.41680E-03   888   0.993E-02    0.103E-01
DAV:   8    -0.224634593769E+04    0.28362E-04   -0.65139E-04   672   0.485E-02
   1 F= -.22463459E+04 E0= -.22463459E+04  d E =-.174291E-17

  free  energy   TOTEN  =     -2246.34593769 eV
  energy  without entropy=    -2246.34593769  energy(sigma->0) =    -2246.34593769
```

At this charge every ion could keep its nominal one. It started from PET-MAD's structure, slightly shaken. In 14 steps F fell by 0.20 eV, E0 ended at −2246.3459 eV, and the largest force ended at 0.044 eV/Å. Its electrons are even in number, and this run had no unpaired spins. The relaxation and the second sampling of k took 31 min of wall time on 16 CPU cores.

Its atoms are O 1 to 36, Na 37 to 51, K 52 to 65, Ag 66 to 79, Hg 80 to 95 and Tl 96 to 109. These are the relaxed atoms nearest to the defect, and any others that moved far.

| Atom | From the defect (Å) | Offset x, y, z (Å) | Moved (Å) |
|---|---|---|---|
| Na51 (the defect's) | 0.00 | 0.00 0.00 0.00 |  |
| O7 | 2.32 | −2.08 1.00 0.16 | 0.17 |
| O31 | 2.45 | −0.65 −0.84 2.20 | 0.38 |
| O14 | 2.66 | −0.07 0.71 −2.56 | 0.45 |
| Hg87 | 2.83 | −2.50 −0.66 −1.14 | 0.33 |
| Ag68 | 2.90 | 1.97 0.17 −2.13 | 0.41 |
| Na42 | 2.90 | −1.12 2.26 −1.43 | 0.29 |
| Tl103 | 3.00 | 1.62 −1.07 2.29 | 0.32 |
| K60 | 3.04 | −0.33 2.05 2.22 | 0.20 |
| K62 | 3.33 | −0.43 −3.26 0.50 | 0.08 |
| Tl99 | 3.53 | −2.87 −0.12 2.06 | 0.15 |
| Ag74 | 3.58 | 2.96 1.22 1.60 | 0.13 |
| Ag71 | 3.58 | 3.43 −1.02 −0.15 | 0.11 |
| Na43 | 3.85 | −0.66 −1.27 −3.58 | 0.11 |

VASP's levels round the last filled one were these, in eV.

```
 k-point     1 :       0.1880   -0.1880   -0.2920
  band No.  band energies     occupation
    468       1.5107      2.00000
    469       1.5641      2.00000
    470       1.8417      2.00000
    471       1.9049      2.00000
    472       2.0667      2.00000
    473       2.1787      2.00000
    474       3.0980      0.00000
    475       3.2665      0.00000
    476       3.3441      0.00000
    477       3.5144      0.00000
    478       3.5642      0.00000
    479       3.6640      0.00000
```

The mean potential at the atoms differs from the perfect cell's so that −0.051 eV is added to each, and the perfect cell's highest filled level, 2.113 eV, is taken away. The shares are from VASP's projections on the atoms.

| Band | Level (eV) | Filling | Atoms spanned | Largest shares |
|---|---|---|---|---|
| 473 | 0.01 | 1.00 | 51.3 | Hg86 4%, O4 4%, Tl98 4% |
| 474 | 0.93 | 0.00 | 50.1 | Tl97 4%, Ag70 4%, Ag72 4% |

VASP's potentials at the atoms were these, in eV.

```
       1 -76.0071       2 -75.8325       3 -75.8059       4 -74.9319       5 -75.3691
       6 -74.7594       7 -75.7347       8 -76.2368       9 -75.4184      10 -76.6043
      11 -76.0672      12 -75.7418      13 -74.9332      14 -75.5390      15 -75.3547
      16 -75.0921      17 -75.6696      18 -75.4745      19 -75.9566      20 -75.8878
      21 -75.8639      22 -74.9094      23 -75.2510      24 -74.8023      25 -75.8514
      26 -76.2559      27 -75.5027      28 -76.5317      29 -76.0450      30 -75.7391
      31 -75.0200      32 -75.5955      33 -75.4282      34 -75.0090      35 -75.6974
      36 -75.4447      37 -50.1892      38 -50.4314      39 -50.2751      40 -50.0689
      41 -50.9598      42 -50.4367      43 -50.2413      44 -50.3424      45 -50.4505
      46 -50.4546      47 -49.9962      48 -51.0217      49 -50.4777      50 -50.2189
      51 -51.9051      52 -14.9162      53 -14.4626      54 -13.9742      55 -14.0673
      56 -14.2642      57 -13.9953      58 -15.0075      59 -14.8495      60 -14.5415
      61 -13.9677      62 -14.2898      63 -14.2517      64 -13.9281      65 -15.3090
      66 -81.4814      67 -81.3216      68 -81.2928      69 -81.4866      70 -81.9340
      71 -81.3387      72 -81.2879      73 -81.4128      74 -81.3850      75 -81.0785
      76 -81.4676      77 -81.9563      78 -81.4091      79 -81.2632      80 -46.9902
      81 -46.5574      82 -46.1201      83 -45.9607      84 -46.8269      85 -46.3029
      86 -46.3224      87 -46.2471      88 -46.9515      89 -46.5024      90 -46.2132
      91 -46.0176      92 -46.8302      93 -46.2379      94 -46.4052      95 -46.2766
      96 -92.2465      97 -92.6621      98 -92.2826      99 -92.1289     100 -92.1650
     101 -92.5049     102 -92.0376     103 -92.3808     104 -92.6189     105 -92.2573
     106 -92.0442     107 -92.1065     108 -92.5187     109 -92.0475
```

The point-charge model gives +0.103 eV for the images. Beyond 6.47 Å the 45 far atoms' potentials differ from the model's by −0.036 V, with a scatter of 0.045 V. So E_corr = 0.103 − (+1)(−0.036) = +0.139 eV.

E_defect − E_perfect = −2246.3459 − (−2239.5243) = −6.822 eV.

With the second sampling of k the same atoms gave this.

```
   1 F= -.22462261E+04 E0= -.22462261E+04  d E =-.759639E-26
```

There the difference is −2246.2261 − (−2239.3991) = −6.827 eV. The error bar is √(0.005² + 0.045² + 0.002²), which is rounded to 0.05 eV.

Against the pure elements, with E_F = 0, E_f = −6.822 + (0.139) − (−3.278) + (+1)(1.947) = −1.46 ± 0.05 eV. It becomes −1.46 − (−1.31) = −0.15 eV when fixed by the rival phases.

##### Charge 0

VASP printed this energy after each step of the relaxation, in eV, and then these last iterations.

```
   1 F= -.22429173E+04 E0= -.22429172E+04  d E =-.198148E-03  mag=     0.9941
   1 F= -.22431550E+04 E0= -.22431550E+04  d E =-.224316E+04  mag=     0.9985
   2 F= -.22432252E+04 E0= -.22432252E+04  d E =-.224323E+04  mag=     0.9991
   3 F= -.22432644E+04 E0= -.22432644E+04  d E =-.224326E+04  mag=     0.9994
   4 F= -.22432854E+04 E0= -.22432854E+04  d E =-.224329E+04  mag=     0.9995
   5 F= -.22433015E+04 E0= -.22433015E+04  d E =-.224330E+04  mag=     0.9995
   6 F= -.22433128E+04 E0= -.22433128E+04  d E =-.224331E+04  mag=     0.9996
   7 F= -.22433181E+04 E0= -.22433181E+04  d E =-.224332E+04  mag=     0.9996
   8 F= -.22433222E+04 E0= -.22433222E+04  d E =-.224332E+04  mag=     0.9997
   9 F= -.22433248E+04 E0= -.22433248E+04  d E =-.224332E+04  mag=     0.9998
  10 F= -.22433263E+04 E0= -.22433263E+04  d E =-.224333E+04  mag=     0.9998
   1 F= -.22433277E+04 E0= -.22433277E+04  d E =-.117957E-04  mag=     0.9998
   1 F= -.22433265E+04 E0= -.22433265E+04  d E =-.111099E-04  mag=     0.9998

       N       E                     dE             d eps       ncg     rms          rms(c)
...
DAV:   4    -0.224332749978E+04    0.52377E-02   -0.47581E-01  2032   0.139E+00    0.905E-01
DAV:   5    -0.224332716895E+04    0.33083E-03   -0.99174E-02  2152   0.617E-01    0.545E-01
DAV:   6    -0.224332742546E+04   -0.25651E-03   -0.30284E-02  2016   0.283E-01    0.294E-01
DAV:   7    -0.224332661089E+04    0.81457E-03   -0.50144E-03  2128   0.158E-01    0.197E-01
DAV:   8    -0.224332661485E+04   -0.39563E-05   -0.52308E-03  1952   0.126E-01    0.125E-01
DAV:   9    -0.224332650049E+04    0.11436E-03   -0.90260E-04  1472   0.620E-02
   1 F= -.22433265E+04 E0= -.22433265E+04  d E =-.111099E-04  mag=     0.9998

  free  energy   TOTEN  =     -2243.32650049 eV
  energy  without entropy=    -2243.32648938  energy(sigma->0) =    -2243.32649493
```

It started from PET-MAD's structure, with the bonds round one or two ions bent to hold the extra charge, slightly shaken. In 13 steps F fell by 0.41 eV, E0 ended at −2243.3265 eV, and the largest force ended at 0.064 eV/Å. The cell's moment is 1.00 μB. The relaxation and the second sampling of k took 229 min of wall time on 16 CPU cores.

Its atoms are O 1 to 36, Na 37 to 51, K 52 to 65, Ag 66 to 79, Hg 80 to 95 and Tl 96 to 109. These are the relaxed atoms nearest to the defect, and any others that moved far or hold much spin, with the moments that VASP found in their spheres.

| Atom | From the defect (Å) | Offset x, y, z (Å) | Moved (Å) | Moment (μB) |
|---|---|---|---|---|
| Na51 (the defect's) | 0.00 | 0.00 0.00 0.00 |  | 0.00 |
| O7 | 2.32 | −2.03 1.09 0.26 | 0.19 | 0.02 |
| O31 | 2.46 | −0.61 −0.80 2.25 | 0.38 | 0.00 |
| O14 | 2.55 | −0.01 0.77 −2.43 | 0.54 | 0.01 |
| Hg87 | 2.85 | −2.57 −0.55 −1.11 | 0.42 | 0.01 |
| Na42 | 2.90 | −1.09 2.33 −1.34 | 0.27 | 0.00 |
| Ag68 | 2.93 | 2.06 0.36 −2.06 | 0.53 | 0.00 |
| Tl103 | 3.04 | 1.65 −1.01 2.35 | 0.34 | 0.00 |
| K60 | 3.10 | −0.29 2.12 2.24 | 0.19 | 0.00 |
| K62 | 3.26 | −0.41 −3.19 0.55 | 0.09 | 0.00 |
| Tl99 | 3.53 | −2.82 −0.05 2.13 | 0.16 | 0.00 |
| Ag71 | 3.59 | 3.46 −0.93 −0.10 | 0.11 | 0.00 |
| Ag74 | 3.65 | 3.00 1.29 1.65 | 0.14 | 0.00 |
| Na43 | 3.74 | −0.61 −1.18 −3.50 | 0.14 | 0.00 |
| Ag69 | 4.57 | 0.64 2.14 −3.98 | 0.31 | 0.01 |

VASP's levels round the last filled one were these, in eV.

```
 spin component 1
 k-point     1 :       0.1880   -0.1880   -0.2920
  band No.  band energies     occupation
    469       1.5394      1.00000
    470       1.8261      1.00000
    471       1.8914      1.00000
    472       2.0399      1.00000
    473       2.1562      1.00000
    474       2.9261      0.99990
    475       3.1805      0.00000
    476       3.2955      0.00000
    477       3.4658      0.00000
    478       3.5080      0.00000
    479       3.6206      0.00000
    480       3.6832      0.00000
 spin component 2
 k-point     1 :       0.1880   -0.1880   -0.2920
  band No.  band energies     occupation
    468       1.4938      1.00000
    469       1.5507      1.00000
    470       1.8399      1.00000
    471       1.9043      1.00000
    472       2.0532      1.00000
    473       2.1725      1.00000
    474       3.0313      0.00010
    475       3.2303      0.00000
    476       3.3294      0.00000
    477       3.4951      0.00000
    478       3.5416      0.00000
    479       3.6439      0.00000
```

The mean potential at the atoms differs from the perfect cell's so that −0.058 eV is added to each, and the perfect cell's highest filled level, 2.113 eV, is taken away. The shares are from VASP's projections on the atoms.

| Spin | Band | Level (eV) | Filling | Atoms spanned | Largest shares |
|---|---|---|---|---|---|
| up | 474 | 0.75 | 1.00 | 42.5 | Tl97 5%, Hg89 5%, Ag72 5% |
| up | 475 | 1.01 | 0.00 | 51 | Hg87 6%, O7 4%, O2 4% |
| down | 473 | 0.00 | 1.00 | 47.5 | Hg86 5%, O4 4%, Tl98 4% |
| down | 474 | 0.86 | 0.00 | 48.2 | Tl97 5%, Hg89 4%, Ag72 4% |

The orbital that holds the electron, or part of it, spans 42.5 atoms and lies near the conduction band's edge, so the electron has gone to the band. From this start the defect doesn't localise that carrier, so this isn't counted as a charge state of its own. The carrier is taken as free, which leaves out any weaker binding.

##### Its transition levels

Only charge +1 counts as a state of its own, so no level is found.

#### The Na-on-K antisite, on site K6

##### Charge +2, started with one Tl oxidised by two

VASP printed this energy after each step of the relaxation, in eV, and then these last iterations.

```
   1 F= -.22385535E+04 E0= -.22385535E+04  d E =-.619542E-09
   1 F= -.22406140E+04 E0= -.22406140E+04  d E =-.224061E+04
   2 F= -.22410442E+04 E0= -.22410442E+04  d E =-.224104E+04
   3 F= -.22411888E+04 E0= -.22411888E+04  d E =-.224119E+04
   4 F= -.22412299E+04 E0= -.22412299E+04  d E =-.224123E+04
   5 F= -.22412493E+04 E0= -.22412493E+04  d E =-.224125E+04
   6 F= -.22412591E+04 E0= -.22412591E+04  d E =-.224126E+04
   7 F= -.22412660E+04 E0= -.22412660E+04  d E =-.224127E+04
   8 F= -.22412706E+04 E0= -.22412706E+04  d E =-.224127E+04
   9 F= -.22412733E+04 E0= -.22412733E+04  d E =-.224127E+04
  10 F= -.22412745E+04 E0= -.22412745E+04  d E =-.224127E+04
  11 F= -.22412761E+04 E0= -.22412761E+04  d E =-.224128E+04
  12 F= -.22412764E+04 E0= -.22412764E+04  d E =-.224128E+04
   1 F= -.22412753E+04 E0= -.22412753E+04  d E =-.572071E-11

       N       E                     dE             d eps       ncg     rms          rms(c)
...
DAV:   3    -0.224126559760E+04    0.47498E-01   -0.41553E-01  1024   0.133E+00    0.147E+00
DAV:   4    -0.224127639125E+04   -0.10794E-01   -0.14812E-01  1136   0.737E-01    0.671E-01
DAV:   5    -0.224127586402E+04    0.52722E-03   -0.39581E-02  1128   0.370E-01    0.359E-01
DAV:   6    -0.224127555669E+04    0.30733E-03   -0.73869E-03  1080   0.172E-01    0.218E-01
DAV:   7    -0.224127540694E+04    0.14975E-03   -0.36722E-03   928   0.101E-01    0.125E-01
DAV:   8    -0.224127533724E+04    0.69704E-04   -0.73184E-04   696   0.531E-02
   1 F= -.22412753E+04 E0= -.22412753E+04  d E =-.572071E-11

  free  energy   TOTEN  =     -2241.27533724 eV
  energy  without entropy=    -2241.27533724  energy(sigma->0) =    -2241.27533724
```

It has 2 holes more than the nominal charges would give. It started from the atoms of charge 0, with that cation's neighbours drawn in. In 14 steps F fell by 2.72 eV, E0 ended at −2241.2753 eV, and the largest force ended at 0.044 eV/Å. Its electrons are even in number, and this run had no unpaired spins. The relaxation and the second sampling of k took 43 min of wall time on 16 CPU cores.

Its atoms are O 1 to 36, Na 37 to 51, K 52 to 64, Ag 65 to 78, Hg 79 to 94 and Tl 95 to 108. These are the relaxed atoms nearest to the defect, and any others that moved far.

| Atom | From the defect (Å) | Offset x, y, z (Å) | Moved (Å) |
|---|---|---|---|
| Na44 (the defect's) | 0.00 | 0.00 0.00 0.00 | 0.58 |
| O33 | 2.27 | −0.38 1.95 1.09 | 0.23 |
| O17 | 2.37 | 2.34 0.17 −0.30 | 0.10 |
| O6 | 2.44 | −0.84 0.37 −2.26 | 0.14 |
| O21 | 2.50 | 0.21 −2.34 −0.87 | 0.12 |
| Na48 | 2.70 | 1.31 −0.53 −2.30 | 0.10 |
| O1 | 2.85 | −2.61 −1.16 −0.08 | 0.48 |
| Na45 | 3.00 | 1.91 2.16 0.81 | 0.03 |
| Tl106 | 3.03 | −1.55 −1.61 −2.05 | 0.29 |
| K61 | 3.29 | −2.39 2.13 −0.79 | 0.08 |
| Na41 | 3.34 | 2.38 −2.32 −0.28 | 0.20 |
| K52 | 3.45 | −2.04 −1.28 2.47 | 0.47 |
| Hg83 | 3.70 | 2.63 −0.19 2.60 | 0.05 |
| Tl107 | 3.81 | −0.19 1.93 3.28 | 0.11 |
| Hg89 | 4.70 | 1.23 −3.85 −2.40 | 0.35 |
| O32 | 5.08 | −2.47 −3.21 −3.07 | 2.08 |
| Hg90 | 5.54 | 0.52 −2.41 −4.96 | 0.41 |
| Ag74 | 6.12 | −1.33 −5.15 −3.03 | 0.49 |
| Ag75 | 6.47 | −2.28 −3.00 −5.25 | 0.42 |
| Hg84 | 6.60 | −3.97 −0.40 5.26 | 0.32 |
| Hg93 | 8.22 | −1.09 −5.60 −5.92 | 0.45 |

VASP's levels round the last filled one were these, in eV.

```
 k-point     1 :       0.1880   -0.1880   -0.2920
  band No.  band energies     occupation
    464       1.5088      2.00000
    465       1.5562      2.00000
    466       1.7033      2.00000
    467       1.8620      2.00000
    468       2.0224      2.00000
    469       2.1281      2.00000
    470       2.7251      0.00000
    471       3.1344      0.00000
    472       3.2339      0.00000
    473       3.3279      0.00000
    474       3.4899      0.00000
    475       3.5427      0.00000
```

The mean potential at the atoms differs from the perfect cell's so that −0.008 eV is added to each, and the perfect cell's highest filled level, 2.113 eV, is taken away. The shares are from VASP's projections on the atoms.

| Band | Level (eV) | Filling | Atoms spanned | Largest shares |
|---|---|---|---|---|
| 469 | 0.01 | 1.00 | 33.1 | Tl97 7%, O16 6%, Ag65 6% |
| 470 | 0.60 | 0.00 | 32.3 | Tl106 11%, O6 7%, O32 5% |

VASP's potentials at the atoms were these, in eV.

```
       1 -76.5003       2 -75.8911       3 -75.8083       4 -75.0610       5 -75.2725
       6 -75.6776       7 -75.8177       8 -76.2412       9 -75.3782      10 -76.5930
      11 -76.0855      12 -75.7941      13 -74.8339      14 -75.6669      15 -75.3582
      16 -75.0385      17 -75.7095      18 -75.5330      19 -76.0022      20 -75.9911
      21 -76.0577      22 -75.0946      23 -75.2989      24 -74.7423      25 -75.8701
      26 -76.3135      27 -75.4767      28 -76.6440      29 -76.1053      30 -75.8082
      31 -74.9718      32 -76.5903      33 -75.3738      34 -75.1216      35 -75.7754
      36 -75.4868      37 -50.1457      38 -50.5217      39 -50.2275      40 -50.0697
      41 -50.9684      42 -50.3847      43 -50.2100      44 -51.0365      45 -50.1548
      46 -50.4451      47 -50.2733      48 -50.2614      49 -50.9247      50 -50.5332
      51 -50.9825      52 -14.9025      53 -14.2468      54 -14.1153      55 -13.9571
      56 -14.2995      57 -15.0374      58 -14.9522      59 -14.5072      60 -14.0815
      61 -14.3352      62 -14.3160      63 -13.9637      64 -14.9749      65 -81.4139
      66 -81.2733      67 -81.1903      68 -81.5160      69 -82.0030      70 -81.4304
      71 -81.3041      72 -81.4626      73 -81.3388      74 -81.2478      75 -81.4258
      76 -81.8433      77 -81.2982      78 -81.2685      79 -47.0767      80 -46.5604
      81 -46.1995      82 -46.0745      83 -46.8005      84 -46.2141      85 -46.2974
      86 -46.2050      87 -46.9501      88 -46.5884      89 -46.0528      90 -45.9586
      91 -46.7864      92 -46.6117      93 -46.2866      94 -46.3998      95 -92.1991
      96 -92.7240      97 -92.2077      98 -91.9845      99 -92.1149     100 -92.4322
     101 -92.2591     102 -92.2910     103 -92.6353     104 -92.3675     105 -92.0205
     106 -92.6943     107 -92.4424     108 -92.0562
```

The point-charge model gives +0.412 eV for the images. Beyond 6.47 Å the 47 far atoms' potentials differ from the model's by +0.040 V, with a scatter of 0.140 V. So E_corr = 0.412 − (+2)(0.040) = +0.333 eV.

E_defect − E_perfect = −2241.2753 − (−2239.5243) = −1.751 eV.

With the second sampling of k the same atoms gave this.

```
   1 F= -.22411824E+04 E0= -.22411824E+04  d E =-.215378E-19
```

There the difference is −2241.1824 − (−2239.3991) = −1.783 eV. The error bar is √(0.032² + 0.281² + 0.003²), which is rounded to 0.28 eV.

Against the pure elements, with E_F = 0, E_f = −1.751 + (0.333) + (−5.710) − (−3.278) + (+2)(1.947) = 0.04 ± 0.28 eV. It becomes 0.04 + (−1.18) − (−1.31) = 0.18 eV when fixed by the rival phases.

##### Charge 0

VASP printed this energy after each step of the relaxation, in eV, and then these last iterations.

```
   1 F= -.22371638E+04 E0= -.22371638E+04  d E =-.210825E-18
   1 F= -.22372277E+04 E0= -.22372277E+04  d E =-.223723E+04
   2 F= -.22372492E+04 E0= -.22372492E+04  d E =-.223725E+04
   3 F= -.22372594E+04 E0= -.22372594E+04  d E =-.223726E+04
   4 F= -.22372669E+04 E0= -.22372669E+04  d E =-.223727E+04
   5 F= -.22372703E+04 E0= -.22372703E+04  d E =-.223727E+04
   6 F= -.22372718E+04 E0= -.22372718E+04  d E =-.223727E+04
   1 F= -.22372720E+04 E0= -.22372720E+04  d E =-.113946E-15

       N       E                     dE             d eps       ncg     rms          rms(c)
...
DAV:   3    -0.223726175956E+04    0.59652E-01   -0.33946E-01  1040   0.135E+00    0.126E+00
DAV:   4    -0.223727418703E+04   -0.12427E-01   -0.16163E-01  1072   0.683E-01    0.681E-01
DAV:   5    -0.223727273455E+04    0.14525E-02   -0.52341E-02  1152   0.398E-01    0.327E-01
DAV:   6    -0.223727227746E+04    0.45709E-03   -0.83606E-03   992   0.172E-01    0.217E-01
DAV:   7    -0.223727209032E+04    0.18714E-03   -0.65130E-03   960   0.123E-01    0.108E-01
DAV:   8    -0.223727201317E+04    0.77142E-04   -0.11349E-03   792   0.610E-02
   1 F= -.22372720E+04 E0= -.22372720E+04  d E =-.113946E-15

  free  energy   TOTEN  =     -2237.27201317 eV
  energy  without entropy=    -2237.27201317  energy(sigma->0) =    -2237.27201317
```

At this charge every ion could keep its nominal one. It started from PET-MAD's structure, slightly shaken. In 8 steps F fell by 0.11 eV, E0 ended at −2237.2720 eV, and the largest force ended at 0.042 eV/Å. Its electrons are even in number, and this run had no unpaired spins. The relaxation and the second sampling of k took 21 min of wall time on 16 CPU cores.

Its atoms are O 1 to 36, Na 37 to 51, K 52 to 64, Ag 65 to 78, Hg 79 to 94 and Tl 95 to 108. These are the relaxed atoms nearest to the defect, and any others that moved far.

| Atom | From the defect (Å) | Offset x, y, z (Å) | Moved (Å) |
|---|---|---|---|
| Na44 (the defect's) | 0.00 | 0.00 0.00 0.00 | 0.61 |
| O33 | 2.28 | −0.21 1.99 1.10 | 0.16 |
| O6 | 2.41 | −0.67 0.49 −2.26 | 0.04 |
| O21 | 2.49 | 0.26 −2.33 −0.83 | 0.19 |
| O17 | 2.49 | 2.46 0.12 −0.33 | 0.13 |
| O1 | 2.51 | −2.39 −0.72 0.23 | 0.16 |
| Na48 | 2.72 | 1.35 −0.57 −2.29 | 0.07 |
| Na45 | 3.04 | 2.05 2.10 0.81 | 0.05 |
| Tl106 | 3.05 | −1.71 −1.58 −1.98 | 0.04 |
| K61 | 3.19 | −2.24 2.14 −0.77 | 0.10 |
| Na41 | 3.47 | 2.48 −2.40 −0.33 | 0.15 |
| K52 | 3.53 | −1.90 −1.28 2.68 | 0.34 |
| Tl107 | 3.81 | −0.06 1.91 3.29 | 0.09 |
| Hg83 | 3.81 | 2.75 −0.24 2.63 | 0.07 |

VASP's levels round the last filled one were these, in eV.

```
 k-point     1 :       0.1880   -0.1880   -0.2920
  band No.  band energies     occupation
    465       1.4979      2.00000
    466       1.5305      2.00000
    467       1.8123      2.00000
    468       1.8609      2.00000
    469       2.0422      2.00000
    470       2.1232      2.00000
    471       3.0650      0.00000
    472       3.2689      0.00000
    473       3.3138      0.00000
    474       3.5207      0.00000
    475       3.5829      0.00000
    476       3.6404      0.00000
```

The mean potential at the atoms differs from the perfect cell's so that −0.019 eV is added to each, and the perfect cell's highest filled level, 2.113 eV, is taken away. The shares are from VASP's projections on the atoms.

| Band | Level (eV) | Filling | Atoms spanned | Largest shares |
|---|---|---|---|---|
| 470 | −0.01 | 1.00 | 53.1 | O4 4%, Tl97 3%, Tl104 3% |
| 471 | 0.93 | 0.00 | 45.1 | Ag76 5%, Tl103 5%, Hg80 4% |

E_defect − E_perfect = −2237.2720 − (−2239.5243) = 2.252 eV.

With the second sampling of k the same atoms gave this.

```
   1 F= -.22371421E+04 E0= -.22371421E+04  d E =-.109549E-14
```

There the difference is −2237.1421 − (−2239.3991) = 2.257 eV. The error bar is √(0.005² + 0.001²), which is rounded to 0.01 eV.

Against the pure elements, with E_F = 0, E_f = 2.252 + (−5.710) − (−3.278) = −0.18 ± 0.01 eV. It becomes −0.18 + (−1.18) − (−1.31) = −0.05 eV when fixed by the rival phases.

##### Charge −1

VASP printed this energy after each step of the relaxation, in eV, and then these last iterations.

```
   1 F= -.22329193E+04 E0= -.22329192E+04  d E =-.171794E-03  mag=     0.9958
   1 F= -.22339087E+04 E0= -.22339086E+04  d E =-.223391E+04  mag=     0.9980
   2 F= -.22341384E+04 E0= -.22341384E+04  d E =-.223414E+04  mag=     0.9988
   3 F= -.22342189E+04 E0= -.22342188E+04  d E =-.223422E+04  mag=     0.9996
   4 F= -.22342508E+04 E0= -.22342508E+04  d E =-.223425E+04  mag=     0.9997
   5 F= -.22342708E+04 E0= -.22342707E+04  d E =-.223427E+04  mag=     0.9998
   6 F= -.22342808E+04 E0= -.22342808E+04  d E =-.223428E+04  mag=     0.9999
   7 F= -.22342885E+04 E0= -.22342885E+04  d E =-.223429E+04  mag=     0.9998
   8 F= -.22342915E+04 E0= -.22342915E+04  d E =-.223429E+04  mag=     0.9999
   9 F= -.22342952E+04 E0= -.22342952E+04  d E =-.223430E+04  mag=     1.0000
  10 F= -.22342956E+04 E0= -.22342956E+04  d E =-.223430E+04  mag=     0.9999
  11 F= -.22342974E+04 E0= -.22342974E+04  d E =-.223430E+04  mag=     0.9999
  12 F= -.22342977E+04 E0= -.22342977E+04  d E =-.223430E+04  mag=     1.0000
  13 F= -.22342990E+04 E0= -.22342990E+04  d E =-.223430E+04  mag=     1.0000
  14 F= -.22342995E+04 E0= -.22342995E+04  d E =-.223430E+04  mag=     1.0000
   1 F= -.22342991E+04 E0= -.22342991E+04  d E =-.167421E-05  mag=     1.0000

       N       E                     dE             d eps       ncg     rms          rms(c)
...
DAV:   2    -0.223431431408E+04    0.72331E-01   -0.34532E-01  1960   0.118E+00    0.129E+00
DAV:   3    -0.223429749589E+04    0.16818E-01   -0.79000E-02  2024   0.627E-01    0.665E-01
DAV:   4    -0.223430041022E+04   -0.29143E-02   -0.52919E-02  2176   0.389E-01    0.372E-01
DAV:   5    -0.223429909134E+04    0.13189E-02   -0.12390E-02  2112   0.208E-01    0.183E-01
DAV:   6    -0.223429924175E+04   -0.15041E-03   -0.51452E-03  1784   0.106E-01    0.113E-01
DAV:   7    -0.223429909773E+04    0.14402E-03   -0.49202E-04  1280   0.572E-02
   1 F= -.22342991E+04 E0= -.22342991E+04  d E =-.167421E-05  mag=     1.0000

  free  energy   TOTEN  =     -2234.29909773 eV
  energy  without entropy=    -2234.29909605  energy(sigma->0) =    -2234.29909689
```

It started from the perfect crystal's positions, with the bonds round one or two ions bent to hold the extra charge, slightly shaken. In 16 steps F fell by 1.38 eV, E0 ended at −2234.2991 eV, and the largest force ended at 0.043 eV/Å. The cell's moment is 1.00 μB. The relaxation and the second sampling of k took 55 min of wall time on 16 CPU cores.

Its atoms are O 1 to 36, Na 37 to 51, K 52 to 64, Ag 65 to 78, Hg 79 to 94 and Tl 95 to 108. These are the relaxed atoms nearest to the defect, and any others that moved far or hold much spin, with the moments that VASP found in their spheres.

| Atom | From the defect (Å) | Offset x, y, z (Å) | Moved (Å) | Moment (μB) |
|---|---|---|---|---|
| Na44 (the defect's) | 0.00 | 0.00 0.00 0.00 | 0.63 | 0.00 |
| O33 | 2.27 | −0.18 1.98 1.10 | 0.15 | 0.01 |
| O6 | 2.40 | −0.66 0.48 −2.26 | 0.05 | 0.00 |
| O21 | 2.43 | 0.24 −2.30 −0.75 | 0.28 | 0.03 |
| O1 | 2.50 | −2.39 −0.70 0.23 | 0.19 | 0.00 |
| O17 | 2.52 | 2.49 0.12 −0.32 | 0.12 | 0.00 |
| Na48 | 2.72 | 1.36 −0.57 −2.28 | 0.07 | 0.00 |
| Tl106 | 3.04 | −1.69 −1.60 −1.96 | 0.05 | 0.00 |
| Na45 | 3.06 | 2.09 2.08 0.82 | 0.06 | 0.00 |
| K61 | 3.17 | −2.21 2.13 −0.76 | 0.12 | 0.00 |
| Na41 | 3.41 | 2.46 −2.34 −0.28 | 0.25 | 0.00 |
| K52 | 3.50 | −1.86 −1.30 2.66 | 0.36 | 0.00 |
| Tl107 | 3.79 | −0.05 1.88 3.29 | 0.10 | 0.01 |
| Hg83 | 3.84 | 2.77 −0.28 2.64 | 0.08 | 0.00 |

VASP's levels round the last filled one were these, in eV.

```
 spin component 1
 k-point     1 :       0.1880   -0.1880   -0.2920
  band No.  band energies     occupation
    466       1.5148      1.00000
    467       1.8062      1.00000
    468       1.8571      1.00000
    469       2.0220      1.00000
    470       2.1013      1.00000
    471       2.8794      0.99999
    472       3.2318      0.00000
    473       3.2530      0.00000
    474       3.4896      0.00000
    475       3.5528      0.00000
    476       3.6006      0.00000
    477       3.6894      0.00000
 spin component 2
 k-point     1 :       0.1880   -0.1880   -0.2920
  band No.  band energies     occupation
    465       1.4862      1.00000
    466       1.5269      1.00000
    467       1.8195      1.00000
    468       1.8704      1.00000
    469       2.0359      1.00000
    470       2.1155      1.00000
    471       2.9982      0.00001
    472       3.2698      0.00000
    473       3.2933      0.00000
    474       3.5104      0.00000
    475       3.5790      0.00000
    476       3.6272      0.00000
```

The mean potential at the atoms differs from the perfect cell's so that −0.027 eV is added to each, and the perfect cell's highest filled level, 2.113 eV, is taken away. The shares are from VASP's projections on the atoms.

| Spin | Band | Level (eV) | Filling | Atoms spanned | Largest shares |
|---|---|---|---|---|---|
| up | 471 | 0.74 | 1.00 | 35.6 | Hg80 6%, Tl103 6%, Ag76 6% |
| up | 472 | 1.09 | 0.00 | 60.1 | Hg84 5%, Ag74 3%, Ag76 3% |
| down | 470 | −0.02 | 1.00 | 52.1 | O4 4%, O16 3%, Tl97 3% |
| down | 471 | 0.86 | 0.00 | 40.7 | Ag76 5%, Hg80 5%, Tl103 5% |

The orbital that holds the electron, or part of it, spans 35.6 atoms and lies near the conduction band's edge, so the electron has gone to the band. From this start the defect doesn't localise that carrier, so this isn't counted as a charge state of its own. The carrier is taken as free, which leaves out any weaker binding.

##### Its transition levels

Of these states, that at 0 is lowest for every Fermi level in the gap.

#### The Na-on-Tl antisite, on site Tl5

##### Charge +2, started with one Tl oxidised by two

VASP printed this energy after each step of the relaxation, in eV, and then these last iterations.

```
   1 F= -.21942399E+04 E0= -.21942399E+04  d E =-.664753E-05
   1 F= -.21946713E+04 E0= -.21946713E+04  d E =-.219467E+04
   2 F= -.21947748E+04 E0= -.21947748E+04  d E =-.219477E+04
   3 F= -.21948028E+04 E0= -.21948028E+04  d E =-.219480E+04
   4 F= -.21948146E+04 E0= -.21948146E+04  d E =-.219481E+04
   5 F= -.21948229E+04 E0= -.21948229E+04  d E =-.219482E+04
   6 F= -.21948278E+04 E0= -.21948278E+04  d E =-.219483E+04
   7 F= -.21948304E+04 E0= -.21948304E+04  d E =-.219483E+04
   8 F= -.21948331E+04 E0= -.21948331E+04  d E =-.219483E+04
   9 F= -.21948312E+04 E0= -.21948312E+04  d E =-.219483E+04
  10 F= -.21948343E+04 E0= -.21948343E+04  d E =-.219483E+04
  11 F= -.21948317E+04 E0= -.21948317E+04  d E =-.219483E+04
  12 F= -.21948359E+04 E0= -.21948359E+04  d E =-.219484E+04
   1 F= -.21948359E+04 E0= -.21948359E+04  d E =-.841573E-08
   1 F= -.21947721E+04 E0= -.21947721E+04  d E =-.119721E-06
   1 F= -.21948359E+04 E0= -.21948359E+04  d E =-.842185E-08

       N       E                     dE             d eps       ncg     rms          rms(c)
...
DAV:   6    -0.219484326926E+04    0.12586E-01   -0.40622E-01  1048   0.134E+00    0.126E+00
DAV:   7    -0.219483885676E+04    0.44125E-02   -0.97051E-02  1120   0.612E-01    0.804E-01
DAV:   8    -0.219483692486E+04    0.19319E-02   -0.43202E-02  1104   0.372E-01    0.440E-01
DAV:   9    -0.219483595672E+04    0.96814E-03   -0.13465E-02  1104   0.205E-01    0.160E-01
DAV:  10    -0.219483594571E+04    0.11009E-04   -0.38389E-03   952   0.106E-01    0.996E-02
DAV:  11    -0.219483592129E+04    0.24423E-04   -0.80625E-04   688   0.578E-02
   1 F= -.21948359E+04 E0= -.21948359E+04  d E =-.842185E-08

  free  energy   TOTEN  =     -2194.83592129 eV
  energy  without entropy=    -2194.83592128  energy(sigma->0) =    -2194.83592128
```

It started from the atoms of charge 0, with that cation's neighbours drawn in. In 16 steps F fell by 0.60 eV, E0 ended at −2194.8359 eV, and the largest force ended at 0.021 eV/Å. Its electrons are even in number, and this run had no unpaired spins. The relaxation and the second sampling of k took 90 min of wall time on 16 CPU cores.

Its atoms are O 1 to 36, Na 37 to 51, K 52 to 65, Ag 66 to 79, Hg 80 to 95 and Tl 96 to 108. These are the relaxed atoms nearest to the defect, and any others that moved far.

| Atom | From the defect (Å) | Offset x, y, z (Å) | Moved (Å) |
|---|---|---|---|
| Na44 (the defect's) | 0.00 | 0.00 0.00 0.00 | 0.30 |
| O19 | 2.24 | −1.14 0.26 1.91 | 0.49 |
| O24 | 2.25 | 0.74 2.07 −0.47 | 0.17 |
| O3 | 2.30 | 1.78 −1.07 0.99 | 0.10 |
| K64 | 2.91 | 1.39 1.17 2.27 | 0.20 |
| Na40 | 2.98 | 2.78 0.98 −0.37 | 0.09 |
| Hg83 | 3.42 | 1.62 −0.79 −2.91 | 0.10 |
| Hg82 | 3.46 | 2.42 −2.40 −0.59 | 0.08 |
| Na42 | 3.48 | −2.77 −2.05 −0.52 | 0.11 |
| K61 | 3.58 | −0.78 2.24 −2.68 | 0.12 |
| Hg88 | 3.59 | −2.95 1.05 1.75 | 0.21 |
| Ag74 | 3.69 | 1.13 −2.71 2.24 | 0.06 |
| K55 | 3.85 | −0.82 3.59 1.13 | 0.10 |
| Ag69 | 4.07 | −1.10 −1.69 −3.53 | 0.05 |

VASP's levels round the last filled one were these, in eV.

```
 k-point     1 :       0.1880   -0.1880   -0.2920
  band No.  band energies     occupation
    461       1.2943      2.00000
    462       1.3649      2.00000
    463       1.4087      2.00000
    464       1.7238      2.00000
    465       1.7506      2.00000
    466       1.9467      2.00000
    467       2.1006      0.00000
    468       3.0353      0.00000
    469       3.2376      0.00000
    470       3.2737      0.00000
    471       3.4259      0.00000
    472       3.4862      0.00000
```

The mean potential at the atoms differs from the perfect cell's so that +0.101 eV is added to each, and the perfect cell's highest filled level, 2.113 eV, is taken away. The shares are from VASP's projections on the atoms.

| Band | Level (eV) | Filling | Atoms spanned | Largest shares |
|---|---|---|---|---|
| 466 | −0.06 | 1.00 | 47.4 | Tl98 5%, Ag66 4%, O16 4% |
| 467 | 0.09 | 0.00 | 49.4 | Hg94 5%, Tl104 4%, Ag73 3% |

The orbital that holds the hole, or part of it, spans 49.4 atoms and lies near the valence band's edge, so the hole has gone to the band. From this start the defect doesn't localise that carrier, so this isn't counted as a charge state of its own. The carrier is taken as free, which leaves out any weaker binding.

##### Charge 0

VASP printed this energy after each step of the relaxation, in eV, and then these last iterations.

```
   1 F= -.21906074E+04 E0= -.21906074E+04  d E =-.124763E-24
   1 F= -.21906566E+04 E0= -.21906566E+04  d E =-.219066E+04
   2 F= -.21906702E+04 E0= -.21906702E+04  d E =-.219067E+04
   3 F= -.21906764E+04 E0= -.21906764E+04  d E =-.219068E+04
   4 F= -.21906797E+04 E0= -.21906797E+04  d E =-.219068E+04
   5 F= -.21906799E+04 E0= -.21906799E+04  d E =-.219068E+04
   6 F= -.21906823E+04 E0= -.21906823E+04  d E =-.219068E+04
   7 F= -.21906836E+04 E0= -.21906836E+04  d E =-.219068E+04
   8 F= -.21906853E+04 E0= -.21906853E+04  d E =-.219069E+04
   1 F= -.21906847E+04 E0= -.21906847E+04  d E =-.591717E-25
   1 F= -.21906862E+04 E0= -.21906862E+04  d E =-.438498E-25
   1 F= -.21904827E+04 E0= -.21904827E+04  d E =-.172582E-32
   1 F= -.21906858E+04 E0= -.21906858E+04  d E =-.232580E-26

       N       E                     dE             d eps       ncg     rms          rms(c)
...
DAV:   7    -0.219068973011E+04    0.14194E-01   -0.17009E-01  1216   0.840E-01    0.116E+00
DAV:   8    -0.219068896613E+04    0.76398E-03   -0.94399E-02  1120   0.560E-01    0.605E-01
DAV:   9    -0.219068610206E+04    0.28641E-02   -0.19637E-02  1184   0.276E-01    0.271E-01
DAV:  10    -0.219068594291E+04    0.15916E-03   -0.12300E-02   992   0.168E-01    0.168E-01
DAV:  11    -0.219068588874E+04    0.54162E-04   -0.29692E-03   984   0.910E-02    0.121E-01
DAV:  12    -0.219068580135E+04    0.87394E-04   -0.21241E-03   856   0.785E-02
   1 F= -.21906858E+04 E0= -.21906858E+04  d E =-.232580E-26

  free  energy   TOTEN  =     -2190.68580135 eV
  energy  without entropy=    -2190.68580135  energy(sigma->0) =    -2190.68580135
```

At this charge every ion could keep its nominal one. It started from PET-MAD's structure, slightly shaken. In 13 steps F fell by 0.08 eV, E0 ended at −2190.6858 eV, and the largest force ended at 0.050 eV/Å. Its electrons are even in number, and this run had no unpaired spins. The relaxation and the second sampling of k took 48 min of wall time on 16 CPU cores.

Its atoms are O 1 to 36, Na 37 to 51, K 52 to 65, Ag 66 to 79, Hg 80 to 95 and Tl 96 to 108. These are the relaxed atoms nearest to the defect, and any others that moved far.

| Atom | From the defect (Å) | Offset x, y, z (Å) | Moved (Å) |
|---|---|---|---|
| Na44 (the defect's) | 0.00 | 0.00 0.00 0.00 | 0.33 |
| O24 | 2.23 | 0.73 2.05 −0.51 | 0.14 |
| O19 | 2.25 | −1.14 0.30 1.92 | 0.40 |
| O3 | 2.29 | 1.80 −1.05 0.96 | 0.08 |
| K64 | 2.92 | 1.42 1.14 2.29 | 0.12 |
| Na40 | 2.96 | 2.77 0.96 −0.41 | 0.06 |
| Hg83 | 3.46 | 1.63 −0.85 −2.93 | 0.06 |
| Hg82 | 3.52 | 2.47 −2.44 −0.57 | 0.03 |
| Na42 | 3.53 | −2.78 −2.08 −0.65 | 0.08 |
| K61 | 3.58 | −0.82 2.19 −2.71 | 0.07 |
| Hg88 | 3.58 | −2.96 1.05 1.72 | 0.17 |
| Ag74 | 3.67 | 1.15 −2.74 2.16 | 0.04 |
| K55 | 3.82 | −0.81 3.57 1.09 | 0.08 |
| Ag69 | 4.12 | −1.10 −1.70 −3.59 | 0.04 |

VASP's levels round the last filled one were these, in eV.

```
 k-point     1 :       0.1880   -0.1880   -0.2920
  band No.  band energies     occupation
    462       1.3850      2.00000
    463       1.4148      2.00000
    464       1.7385      2.00000
    465       1.7799      2.00000
    466       1.9228      2.00000
    467       2.0433      2.00000
    468       2.9944      0.00000
    469       3.1881      0.00000
    470       3.2428      0.00000
    471       3.3818      0.00000
    472       3.4673      0.00000
    473       3.5650      0.00000
```

The mean potential at the atoms differs from the perfect cell's so that +0.075 eV is added to each, and the perfect cell's highest filled level, 2.113 eV, is taken away. The shares are from VASP's projections on the atoms.

| Band | Level (eV) | Filling | Atoms spanned | Largest shares |
|---|---|---|---|---|
| 467 | 0.00 | 1.00 | 51.1 | Tl104 4%, O4 4%, Hg94 4% |
| 468 | 0.96 | 0.00 | 49.1 | Tl103 4%, Hg81 4%, Ag77 4% |

E_defect − E_perfect = −2190.6858 − (−2239.5243) = 48.838 eV.

With the second sampling of k the same atoms gave this.

```
   1 F= -.21905571E+04 E0= -.21905571E+04  d E =-.463339E-22
```

There the difference is −2190.5571 − (−2239.3991) = 48.842 eV. The error bar is √(0.004² + 0.001²), which is rounded to 0.01 eV.

Against the pure elements, with E_F = 0, E_f = 48.838 − (−3.278) + (−52.815) = −0.70 ± 0.01 eV. It becomes −0.70 − (−1.31) + (−0.25) = 0.36 eV when fixed by the rival phases.

##### Its transition levels

Only charge 0 counts as a state of its own, so no level is found.

#### The Na-on-Ag antisite, on site Ag7

##### Charge +2, started with one Tl oxidised by two

VASP printed this energy after each step of the relaxation, in eV, and then these last iterations.

```
   1 F= -.22221862E+04 E0= -.22221862E+04  d E =-.319378E-11
   1 F= -.22254809E+04 E0= -.22254809E+04  d E =-.222548E+04
   2 F= -.22263121E+04 E0= -.22263121E+04  d E =-.222631E+04
   3 F= -.22266878E+04 E0= -.22266878E+04  d E =-.222669E+04
   4 F= -.22268202E+04 E0= -.22268202E+04  d E =-.222682E+04
   5 F= -.22268554E+04 E0= -.22268554E+04  d E =-.222686E+04
   6 F= -.22268880E+04 E0= -.22268880E+04  d E =-.222689E+04
   7 F= -.22269055E+04 E0= -.22269055E+04  d E =-.222691E+04
   8 F= -.22269171E+04 E0= -.22269171E+04  d E =-.222692E+04
   9 F= -.22269277E+04 E0= -.22269277E+04  d E =-.222693E+04
  10 F= -.22269365E+04 E0= -.22269365E+04  d E =-.222694E+04
  11 F= -.22269387E+04 E0= -.22269387E+04  d E =-.222694E+04
  12 F= -.22269509E+04 E0= -.22269509E+04  d E =-.222695E+04
  13 F= -.22269588E+04 E0= -.22269588E+04  d E =-.222696E+04
  14 F= -.22269651E+04 E0= -.22269651E+04  d E =-.222697E+04
  15 F= -.22269648E+04 E0= -.22269648E+04  d E =-.222696E+04
  16 F= -.22269705E+04 E0= -.22269705E+04  d E =-.222697E+04
  17 F= -.22269668E+04 E0= -.22269668E+04  d E =-.222697E+04
  18 F= -.22269743E+04 E0= -.22269743E+04  d E =-.222697E+04
  19 F= -.22269612E+04 E0= -.22269612E+04  d E =-.222696E+04
  20 F= -.22269761E+04 E0= -.22269761E+04  d E =-.222698E+04
  21 F= -.22269745E+04 E0= -.22269745E+04  d E =-.222697E+04
   1 F= -.22269759E+04 E0= -.22269759E+04  d E =-.319424E-28
   1 F= -.22266363E+04 E0= -.22266363E+04  d E =-.244731E-17
   1 F= -.22269761E+04 E0= -.22269761E+04  d E =-.981325E-28

       N       E                     dE             d eps       ncg     rms          rms(c)
...
DAV:   7    -0.222698259333E+04    0.13205E-01   -0.32532E-01  1176   0.101E+00    0.136E+00
DAV:   8    -0.222697884851E+04    0.37448E-02   -0.11854E-01  1096   0.597E-01    0.667E-01
DAV:   9    -0.222697650856E+04    0.23399E-02   -0.32808E-02  1168   0.334E-01    0.277E-01
DAV:  10    -0.222697635704E+04    0.15152E-03   -0.10253E-02  1008   0.164E-01    0.189E-01
DAV:  11    -0.222697617522E+04    0.18183E-03   -0.41274E-03   896   0.103E-01    0.104E-01
DAV:  12    -0.222697612254E+04    0.52679E-04   -0.11302E-03   808   0.642E-02
   1 F= -.22269761E+04 E0= -.22269761E+04  d E =-.981325E-28

  free  energy   TOTEN  =     -2226.97612254 eV
  energy  without entropy=    -2226.97612254  energy(sigma->0) =    -2226.97612254
```

It has 2 holes more than the nominal charges would give. It started from the atoms of charge 0, with that cation's neighbours drawn in. In 25 steps F fell by 4.79 eV, E0 ended at −2226.9761 eV, and the largest force ended at 0.055 eV/Å. Its electrons are even in number, and this run had no unpaired spins. The relaxation and the second sampling of k took 129 min of wall time on 16 CPU cores.

Its atoms are O 1 to 36, Na 37 to 51, K 52 to 65, Ag 66 to 78, Hg 79 to 94 and Tl 95 to 108. These are the relaxed atoms nearest to the defect, and any others that moved far.

| Atom | From the defect (Å) | Offset x, y, z (Å) | Moved (Å) |
|---|---|---|---|
| Na44 (the defect's) | 0.00 | 0.00 0.00 0.00 | 0.37 |
| O34 | 2.16 | 1.57 −1.31 0.71 | 1.04 |
| O10 | 2.19 | −0.79 0.64 −1.94 | 0.23 |
| Hg85 | 2.98 | −2.68 −0.34 1.25 | 1.41 |
| Tl96 | 3.00 | −0.01 −2.11 2.13 | 0.39 |
| Hg83 | 3.03 | −1.25 2.49 −1.20 | 0.18 |
| Ag66 | 3.05 | −2.51 −0.77 −1.56 | 0.31 |
| Ag70 | 3.12 | −0.86 0.55 2.95 | 0.36 |
| Hg92 | 3.13 | 0.97 2.41 1.76 | 0.19 |
| K59 | 3.23 | 2.76 1.42 −0.89 | 0.12 |
| Na47 | 3.53 | 1.34 −3.23 −0.45 | 0.24 |
| K60 | 3.55 | 1.36 −0.89 −3.16 | 0.32 |
| Na51 | 3.80 | 2.81 −0.50 2.51 | 0.37 |
| Tl104 | 4.21 | 3.88 −1.62 −0.13 | 0.32 |
| Ag68 | 5.27 | −3.62 1.15 3.66 | 0.45 |
| Ag67 | 5.93 | −4.41 −1.45 −3.68 | 0.35 |

VASP's levels round the last filled one were these, in eV.

```
 k-point     1 :       0.1880   -0.1880   -0.2920
  band No.  band energies     occupation
    462       1.4035      2.00000
    463       1.4621      2.00000
    464       1.5498      2.00000
    465       1.7603      2.00000
    466       1.8527      2.00000
    467       1.9083      2.00000
    468       2.4862      0.00000
    469       3.1651      0.00000
    470       3.2765      0.00000
    471       3.3561      0.00000
    472       3.4403      0.00000
    473       3.5323      0.00000
```

The mean potential at the atoms differs from the perfect cell's so that +0.059 eV is added to each, and the perfect cell's highest filled level, 2.113 eV, is taken away. The shares are from VASP's projections on the atoms.

| Band | Level (eV) | Filling | Atoms spanned | Largest shares |
|---|---|---|---|---|
| 467 | −0.15 | 1.00 | 46.9 | O24 5%, O22 5%, Tl108 4% |
| 468 | 0.43 | 0.00 | 20.1 | Tl96 12%, O18 9%, O34 8% |

VASP's potentials at the atoms were these, in eV.

```
       1 -76.0288       2 -75.9688       3 -75.9191       4 -75.5299       5 -75.3672
       6 -74.9209       7 -75.8952       8 -76.3214       9 -75.6383      10 -76.5991
      11 -76.2377      12 -75.9048      13 -75.0935      14 -75.6672      15 -75.4993
      16 -75.3054      17 -75.7782      18 -75.7734      19 -76.0868      20 -76.2713
      21 -75.9388      22 -75.0917      23 -75.4132      24 -74.8617      25 -75.9732
      26 -76.2745      27 -75.5494      28 -76.5555      29 -76.1154      30 -75.9152
      31 -74.9826      32 -75.7080      33 -75.4683      34 -75.8764      35 -75.7396
      36 -75.5041      37 -50.2163      38 -50.5008      39 -50.3204      40 -50.1430
      41 -50.8760      42 -50.6080      43 -50.3351      44 -51.4509      45 -50.2480
      46 -50.5003      47 -50.2848      48 -50.3241      49 -50.9142      50 -50.6053
      51 -50.2914      52 -14.9310      53 -14.4184      54 -14.0890      55 -14.2097
      56 -14.4400      57 -13.9088      58 -15.0633      59 -15.6531      60 -14.8644
      61 -14.2043      62 -14.2158      63 -14.4129      64 -13.9607      65 -15.1938
      66 -81.6825      67 -81.4875      68 -81.2118      69 -81.4555      70 -82.1196
      71 -81.4113      72 -81.5490      73 -81.4117      74 -81.2042      75 -81.5973
      76 -81.9599      77 -81.4551      78 -81.3087      79 -47.0277      80 -46.6502
      81 -46.2170      82 -46.0248      83 -47.0682      84 -46.3236      85 -46.5502
      86 -46.3297      87 -47.0222      88 -46.5873      89 -46.1685      90 -46.1003
      91 -46.8081      92 -46.3575      93 -46.4201      94 -46.4779      95 -92.4158
      96 -92.9529      97 -92.6060      98 -92.1245      99 -92.1958     100 -92.5647
     101 -92.1708     102 -92.3415     103 -92.7008     104 -92.5204     105 -92.2265
     106 -92.1992     107 -92.5264     108 -92.0879
```

The point-charge model gives +0.412 eV for the images. Beyond 6.47 Å the 49 far atoms' potentials differ from the model's by +0.093 V, with a scatter of 0.068 V. So E_corr = 0.412 − (+2)(0.093) = +0.226 eV.

E_defect − E_perfect = −2226.9761 − (−2239.5243) = 12.548 eV.

With the second sampling of k the same atoms gave this.

```
   1 F= -.22268601E+04 E0= -.22268601E+04  d E =-.699566E-28
```

There the difference is −2226.8600 − (−2239.3991) = 12.539 eV. The error bar is √(0.009² + 0.136² + 0.001²), which is rounded to 0.14 eV.

Against the pure elements, with E_F = 0, E_f = 12.548 + (0.226) − (−3.278) + (−21.035) + (+2)(1.947) = −1.09 ± 0.14 eV. It becomes −1.09 − (−1.31) + (0.14) = 0.36 eV when fixed by the rival phases.

##### Charge 0

VASP printed this energy after each step of the relaxation, in eV, and then these last iterations.

```
   1 F= -.22232247E+04 E0= -.22232247E+04  d E =-.678476E-11
   1 F= -.22232663E+04 E0= -.22232663E+04  d E =-.222327E+04
   2 F= -.22232771E+04 E0= -.22232771E+04  d E =-.222328E+04
   3 F= -.22232825E+04 E0= -.22232825E+04  d E =-.222328E+04
   4 F= -.22232852E+04 E0= -.22232852E+04  d E =-.222329E+04
   5 F= -.22232771E+04 E0= -.22232771E+04  d E =-.222328E+04
   6 F= -.22232861E+04 E0= -.22232861E+04  d E =-.222329E+04
   7 F= -.22232852E+04 E0= -.22232852E+04  d E =-.222329E+04
   1 F= -.22232873E+04 E0= -.22232873E+04  d E =-.117999E-11
   1 F= -.22231457E+04 E0= -.22231457E+04  d E =-.249359E-32
   1 F= -.22232872E+04 E0= -.22232872E+04  d E =-.188092E-11

       N       E                     dE             d eps       ncg     rms          rms(c)
...
DAV:   9    -0.222329401485E+04   -0.16106E-03   -0.77704E-02  1248   0.501E-01    0.722E-01
DAV:  10    -0.222328749465E+04    0.65202E-02   -0.54588E-02  1200   0.360E-01    0.299E-01
DAV:  11    -0.222328780680E+04   -0.31215E-03   -0.18025E-02   976   0.197E-01    0.214E-01
DAV:  12    -0.222328763609E+04    0.17071E-03   -0.52299E-03  1016   0.109E-01    0.163E-01
DAV:  13    -0.222328721397E+04    0.42212E-03   -0.34279E-03   888   0.919E-02    0.595E-02
DAV:  14    -0.222328724621E+04   -0.32232E-04   -0.90199E-04   760   0.483E-02
   1 F= -.22232872E+04 E0= -.22232872E+04  d E =-.188092E-11

  free  energy   TOTEN  =     -2223.28724621 eV
  energy  without entropy=    -2223.28724621  energy(sigma->0) =    -2223.28724621
```

At this charge every ion could keep its nominal one. It started from PET-MAD's structure, slightly shaken. In 11 steps F fell by 0.06 eV, E0 ended at −2223.2872 eV, and the largest force ended at 0.033 eV/Å. Its electrons are even in number, and this run had no unpaired spins. The relaxation and the second sampling of k took 36 min of wall time on 16 CPU cores.

Its atoms are O 1 to 36, Na 37 to 51, K 52 to 65, Ag 66 to 78, Hg 79 to 94 and Tl 95 to 108. These are the relaxed atoms nearest to the defect, and any others that moved far.

| Atom | From the defect (Å) | Offset x, y, z (Å) | Moved (Å) |
|---|---|---|---|
| Na44 (the defect's) | 0.00 | 0.00 0.00 0.00 | 0.33 |
| O34 | 2.16 | 2.00 −0.81 −0.12 | 0.04 |
| O10 | 2.21 | −0.86 0.75 −1.89 | 0.17 |
| Tl96 | 2.94 | −0.44 −1.96 2.14 | 0.04 |
| Ag66 | 3.07 | −2.56 −0.67 −1.54 | 0.27 |
| Hg92 | 3.09 | 0.70 2.45 1.74 | 0.06 |
| Hg83 | 3.13 | −1.32 2.61 −1.14 | 0.09 |
| Ag70 | 3.17 | −1.23 0.52 2.87 | 0.10 |
| K59 | 3.26 | 2.71 1.58 −0.89 | 0.12 |
| Na47 | 3.27 | 1.33 −2.96 −0.36 | 0.05 |
| K60 | 3.31 | 1.32 −0.76 −2.94 | 0.07 |
| Na51 | 3.41 | 2.59 −0.43 2.17 | 0.05 |
| Hg85 | 3.42 | −3.16 0.91 0.91 | 0.15 |
| Tl98 | 4.17 | −1.27 −2.83 −2.80 | 0.04 |

VASP's levels round the last filled one were these, in eV.

```
 k-point     1 :       0.1880   -0.1880   -0.2920
  band No.  band energies     occupation
    463       1.4180      2.00000
    464       1.4463      2.00000
    465       1.7294      2.00000
    466       1.7916      2.00000
    467       1.9637      2.00000
    468       2.0536      2.00000
    469       3.0480      0.00000
    470       3.2220      0.00000
    471       3.3175      0.00000
    472       3.4374      0.00000
    473       3.5674      0.00000
    474       3.6232      0.00000
```

The mean potential at the atoms differs from the perfect cell's so that +0.041 eV is added to each, and the perfect cell's highest filled level, 2.113 eV, is taken away. The shares are from VASP's projections on the atoms.

| Band | Level (eV) | Filling | Atoms spanned | Largest shares |
|---|---|---|---|---|
| 468 | −0.02 | 1.00 | 50.5 | Tl104 4%, Hg93 4%, O4 4% |
| 469 | 0.98 | 0.00 | 46.3 | Tl103 5%, Ag76 5%, Hg80 4% |

E_defect − E_perfect = −2223.2872 − (−2239.5243) = 16.237 eV.

With the second sampling of k the same atoms gave this.

```
   1 F= -.22231747E+04 E0= -.22231747E+04  d E =-.280002E-21
```

There the difference is −2223.1747 − (−2239.3991) = 16.224 eV. The error bar is √(0.013² + 0.001²), which is rounded to 0.01 eV.

Against the pure elements, with E_F = 0, E_f = 16.237 − (−3.278) + (−21.035) = −1.52 ± 0.01 eV. It becomes −1.52 − (−1.31) + (0.14) = −0.07 eV when fixed by the rival phases.

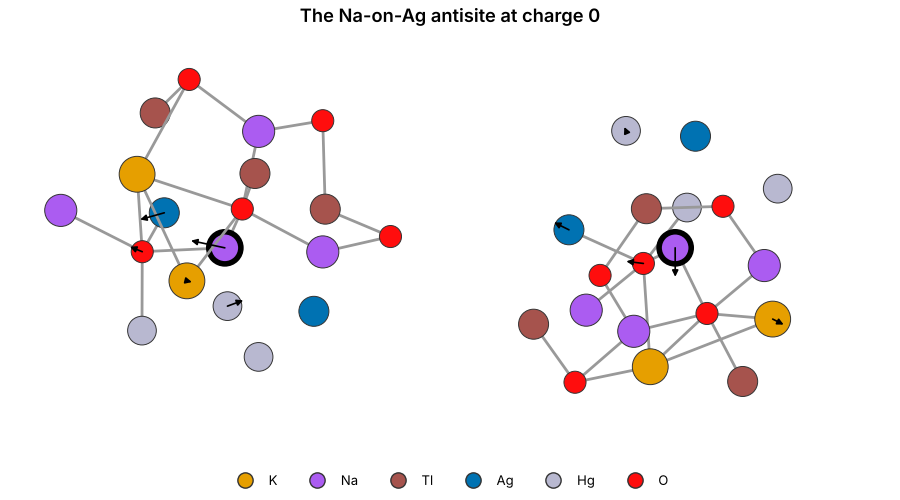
The relaxed atoms within 4.5 Å of the Na-on-Ag antisite at charge 0, in two views. The defect's own atom has a thick black ring. An arrow starts at an atom's new place and shows the move that brought it there, 3 times enlarged, where that is over 0.1 Å.

##### Its transition levels

Of these states, that at 0 is lowest for every Fermi level in the gap.

#### The Na-on-Hg antisite, on site Hg3

##### Charge +2, started with one Tl oxidised by two

VASP printed this energy after each step of the relaxation, in eV, and then these last iterations.

```
   1 F= -.21969020E+04 E0= -.21968986E+04  d E =-.689172E-02  mag=     1.0195
   1 F= -.21983109E+04 E0= -.21983093E+04  d E =-.219831E+04  mag=     1.0001
   2 F= -.21986781E+04 E0= -.21986778E+04  d E =-.219868E+04  mag=     1.0000
   3 F= -.21988520E+04 E0= -.21988520E+04  d E =-.219885E+04  mag=     1.0000
   4 F= -.21988926E+04 E0= -.21988926E+04  d E =-.219889E+04  mag=     1.0000
   5 F= -.21989292E+04 E0= -.21989292E+04  d E =-.219893E+04  mag=     1.0000
   6 F= -.21989450E+04 E0= -.21989450E+04  d E =-.219895E+04  mag=     1.0000
   7 F= -.21989535E+04 E0= -.21989535E+04  d E =-.219895E+04  mag=     1.0000
   8 F= -.21989591E+04 E0= -.21989591E+04  d E =-.219896E+04  mag=     1.0000
   9 F= -.21989627E+04 E0= -.21989627E+04  d E =-.219896E+04  mag=     1.0000
  10 F= -.21989648E+04 E0= -.21989648E+04  d E =-.219896E+04  mag=     1.0000
  11 F= -.21989508E+04 E0= -.21989508E+04  d E =-.219895E+04  mag=     1.0000
  12 F= -.21989668E+04 E0= -.21989668E+04  d E =-.219897E+04  mag=     1.0000
  13 F= -.21989685E+04 E0= -.21989685E+04  d E =-.219897E+04  mag=     1.0000
   1 F= -.21989698E+04 E0= -.21989698E+04  d E =-.115206E-09  mag=     1.0000
   1 F= -.21988222E+04 E0= -.21988222E+04  d E =-.137161E-09  mag=     1.0002
   1 F= -.21989702E+04 E0= -.21989702E+04  d E =-.997486E-10  mag=     0.9997

       N       E                     dE             d eps       ncg     rms          rms(c)
...
DAV:  10    -0.219897575915E+04    0.41755E-02   -0.57664E-02  2280   0.415E-01    0.492E-01
DAV:  11    -0.219897301874E+04    0.27404E-02   -0.13081E-02  2312   0.237E-01    0.335E-01
DAV:  12    -0.219897122191E+04    0.17968E-02   -0.84555E-03  2264   0.153E-01    0.200E-01
DAV:  13    -0.219897052507E+04    0.69684E-03   -0.29743E-03  1816   0.970E-02    0.114E-01
DAV:  14    -0.219897026408E+04    0.26099E-03   -0.11218E-03  1560   0.770E-02    0.768E-02
DAV:  15    -0.219897018306E+04    0.81017E-04   -0.43685E-04  1232   0.534E-02
   1 F= -.21989702E+04 E0= -.21989702E+04  d E =-.997486E-10  mag=     0.9997

  free  energy   TOTEN  =     -2198.97018306 eV
  energy  without entropy=    -2198.97018306  energy(sigma->0) =    -2198.97018306
```

It has 2 holes more than the nominal charges would give. It started from the atoms of charge 0, with that cation's neighbours drawn in. In 17 steps F fell by 2.07 eV, E0 ended at −2198.9702 eV, and the largest force ended at 0.043 eV/Å. The cell's moment is 1.00 μB. The relaxation and the second sampling of k took 65 min of wall time on 16 CPU cores.

Its atoms are O 1 to 36, Na 37 to 51, K 52 to 65, Ag 66 to 79, Hg 80 to 94 and Tl 95 to 108. These are the relaxed atoms nearest to the defect, and any others that moved far or hold much spin, with the moments that VASP found in their spheres.

| Atom | From the defect (Å) | Offset x, y, z (Å) | Moved (Å) | Moment (μB) |
|---|---|---|---|---|
| Na44 (the defect's) | 0.00 | 0.00 0.00 0.00 | 0.82 | 0.01 |
| O12 | 2.25 | 1.48 1.68 −0.21 | 0.38 | 0.01 |
| O3 | 2.25 | −1.40 1.11 1.37 | 0.12 | 0.01 |
| O25 | 2.31 | 1.69 −0.95 1.26 | 0.13 | 0.03 |
| Na49 | 2.56 | 0.75 1.29 2.08 | 0.18 | 0.00 |
| Ag70 | 2.89 | −0.54 −2.21 −1.79 | 0.06 | 0.06 |
| Hg82 | 2.96 | −1.17 1.09 −2.49 | 0.39 | 0.01 |
| Na50 | 3.09 | 3.08 0.15 −0.15 | 0.16 | 0.00 |
| Na40 | 3.18 | −0.32 3.16 0.14 | 0.13 | 0.00 |
| Hg94 | 3.19 | 1.75 −2.66 0.08 | 0.11 | 0.01 |
| Ag68 | 3.21 | −2.86 −1.37 −0.54 | 0.74 | 0.02 |
| Ag74 | 3.22 | −2.05 −0.65 2.39 | 0.30 | 0.01 |
| Ag71 | 3.34 | −1.29 −2.94 0.92 | 0.27 | 0.03 |
| Hg92 | 3.36 | 1.56 −0.43 −2.94 | 0.17 | 0.01 |
| Tl99 | 3.74 | −3.14 1.99 0.32 | 0.35 | 0.00 |
| O14 | 4.22 | −4.14 0.43 −0.72 | 2.09 | 0.00 |
| Hg85 | 4.82 | −2.68 −1.89 −3.53 | 0.36 | 0.01 |
| Ag69 | 5.00 | −4.03 0.66 −2.88 | 0.38 | 0.00 |
| O19 | 5.38 | −4.26 2.32 2.32 | 0.57 | 0.00 |

VASP's levels round the last filled one were these, in eV.

```
 spin component 1
 k-point     1 :       0.1880   -0.1880   -0.2920
  band No.  band energies     occupation
    462       1.4476      1.00000
    463       1.5211      1.00000
    464       1.6708      1.00000
    465       1.8868      1.00000
    466       2.0597      1.00000
    467       2.3502      1.00000
    468       2.7408      0.00000
    469       3.1362      0.00000
    470       3.2237      0.00000
    471       3.3526      0.00000
    472       3.4782      0.00000
    473       3.5259      0.00000
 spin component 2
 k-point     1 :       0.1880   -0.1880   -0.2920
  band No.  band energies     occupation
    461       1.3687      1.00000
    462       1.4649      1.00000
    463       1.5616      1.00000
    464       1.6865      1.00000
    465       1.9451      1.00000
    466       2.0773      1.00000
    467       2.5225      0.00000
    468       2.7591      0.00000
    469       3.1510      0.00000
    470       3.2382      0.00000
    471       3.3771      0.00000
    472       3.4977      0.00000
```

The mean potential at the atoms differs from the perfect cell's so that +0.036 eV is added to each, and the perfect cell's highest filled level, 2.113 eV, is taken away. The shares are from VASP's projections on the atoms.

| Spin | Band | Level (eV) | Filling | Atoms spanned | Largest shares |
|---|---|---|---|---|---|
| up | 467 | 0.27 | 1.00 | 31.6 | Ag70 9%, Tl101 7%, O6 6% |
| up | 468 | 0.66 | 0.00 | 36.4 | Tl99 9%, Ag69 6%, O24 5% |
| down | 466 | 0.00 | 1.00 | 30.2 | Tl104 8%, O34 7%, Ag73 6% |
| down | 467 | 0.45 | 0.00 | 28.6 | Ag70 10%, Tl101 8%, O6 7% |
| down | 468 | 0.68 | 0.00 | 36.3 | Tl99 9%, Ag69 6%, O24 5% |

VASP's potentials at the atoms were these, in eV.

```
       1 -76.0247       2 -76.0386       3 -75.6790       4 -75.2589       5 -75.3559
       6 -74.9268       7 -75.9262       8 -76.3216       9 -75.5108      10 -76.7338
      11 -76.2282      12 -75.5915      13 -74.9744      14 -76.6025      15 -75.4423
      16 -75.1862      17 -75.8489      18 -75.5640      19 -76.5143      20 -75.9301
      21 -75.8530      22 -75.0504      23 -75.3597      24 -75.6029      25 -75.8340
      26 -76.2312      27 -75.4482      28 -76.6559      29 -76.1202      30 -75.8607
      31 -74.8588      32 -75.7734      33 -75.4519      34 -75.0519      35 -75.7048
      36 -75.5387      37 -50.1842      38 -50.5248      39 -50.2655      40 -50.3049
      41 -51.0154      42 -50.5825      43 -51.0508      44 -50.7569      45 -50.2454
      46 -50.5298      47 -50.2594      48 -50.1177      49 -51.2117      50 -50.4917
      51 -50.2099      52 -14.9781      53 -14.5613      54 -14.1496      55 -14.3838
      56 -14.4006      57 -14.0299      58 -15.0661      59 -15.1111      60 -14.2842
      61 -14.0873      62 -14.0650      63 -14.3249      64 -14.2396      65 -15.0500
      66 -81.5108      67 -81.3741      68 -81.1935      69 -81.5178      70 -81.7884
      71 -81.3939      72 -81.3131      73 -81.4373      74 -81.2863      75 -81.2259
      76 -81.5768      77 -82.0288      78 -81.4219      79 -81.3443      80 -46.9302
      81 -46.6038      82 -46.0469      83 -46.9137      84 -46.6996      85 -46.2842
      86 -46.4458      87 -47.1428      88 -46.5217      89 -46.2076      90 -46.0875
      91 -46.8896      92 -46.3041      93 -46.3458      94 -46.3493      95 -92.3068
      96 -92.6192      97 -92.4122      98 -92.0911      99 -92.6236     100 -92.5388
     101 -92.1277     102 -92.2548     103 -92.7448     104 -92.2207     105 -92.0366
     106 -92.1571     107 -92.5226     108 -92.2438
```

The point-charge model gives +0.412 eV for the images. Beyond 6.47 Å the 48 far atoms' potentials differ from the model's by +0.111 V, with a scatter of 0.136 V. So E_corr = 0.412 − (+2)(0.111) = +0.189 eV.

E_defect − E_perfect = −2198.9702 − (−2239.5243) = 40.554 eV.

With the second sampling of k the same atoms gave this.

```
   1 F= -.21988905E+04 E0= -.21988905E+04  d E =-.294709E-13  mag=     1.0000
```

There the difference is −2198.8905 − (−2239.3991) = 40.509 eV. The error bar is √(0.046² + 0.272² + 0.001²), which is rounded to 0.28 eV.

Against the pure elements, with E_F = 0, E_f = 40.554 + (0.189) − (−3.278) + (−49.056) + (+2)(1.947) = −1.14 ± 0.28 eV. It becomes −1.14 − (−1.31) + (0.14) = 0.31 eV when fixed by the rival phases.

##### Charge +2, another start, from the atoms of charge +1

VASP printed this energy after each step of the relaxation, in eV, and then these last iterations.

```
   1 F= -.21993718E+04 E0= -.21993717E+04  d E =-.102051E-04  mag=     0.9999
   1 F= -.21994087E+04 E0= -.21994087E+04  d E =-.219941E+04  mag=     1.0000
   2 F= -.21994211E+04 E0= -.21994211E+04  d E =-.219942E+04  mag=     1.0000
   3 F= -.21994263E+04 E0= -.21994263E+04  d E =-.219943E+04  mag=     1.0000
   4 F= -.21994292E+04 E0= -.21994292E+04  d E =-.219943E+04  mag=     1.0000
   1 F= -.21994307E+04 E0= -.21994307E+04  d E =-.189035E-06  mag=     1.0000
   1 F= -.21994054E+04 E0= -.21994054E+04  d E =-.169928E-06  mag=     1.0000
   1 F= -.21994315E+04 E0= -.21994315E+04  d E =-.201393E-06  mag=     1.0000

       N       E                     dE             d eps       ncg     rms          rms(c)
...
DAV:   7    -0.219943335530E+04    0.53308E-02   -0.22504E-02  2384   0.372E-01    0.463E-01
DAV:   8    -0.219943293233E+04    0.42297E-03   -0.31769E-02  2216   0.330E-01    0.308E-01
DAV:   9    -0.219943218624E+04    0.74609E-03   -0.62306E-03  2128   0.151E-01    0.214E-01
DAV:  10    -0.219943157994E+04    0.60630E-03   -0.47314E-03  1960   0.109E-01    0.108E-01
DAV:  11    -0.219943160401E+04   -0.24062E-04   -0.23329E-03  1696   0.776E-02    0.872E-02
DAV:  12    -0.219943149223E+04    0.11178E-03   -0.36381E-04  1152   0.531E-02
   1 F= -.21994315E+04 E0= -.21994315E+04  d E =-.201393E-06  mag=     1.0000

  free  energy   TOTEN  =     -2199.43149223 eV
  energy  without entropy=    -2199.43149203  energy(sigma->0) =    -2199.43149213
```

It started from an earlier relaxed structure of charge +1, whose atoms had ended in other places. In 8 steps F fell by 0.06 eV, E0 ended at −2199.4315 eV, and the largest force ended at 0.026 eV/Å. The cell's moment is 1.00 μB. The relaxation and the second sampling of k took 60 min of wall time on 16 CPU cores.

Its atoms are O 1 to 36, Na 37 to 51, K 52 to 65, Ag 66 to 79, Hg 80 to 94 and Tl 95 to 108. These are the relaxed atoms nearest to the defect, and any others that moved far or hold much spin, with the moments that VASP found in their spheres.

| Atom | From the defect (Å) | Offset x, y, z (Å) | Moved (Å) | Moment (μB) |
|---|---|---|---|---|
| Na44 (the defect's) | 0.00 | 0.00 0.00 0.00 | 0.65 | 0.00 |
| O3 | 2.24 | −1.31 1.17 1.39 | 0.05 | 0.01 |
| O12 | 2.26 | 1.56 1.60 −0.34 | 0.22 | 0.00 |
| O25 | 2.32 | 1.74 −0.91 1.25 | 0.18 | 0.01 |
| Na49 | 2.58 | 0.86 1.34 2.04 | 0.19 | 0.00 |
| Hg82 | 2.93 | −1.31 0.99 −2.42 | 0.36 | 0.00 |
| Ag70 | 2.94 | −0.57 −2.25 −1.80 | 0.19 | 0.00 |
| Na40 | 3.12 | −0.21 3.12 0.07 | 0.07 | 0.00 |
| Ag74 | 3.16 | −1.96 −0.55 2.43 | 0.24 | 0.01 |
| Hg94 | 3.22 | 1.83 −2.64 0.13 | 0.06 | 0.00 |
| Na50 | 3.22 | 3.21 0.14 −0.15 | 0.15 | 0.00 |
| Ag71 | 3.25 | −1.40 −2.81 0.87 | 0.04 | 0.00 |
| Hg92 | 3.30 | 1.64 −0.43 −2.83 | 0.21 | 0.00 |
| Ag68 | 3.73 | −3.17 −1.75 −0.88 | 0.07 | 0.00 |

VASP's levels round the last filled one were these, in eV.

```
 spin component 1
 k-point     1 :       0.1880   -0.1880   -0.2920
  band No.  band energies     occupation
    462       1.3861      1.00000
    463       1.4491      1.00000
    464       1.4809      1.00000
    465       1.7793      1.00000
    466       1.9185      1.00000
    467       2.0356      1.00000
    468       2.5037      0.00000
    469       3.1447      0.00000
    470       3.2913      0.00000
    471       3.3700      0.00000
    472       3.5174      0.00000
    473       3.6057      0.00000
 spin component 2
 k-point     1 :       0.1880   -0.1880   -0.2920
  band No.  band energies     occupation
    461       1.3518      1.00000
    462       1.4225      1.00000
    463       1.4726      1.00000
    464       1.5074      1.00000
    465       1.8564      1.00000
    466       1.9478      1.00000
    467       2.1679      0.00000
    468       2.5184      0.00000
    469       3.1579      0.00000
    470       3.3122      0.00000
    471       3.3846      0.00000
    472       3.5359      0.00000
```

The mean potential at the atoms differs from the perfect cell's so that +0.041 eV is added to each, and the perfect cell's highest filled level, 2.113 eV, is taken away. The shares are from VASP's projections on the atoms.

| Spin | Band | Level (eV) | Filling | Atoms spanned | Largest shares |
|---|---|---|---|---|---|
| up | 467 | −0.04 | 1.00 | 41.8 | O22 5%, Tl104 5%, O34 5% |
| up | 468 | 0.43 | 0.00 | 29.7 | Ag70 10%, Tl101 8%, O6 6% |
| down | 466 | −0.12 | 1.00 | 40.3 | O16 6%, Tl98 5%, O5 5% |
| down | 467 | 0.10 | 0.00 | 34.2 | O22 7%, Tl104 6%, O34 6% |
| down | 468 | 0.45 | 0.00 | 30.6 | Ag70 10%, Tl101 8%, O6 6% |

The orbital that holds the hole, or part of it, spans 34.2 atoms and lies near the valence band's edge, so the hole has gone to the band. Another start for this charge left no carrier in a band, and that one counts as the defect's own state. Its cell's energy is 0.46 eV higher than this, so in this functional it is only metastable.

##### Charge +1

VASP printed this energy after each step of the relaxation, in eV, and then these last iterations.

```
   1 F= -.21960622E+04 E0= -.21960622E+04  d E =-.672916E-14  mag=     0.0000
   1 F= -.21969121E+04 E0= -.21969121E+04  d E =-.219691E+04  mag=     0.0000
   2 F= -.21971093E+04 E0= -.21971093E+04  d E =-.219711E+04  mag=     0.0000
   3 F= -.21972300E+04 E0= -.21972300E+04  d E =-.219723E+04  mag=     0.0000
   4 F= -.21972704E+04 E0= -.21972704E+04  d E =-.219727E+04  mag=    -0.0000
   5 F= -.21972946E+04 E0= -.21972946E+04  d E =-.219729E+04  mag=     0.0000
   6 F= -.21973031E+04 E0= -.21973031E+04  d E =-.219730E+04  mag=     0.0000
   7 F= -.21973096E+04 E0= -.21973096E+04  d E =-.219731E+04  mag=    -0.0000
   8 F= -.21973105E+04 E0= -.21973105E+04  d E =-.219731E+04  mag=     0.0000
   9 F= -.21973127E+04 E0= -.21973127E+04  d E =-.219731E+04  mag=     0.0000
  10 F= -.21973132E+04 E0= -.21973132E+04  d E =-.219731E+04  mag=     0.0000
   1 F= -.21973134E+04 E0= -.21973134E+04  d E =-.102165E-34  mag=    -0.0000
   1 F= -.21971831E+04 E0= -.21971831E+04  d E =-.192274E-31  mag=     0.0000
   1 F= -.21973130E+04 E0= -.21973130E+04  d E =-.467636E-11  mag=     0.0000

       N       E                     dE             d eps       ncg     rms          rms(c)
...
DAV:   7    -0.219731642186E+04    0.23331E-01   -0.18824E-01  2448   0.848E-01    0.124E+00
DAV:   8    -0.219731785366E+04   -0.14318E-02   -0.93647E-02  2256   0.548E-01    0.734E-01
DAV:   9    -0.219731443604E+04    0.34176E-02   -0.22023E-02  2304   0.306E-01    0.353E-01
DAV:  10    -0.219731319489E+04    0.12411E-02   -0.14056E-02  2096   0.196E-01    0.180E-01
DAV:  11    -0.219731305407E+04    0.14082E-03   -0.45210E-03  1968   0.111E-01    0.104E-01
DAV:  12    -0.219731296606E+04    0.88011E-04   -0.10224E-03  1520   0.672E-02
   1 F= -.21973130E+04 E0= -.21973130E+04  d E =-.467636E-11  mag=     0.0000

  free  energy   TOTEN  =     -2197.31296606 eV
  energy  without entropy=    -2197.31296606  energy(sigma->0) =    -2197.31296606
```

It has 1 hole more than the nominal charges would give. It started from the perfect crystal's positions, with the bonds round one or two ions bent to hold the extra charge, slightly shaken. In 14 steps F fell by 1.25 eV, E0 ended at −2197.3130 eV, and the largest force ended at 0.042 eV/Å. The cell's moment is 0.00 μB. The relaxation and the second sampling of k took 62 min of wall time on 16 CPU cores.

Its atoms are O 1 to 36, Na 37 to 51, K 52 to 65, Ag 66 to 79, Hg 80 to 94 and Tl 95 to 108. These are the relaxed atoms nearest to the defect, and any others that moved far or hold much spin, with the moments that VASP found in their spheres.

| Atom | From the defect (Å) | Offset x, y, z (Å) | Moved (Å) | Moment (μB) |
|---|---|---|---|---|
| Na44 (the defect's) | 0.00 | 0.00 0.00 0.00 | 0.64 | 0.00 |
| O3 | 2.24 | −1.29 1.18 1.40 | 0.06 | 0.00 |
| O12 | 2.26 | 1.54 1.61 −0.34 | 0.19 | 0.00 |
| O25 | 2.33 | 1.75 −0.89 1.26 | 0.19 | 0.00 |
| Na49 | 2.59 | 0.87 1.34 2.04 | 0.17 | 0.00 |
| Ag70 | 2.93 | −0.57 −2.23 −1.81 | 0.18 | 0.00 |
| Hg82 | 2.94 | −1.29 1.04 −2.43 | 0.31 | 0.00 |
| Na40 | 3.13 | −0.21 3.13 0.09 | 0.07 | 0.00 |
| Ag74 | 3.16 | −1.93 −0.53 2.45 | 0.24 | 0.00 |
| Hg94 | 3.21 | 1.84 −2.63 0.15 | 0.06 | 0.00 |
| Na50 | 3.21 | 3.21 0.18 −0.12 | 0.14 | 0.00 |
| Ag71 | 3.24 | −1.39 −2.79 0.88 | 0.05 | 0.00 |
| Hg92 | 3.30 | 1.66 −0.42 −2.82 | 0.20 | 0.00 |
| Ag68 | 3.73 | −3.17 −1.75 −0.88 | 0.07 | 0.00 |

VASP's levels round the last filled one were these, in eV. The second spin's were the same.

```
 spin component 1
 k-point     1 :       0.1880   -0.1880   -0.2920
  band No.  band energies     occupation
    462       1.4155      1.00000
    463       1.4583      1.00000
    464       1.5008      1.00000
    465       1.8414      1.00000
    466       1.9180      1.00000
    467       2.0666      1.00000
    468       2.4926      0.00000
    469       3.1366      0.00000
    470       3.2838      0.00000
    471       3.3507      0.00000
    472       3.5013      0.00000
    473       3.6170      0.00000
```

The mean potential at the atoms differs from the perfect cell's so that +0.029 eV is added to each, and the perfect cell's highest filled level, 2.113 eV, is taken away. The shares are from VASP's projections on the atoms.

| Band | Level (eV) | Filling | Atoms spanned | Largest shares |
|---|---|---|---|---|
| 467 | −0.02 | 1.00 | 36.8 | O22 6%, O34 6%, Tl104 6% |
| 468 | 0.41 | 0.00 | 30.4 | Ag70 10%, Tl101 8%, O6 6% |

VASP's potentials at the atoms were these, in eV.

```
       1 -76.1511       2 -75.9264       3 -75.2599       4 -75.3841       5 -75.3520
       6 -75.2044       7 -75.7971       8 -76.3092       9 -75.5445      10 -76.6935
      11 -76.2376      12 -75.6894      13 -75.0171      14 -75.6650      15 -75.4567
      16 -75.2342      17 -75.7461      18 -75.6996      19 -75.9710      20 -76.0775
      21 -75.9281      22 -74.9255      23 -75.4613      24 -74.7808      25 -75.9807
      26 -76.3277      27 -75.5238      28 -76.6590      29 -76.1364      30 -75.8108
      31 -74.9662      32 -75.7725      33 -75.4707      34 -75.0643      35 -75.7569
      36 -75.4955      37 -50.2106      38 -50.5809      39 -50.3471      40 -50.1513
      41 -51.0497      42 -50.4900      43 -50.3836      44 -50.9346      45 -50.3180
      46 -50.5109      47 -50.2833      48 -50.2610      49 -51.1656      50 -50.6802
      51 -50.3256      52 -14.9655      53 -14.6457      54 -14.2231      55 -14.2523
      56 -14.5159      57 -14.0799      58 -15.1547      59 -14.9174      60 -14.4353
      61 -14.0346      62 -14.2689      63 -14.3397      64 -13.8832      65 -15.0940
      66 -81.6010      67 -81.4498      68 -81.2672      69 -81.5700      70 -82.0282
      71 -81.5984      72 -81.3258      73 -81.4612      74 -81.3080      75 -81.1556
      76 -81.6144      77 -81.9318      78 -81.4254      79 -81.3396      80 -47.0495
      81 -46.6215      82 -46.0963      83 -46.9634      84 -46.2394      85 -46.5027
      86 -46.2664      87 -46.9899      88 -46.5758      89 -46.1556      90 -46.0717
      91 -46.8730      92 -46.3643      93 -46.4143      94 -46.5308      95 -92.3719
      96 -92.7259      97 -92.4983      98 -92.1009      99 -92.0382     100 -92.5732
     101 -92.4556     102 -92.3337     103 -92.7203     104 -92.2376     105 -92.1485
     106 -92.3400     107 -92.6159     108 -92.0778
```

The point-charge model gives +0.103 eV for the images. Beyond 6.47 Å the 48 far atoms' potentials differ from the model's by +0.067 V, with a scatter of 0.070 V. So E_corr = 0.103 − (+1)(0.067) = +0.036 eV.

E_defect − E_perfect = −2197.3130 − (−2239.5243) = 42.211 eV.

With the second sampling of k the same atoms gave this.

```
   1 F= -.21971927E+04 E0= -.21971927E+04  d E =-.252028E-23  mag=    -0.0000
```

There the difference is −2197.1927 − (−2239.3991) = 42.206 eV. The error bar is √(0.005² + 0.070² + 0.001²), which is rounded to 0.07 eV.

Against the pure elements, with E_F = 0, E_f = 42.211 + (0.036) − (−3.278) + (−49.056) + (+1)(1.947) = −1.58 ± 0.07 eV. It becomes −1.58 − (−1.31) + (0.14) = −0.13 eV when fixed by the rival phases.

##### Charge +1, another start, from the atoms of charge +2

VASP printed this energy after each step of the relaxation, in eV, and then these last iterations.

```
   1 F= -.21964392E+04 E0= -.21964392E+04  d E =-.162901E-11
   1 F= -.21965006E+04 E0= -.21965006E+04  d E =-.219650E+04
   2 F= -.21965173E+04 E0= -.21965173E+04  d E =-.219652E+04
   3 F= -.21965236E+04 E0= -.21965236E+04  d E =-.219652E+04
   4 F= -.21965271E+04 E0= -.21965271E+04  d E =-.219653E+04
   5 F= -.21965289E+04 E0= -.21965289E+04  d E =-.219653E+04
   6 F= -.21965276E+04 E0= -.21965276E+04  d E =-.219653E+04
   7 F= -.21965300E+04 E0= -.21965300E+04  d E =-.219653E+04
   8 F= -.21965301E+04 E0= -.21965301E+04  d E =-.219653E+04
   1 F= -.21965311E+04 E0= -.21965311E+04  d E =-.217352E-32
   1 F= -.21962179E+04 E0= -.21962179E+04  d E =-.290019E-24
   1 F= -.21965304E+04 E0= -.21965304E+04  d E =-.110833E-30
   1 F= -.21965317E+04 E0= -.21965317E+04  d E =-.995364E-32

       N       E                     dE             d eps       ncg     rms          rms(c)
...
DAV:   2    -0.219654959720E+04    0.45779E-01   -0.22532E-01   984   0.107E+00    0.853E-01
DAV:   3    -0.219653298085E+04    0.16616E-01   -0.53398E-02  1040   0.568E-01    0.488E-01
DAV:   4    -0.219653269301E+04    0.28784E-03   -0.42469E-02  1072   0.369E-01    0.301E-01
DAV:   5    -0.219653184355E+04    0.84946E-03   -0.10641E-02  1104   0.195E-01    0.137E-01
DAV:   6    -0.219653175126E+04    0.92290E-04   -0.31947E-03   880   0.963E-02    0.873E-02
DAV:   7    -0.219653167264E+04    0.78617E-04   -0.54483E-04   648   0.488E-02
   1 F= -.21965317E+04 E0= -.21965317E+04  d E =-.995364E-32

  free  energy   TOTEN  =     -2196.53167264 eV
  energy  without entropy=    -2196.53167264  energy(sigma->0) =    -2196.53167264
```

It has 1 hole more than the nominal charges would give. It started from an earlier relaxed structure of charge +2, whose atoms had ended in other places. In 13 steps F fell by 0.09 eV, E0 ended at −2196.5317 eV, and the largest force ended at 0.027 eV/Å. Its electrons are even in number, and this run had no unpaired spins. The relaxation and the second sampling of k took 32 min of wall time on 16 CPU cores.

Its atoms are O 1 to 36, Na 37 to 51, K 52 to 65, Ag 66 to 79, Hg 80 to 94 and Tl 95 to 108. These are the relaxed atoms nearest to the defect, and any others that moved far.

| Atom | From the defect (Å) | Offset x, y, z (Å) | Moved (Å) |
|---|---|---|---|
| Na44 (the defect's) | 0.00 | 0.00 0.00 0.00 | 0.84 |
| O12 | 2.25 | 1.47 1.69 −0.21 | 0.41 |
| O3 | 2.26 | −1.41 1.14 1.36 | 0.11 |
| O25 | 2.32 | 1.71 −0.95 1.26 | 0.10 |
| Na49 | 2.54 | 0.75 1.29 2.06 | 0.19 |
| Ag70 | 2.87 | −0.49 −2.16 −1.82 | 0.13 |
| Hg82 | 2.97 | −1.12 1.12 −2.51 | 0.43 |
| Ag68 | 3.06 | −2.74 −1.21 −0.62 | 0.92 |
| Na50 | 3.07 | 3.07 0.14 −0.17 | 0.16 |
| Hg94 | 3.17 | 1.73 −2.66 0.06 | 0.11 |
| Na40 | 3.17 | −0.33 3.15 0.14 | 0.13 |
| Ag74 | 3.20 | −2.06 −0.65 2.37 | 0.30 |
| Ag71 | 3.27 | −1.28 −2.89 0.84 | 0.29 |
| Hg92 | 3.39 | 1.54 −0.41 −2.99 | 0.16 |
| Tl99 | 3.77 | −3.16 2.03 0.32 | 0.35 |
| O14 | 4.26 | −4.17 0.49 −0.72 | 2.15 |
| Hg85 | 4.85 | −2.70 −1.97 −3.51 | 0.43 |
| Ag69 | 4.94 | −3.95 0.62 −2.90 | 0.44 |
| O19 | 5.41 | −4.28 2.36 2.32 | 0.51 |

VASP's levels round the last filled one were these, in eV.

```
 k-point     1 :       0.1880   -0.1880   -0.2920
  band No.  band energies     occupation
    462       1.4608      2.00000
    463       1.5620      2.00000
    464       1.6783      2.00000
    465       1.9087      2.00000
    466       2.0572      2.00000
    467       2.3748      2.00000
    468       2.7524      0.00000
    469       3.1281      0.00000
    470       3.2164      0.00000
    471       3.3572      0.00000
    472       3.4716      0.00000
    473       3.5125      0.00000
```

The mean potential at the atoms differs from the perfect cell's so that +0.032 eV is added to each, and the perfect cell's highest filled level, 2.113 eV, is taken away. The shares are from VASP's projections on the atoms.

| Band | Level (eV) | Filling | Atoms spanned | Largest shares |
|---|---|---|---|---|
| 467 | 0.29 | 1.00 | 30.6 | Ag70 8%, O6 8%, Tl101 7% |
| 468 | 0.67 | 0.00 | 37.7 | Tl99 9%, Ag69 5%, O24 5% |

VASP's potentials at the atoms were these, in eV.

```
       1 -75.9801       2 -76.0911       3 -75.6846       4 -75.1201       5 -75.3747
       6 -74.6626       7 -75.9465       8 -76.3593       9 -75.4893      10 -76.7428
      11 -76.2002      12 -75.5911      13 -74.9874      14 -76.5926      15 -75.4246
      16 -75.1506      17 -75.8891      18 -75.4623      19 -76.5787      20 -75.8605
      21 -75.8062      22 -75.0681      23 -75.3021      24 -75.6499      25 -75.7406
      26 -76.1510      27 -75.4355      28 -76.6740      29 -76.1430      30 -75.8509
      31 -74.8562      32 -75.7384      33 -75.4307      34 -75.0635      35 -75.7188
      36 -75.5523      37 -50.2426      38 -50.5190      39 -50.2945      40 -50.3564
      41 -51.0479      42 -50.6270      43 -51.0834      44 -50.6978      45 -50.2389
      46 -50.5950      47 -50.2851      48 -50.0695      49 -51.2572      50 -50.4419
      51 -50.2466      52 -14.9781      53 -14.5667      54 -14.1773      55 -14.4051
      56 -14.3727      57 -14.0080      58 -15.0908      59 -15.1492      60 -14.3695
      61 -14.1446      62 -14.0764      63 -14.3823      64 -14.2973      65 -15.0785
      66 -81.4955      67 -81.3494      68 -81.0829      69 -81.4959      70 -81.6395
      71 -81.2039      72 -81.3044      73 -81.4658      74 -81.2757      75 -81.2387
      76 -81.5860      77 -82.0630      78 -81.4492      79 -81.3634      80 -46.9533
      81 -46.5832      82 -46.0611      83 -46.9170      84 -46.7200      85 -46.1840
      86 -46.4863      87 -47.2040      88 -46.5446      89 -46.2355      90 -46.1277
      91 -46.9395      92 -46.3075      93 -46.3833      94 -46.2457      95 -92.3211
      96 -92.5889      97 -92.3843      98 -92.1192      99 -92.6679     100 -92.5630
     101 -91.9133     102 -92.2606     103 -92.7902     104 -92.2513     105 -92.0402
     106 -92.0342     107 -92.5067     108 -92.2769
```

The point-charge model gives +0.103 eV for the images. Beyond 6.47 Å the 48 far atoms' potentials differ from the model's by +0.079 V, with a scatter of 0.149 V. So E_corr = 0.103 − (+1)(0.079) = +0.024 eV.

E_defect − E_perfect = −2196.5317 − (−2239.5243) = 42.993 eV.

With the second sampling of k the same atoms gave this.

```
   1 F= -.21964292E+04 E0= -.21964292E+04  d E =-.129639E-13
```

There the difference is −2196.4292 − (−2239.3991) = 42.970 eV. The error bar is √(0.023² + 0.149² + 0.006²), which is rounded to 0.15 eV.

Against the pure elements, with E_F = 0, E_f = 42.993 + (0.024) − (−3.278) + (−49.056) + (+1)(1.947) = −0.82 ± 0.15 eV. It becomes −0.82 − (−1.31) + (0.14) = 0.63 eV when fixed by the rival phases. The first start shown for this charge has a formation energy lower by 0.769 eV, and that one counts.

##### Charge 0

VASP printed this energy after each step of the relaxation, in eV, and then these last iterations.

```
   1 F= -.21947558E+04 E0= -.21947558E+04  d E =-.201668E-10  mag=     0.9997
   1 F= -.21948421E+04 E0= -.21948421E+04  d E =-.219484E+04  mag=     1.0000
   2 F= -.21948698E+04 E0= -.21948698E+04  d E =-.219487E+04  mag=     1.0000
   3 F= -.21948786E+04 E0= -.21948786E+04  d E =-.219488E+04  mag=     1.0000
   4 F= -.21948839E+04 E0= -.21948839E+04  d E =-.219488E+04  mag=     1.0000
   5 F= -.21948870E+04 E0= -.21948870E+04  d E =-.219489E+04  mag=     1.0000
   6 F= -.21948838E+04 E0= -.21948838E+04  d E =-.219488E+04  mag=     1.0000
   7 F= -.21948895E+04 E0= -.21948895E+04  d E =-.219489E+04  mag=     1.0000
   8 F= -.21948907E+04 E0= -.21948907E+04  d E =-.219489E+04  mag=     1.0000
   1 F= -.21948882E+04 E0= -.21948882E+04  d E =-.261915E-09  mag=     1.0000

       N       E                     dE             d eps       ncg     rms          rms(c)
...
DAV:   3    -0.219488256064E+04    0.44602E-01   -0.33246E-01  2112   0.138E+00    0.135E+00
DAV:   4    -0.219489323362E+04   -0.10673E-01   -0.17342E-01  2160   0.794E-01    0.733E-01
DAV:   5    -0.219488897561E+04    0.42580E-02   -0.53421E-02  2288   0.425E-01    0.303E-01
DAV:   6    -0.219488861527E+04    0.36034E-03   -0.10567E-02  1920   0.196E-01    0.197E-01
DAV:   7    -0.219488820441E+04    0.41086E-03   -0.42596E-03  1896   0.119E-01    0.100E-01
DAV:   8    -0.219488817368E+04    0.30734E-04   -0.14195E-03  1656   0.664E-02
   1 F= -.21948882E+04 E0= -.21948882E+04  d E =-.261915E-09  mag=     1.0000

  free  energy   TOTEN  =     -2194.88817368 eV
  energy  without entropy=    -2194.88817368  energy(sigma->0) =    -2194.88817368
```

At this charge every ion could keep its nominal one. It started from PET-MAD's structure, slightly shaken. In 10 steps F fell by 0.13 eV, E0 ended at −2194.8882 eV, and the largest force ended at 0.031 eV/Å. The cell's moment is 1.00 μB. The relaxation and the second sampling of k took 48 min of wall time on 16 CPU cores.

Its atoms are O 1 to 36, Na 37 to 51, K 52 to 65, Ag 66 to 79, Hg 80 to 94 and Tl 95 to 108. These are the relaxed atoms nearest to the defect, and any others that moved far or hold much spin, with the moments that VASP found in their spheres.

| Atom | From the defect (Å) | Offset x, y, z (Å) | Moved (Å) | Moment (μB) |
|---|---|---|---|---|
| Na44 (the defect's) | 0.00 | 0.00 0.00 0.00 | 0.67 | 0.01 |
| O3 | 2.24 | −1.31 1.19 1.38 | 0.05 | 0.01 |
| O12 | 2.26 | 1.54 1.62 −0.33 | 0.23 | 0.00 |
| O25 | 2.34 | 1.75 −0.90 1.25 | 0.15 | 0.02 |
| Na49 | 2.57 | 0.86 1.34 2.03 | 0.18 | 0.00 |
| Ag70 | 2.86 | −0.52 −2.16 −1.81 | 0.11 | 0.06 |
| Hg82 | 2.96 | −1.31 1.08 −2.42 | 0.26 | 0.01 |
| Na40 | 3.13 | −0.24 3.12 0.07 | 0.06 | 0.00 |
| Ag74 | 3.14 | −1.95 −0.54 2.40 | 0.25 | 0.00 |
| Na50 | 3.18 | 3.18 0.12 −0.18 | 0.12 | 0.00 |
| Hg94 | 3.19 | 1.80 −2.63 0.10 | 0.08 | 0.01 |
| Ag71 | 3.20 | −1.37 −2.78 0.83 | 0.08 | 0.03 |
| Hg92 | 3.34 | 1.60 −0.37 −2.90 | 0.11 | 0.01 |
| Ag68 | 3.68 | −3.13 −1.70 −0.92 | 0.12 | 0.02 |

VASP's levels round the last filled one were these, in eV.

```
 spin component 1
 k-point     1 :       0.1880   -0.1880   -0.2920
  band No.  band energies     occupation
    463       1.4425      1.00000
    464       1.4833      1.00000
    465       1.8130      1.00000
    466       1.8763      1.00000
    467       2.0399      1.00000
    468       2.3577      1.00000
    469       3.1075      0.00000
    470       3.2454      0.00000
    471       3.3230      0.00000
    472       3.4510      0.00000
    473       3.5923      0.00000
    474       3.6560      0.00000
 spin component 2
 k-point     1 :       0.1880   -0.1880   -0.2920
  band No.  band energies     occupation
    462       1.4096      1.00000
    463       1.4568      1.00000
    464       1.5279      1.00000
    465       1.8316      1.00000
    466       1.9248      1.00000
    467       2.0585      1.00000
    468       2.5254      0.00000
    469       3.1369      0.00000
    470       3.2744      0.00000
    471       3.3507      0.00000
    472       3.4824      0.00000
    473       3.6082      0.00000
```

The mean potential at the atoms differs from the perfect cell's so that +0.023 eV is added to each, and the perfect cell's highest filled level, 2.113 eV, is taken away. The shares are from VASP's projections on the atoms.

| Spin | Band | Level (eV) | Filling | Atoms spanned | Largest shares |
|---|---|---|---|---|---|
| up | 468 | 0.27 | 1.00 | 32 | Ag70 9%, Tl101 8%, O6 5% |
| up | 469 | 1.02 | 0.00 | 50.2 | Tl103 4%, Ag77 4%, Ag79 4% |
| down | 467 | −0.03 | 1.00 | 37.7 | O34 6%, Tl104 6%, O22 5% |
| down | 468 | 0.43 | 0.00 | 29.8 | Ag70 10%, Tl101 8%, O6 6% |

E_defect − E_perfect = −2194.8882 − (−2239.5243) = 44.636 eV.

With the second sampling of k the same atoms gave this.

```
   1 F= -.21947717E+04 E0= -.21947717E+04  d E =-.697991E-15  mag=     1.0000
```

There the difference is −2194.7717 − (−2239.3991) = 44.627 eV. The error bar is √(0.009² + 0.004²), which is rounded to 0.01 eV.

Against the pure elements, with E_F = 0, E_f = 44.636 − (−3.278) + (−49.056) = −1.14 ± 0.01 eV. It becomes −1.14 − (−1.31) + (0.14) = 0.31 eV when fixed by the rival phases.

##### Charge −1

VASP printed this energy after each step of the relaxation, in eV, and then these last iterations.

```
   1 F= -.21916724E+04 E0= -.21916724E+04  d E =-.114535E-12  mag=     0.0000
   1 F= -.21921144E+04 E0= -.21921144E+04  d E =-.219211E+04  mag=     0.0000
   2 F= -.21922770E+04 E0= -.21922770E+04  d E =-.219228E+04  mag=    -0.0000
   3 F= -.21923633E+04 E0= -.21923633E+04  d E =-.219236E+04  mag=     0.0000
   4 F= -.21924024E+04 E0= -.21924024E+04  d E =-.219240E+04  mag=     0.0000
   5 F= -.21924203E+04 E0= -.21924203E+04  d E =-.219242E+04  mag=     0.0000
   6 F= -.21924294E+04 E0= -.21924294E+04  d E =-.219243E+04  mag=     0.0000
   7 F= -.21924343E+04 E0= -.21924343E+04  d E =-.219243E+04  mag=     0.0000
   8 F= -.21924371E+04 E0= -.21924371E+04  d E =-.219244E+04  mag=     0.0000
   9 F= -.21924376E+04 E0= -.21924376E+04  d E =-.219244E+04  mag=     0.0000
  10 F= -.21924395E+04 E0= -.21924395E+04  d E =-.219244E+04  mag=     0.0000
   1 F= -.21924396E+04 E0= -.21924396E+04  d E =-.120618E-13  mag=     0.0000

       N       E                     dE             d eps       ncg     rms          rms(c)
...
DAV:   4    -0.219244305699E+04    0.50140E-03   -0.15419E-01  2096   0.784E-01    0.556E-01
DAV:   5    -0.219244069592E+04    0.23611E-02   -0.32691E-02  2144   0.352E-01    0.320E-01
DAV:   6    -0.219244034781E+04    0.34811E-03   -0.17495E-02  1920   0.222E-01    0.178E-01
DAV:   7    -0.219243975587E+04    0.59194E-03   -0.22546E-03  2032   0.118E-01    0.127E-01
DAV:   8    -0.219243968885E+04    0.67017E-04   -0.54340E-03  1952   0.140E-01    0.112E-01
DAV:   9    -0.219243963109E+04    0.57764E-04   -0.12572E-03  1584   0.593E-02
   1 F= -.21924396E+04 E0= -.21924396E+04  d E =-.120618E-13  mag=     0.0000

  free  energy   TOTEN  =     -2192.43963109 eV
  energy  without entropy=    -2192.43963109  energy(sigma->0) =    -2192.43963109
```

It has 1 electron more than the nominal charges would give. It started from the perfect crystal's positions, with the bonds round one or two ions bent to hold the extra charge, slightly shaken. In 12 steps F fell by 0.77 eV, E0 ended at −2192.4396 eV, and the largest force ended at 0.051 eV/Å. The cell's moment is 0.00 μB. The relaxation and the second sampling of k took 104 min of wall time on 16 CPU cores.

Its atoms are O 1 to 36, Na 37 to 51, K 52 to 65, Ag 66 to 79, Hg 80 to 94 and Tl 95 to 108. These are the relaxed atoms nearest to the defect, and any others that moved far or hold much spin, with the moments that VASP found in their spheres.

| Atom | From the defect (Å) | Offset x, y, z (Å) | Moved (Å) | Moment (μB) |
|---|---|---|---|---|
| Na44 (the defect's) | 0.00 | 0.00 0.00 0.00 | 0.69 | 0.00 |
| O3 | 2.25 | −1.32 1.21 1.37 | 0.04 | 0.00 |
| O12 | 2.26 | 1.52 1.64 −0.32 | 0.25 | 0.00 |
| O25 | 2.34 | 1.76 −0.90 1.25 | 0.12 | 0.00 |
| Na49 | 2.56 | 0.85 1.33 2.01 | 0.19 | 0.00 |
| Ag70 | 2.84 | −0.47 −2.11 −1.83 | 0.10 | 0.00 |
| Hg82 | 2.97 | −1.32 1.08 −2.43 | 0.26 | 0.00 |
| Ag74 | 3.12 | −1.97 −0.55 2.36 | 0.28 | 0.00 |
| Na40 | 3.14 | −0.27 3.13 0.09 | 0.03 | 0.00 |
| Na50 | 3.15 | 3.14 0.12 −0.22 | 0.09 | 0.00 |
| Ag71 | 3.16 | −1.33 −2.76 0.77 | 0.15 | 0.00 |
| Hg94 | 3.16 | 1.77 −2.62 0.06 | 0.09 | 0.00 |
| Hg92 | 3.38 | 1.56 −0.33 −2.98 | 0.04 | 0.00 |
| Ag68 | 3.55 | −3.04 −1.56 −0.95 | 0.30 | 0.00 |

VASP's levels round the last filled one were these, in eV. The second spin's were the same.

```
 spin component 1
 k-point     1 :       0.1880   -0.1880   -0.2920
  band No.  band energies     occupation
    463       1.4448      1.00000
    464       1.5212      1.00000
    465       1.8161      1.00000
    466       1.8934      1.00000
    467       2.0360      1.00000
    468       2.3851      1.00000
    469       3.0936      0.00000
    470       3.2327      0.00000
    471       3.3196      0.00000
    472       3.4365      0.00000
    473       3.5802      0.00000
    474       3.6483      0.00000
```

The mean potential at the atoms differs from the perfect cell's so that +0.017 eV is added to each, and the perfect cell's highest filled level, 2.113 eV, is taken away. The shares are from VASP's projections on the atoms.

| Band | Level (eV) | Filling | Atoms spanned | Largest shares |
|---|---|---|---|---|
| 468 | 0.29 | 1.00 | 31.8 | Ag70 8%, Tl101 8%, O6 6% |
| 469 | 1.00 | 0.00 | 48.9 | Tl103 4%, Ag77 4%, Ag79 4% |

VASP's potentials at the atoms were these, in eV.

```
       1 -76.1041       2 -76.0139       3 -75.2640       4 -74.9805       5 -75.3748
       6 -74.7738       7 -75.8683       8 -76.3603       9 -75.4763      10 -76.6320
      11 -76.1569      12 -75.6723      13 -75.0319      14 -75.6420      15 -75.4504
      16 -75.1073      17 -75.7879      18 -75.4970      19 -76.0570      20 -75.9301
      21 -75.8450      22 -74.9608      23 -75.3767      24 -74.8470      25 -75.8180
      26 -76.1680      27 -75.5254      28 -76.6750      29 -76.1677      30 -75.7910
      31 -74.9993      32 -75.6773      33 -75.4596      34 -75.0655      35 -75.8033
      36 -75.5332      37 -50.3337      38 -50.5755      39 -50.3909      40 -50.2446
      41 -51.0826      42 -50.5794      43 -50.3895      44 -50.7515      45 -50.3114
      46 -50.6341      47 -50.3447      48 -50.2269      49 -51.2539      50 -50.5882
      51 -50.3412      52 -14.9949      53 -14.7027      54 -14.2121      55 -14.3333
      56 -14.4268      57 -14.0907      58 -15.2039      59 -14.9843      60 -14.5491
      61 -14.1229      62 -14.3158      63 -14.4422      64 -13.9760      65 -15.1671
      66 -81.5381      67 -81.3944      68 -81.0285      69 -81.5909      70 -81.6959
      71 -81.2883      72 -81.3107      73 -81.4933      74 -81.3121      75 -81.1837
      76 -81.5957      77 -81.9878      78 -81.4615      79 -81.3560      80 -47.1219
      81 -46.6131      82 -46.1133      83 -46.9195      84 -46.3122      85 -46.3756
      86 -46.3657      87 -47.0592      88 -46.6222      89 -46.2054      90 -46.1311
      91 -46.9620      92 -46.3658      93 -46.4771      94 -46.3319      95 -92.3868
      96 -92.6456      97 -92.3651      98 -92.1701      99 -92.1342     100 -92.6197
     101 -92.0348     102 -92.3746     103 -92.8004     104 -92.2884     105 -92.1512
     106 -92.1810     107 -92.6010     108 -92.1571
```

The point-charge model gives +0.103 eV for the images. Beyond 6.47 Å the 48 far atoms' potentials differ from the model's by −0.002 V, with a scatter of 0.046 V. So E_corr = 0.103 − (−1)(−0.002) = +0.101 eV.

E_defect − E_perfect = −2192.4396 − (−2239.5243) = 47.085 eV.

With the second sampling of k the same atoms gave this.

```
   1 F= -.21923200E+04 E0= -.21923200E+04  d E =-.776642E-17  mag=    -0.0000
```

There the difference is −2192.3200 − (−2239.3991) = 47.079 eV. The error bar is √(0.006² + 0.046² + 0.001²), which is rounded to 0.05 eV.

Against the pure elements, with E_F = 0, E_f = 47.085 + (0.101) − (−3.278) + (−49.056) + (−1)(1.947) = −0.54 ± 0.05 eV. It becomes −0.54 − (−1.31) + (0.14) = 0.91 eV when fixed by the rival phases.

##### Its transition levels

Its lowest states cross where E_F = (−1.14 − (−1.58))/1 = 0.44 eV, from +1 to 0 and E_F = (−0.54 − (−1.14))/1 = 0.60 eV, from 0 to −1.

#### The Tl vacancy, on site Tl6

##### Charge 0

VASP printed this energy after each step of the relaxation, in eV, and then these last iterations.

```
   1 F= -.21851460E+04 E0= -.21851459E+04  d E =-.164610E-03  mag=     0.9964
   1 F= -.21854248E+04 E0= -.21854248E+04  d E =-.218542E+04  mag=     0.9966
   2 F= -.21855286E+04 E0= -.21855285E+04  d E =-.218553E+04  mag=     0.9970
   3 F= -.21855465E+04 E0= -.21855465E+04  d E =-.218555E+04  mag=     0.9968
   4 F= -.21855582E+04 E0= -.21855581E+04  d E =-.218556E+04  mag=     0.9970
   5 F= -.21855666E+04 E0= -.21855665E+04  d E =-.218557E+04  mag=     0.9971
   6 F= -.21855687E+04 E0= -.21855687E+04  d E =-.218557E+04  mag=     0.9971
   7 F= -.21855747E+04 E0= -.21855746E+04  d E =-.218557E+04  mag=     0.9969
   8 F= -.21855777E+04 E0= -.21855777E+04  d E =-.218558E+04  mag=     0.9969
   9 F= -.21855797E+04 E0= -.21855796E+04  d E =-.218558E+04  mag=     0.9968
  10 F= -.21855813E+04 E0= -.21855812E+04  d E =-.218558E+04  mag=     0.9968
  11 F= -.21855823E+04 E0= -.21855822E+04  d E =-.218558E+04  mag=     0.9969
   1 F= -.21855831E+04 E0= -.21855830E+04  d E =-.144288E-03  mag=     0.9968

       N       E                     dE             d eps       ncg     rms          rms(c)
...
DAV:   2    -0.218559689409E+04    0.35988E-01   -0.18912E-01  1928   0.104E+00    0.831E-01
DAV:   3    -0.218558461012E+04    0.12284E-01   -0.35864E-02  2000   0.449E-01    0.473E-01
DAV:   4    -0.218558352466E+04    0.10855E-02   -0.31898E-02  2016   0.348E-01    0.254E-01
DAV:   5    -0.218558312609E+04    0.39857E-03   -0.71927E-03  2080   0.164E-01    0.145E-01
DAV:   6    -0.218558312602E+04    0.71450E-07   -0.29221E-03  1616   0.900E-02    0.828E-02
DAV:   7    -0.218558307604E+04    0.49985E-04   -0.23228E-04  1024   0.439E-02
   1 F= -.21855831E+04 E0= -.21855830E+04  d E =-.144288E-03  mag=     0.9968

  free  energy   TOTEN  =     -2185.58307604 eV
  energy  without entropy=    -2185.58293175  energy(sigma->0) =    -2185.58300389
```

It started from PET-MAD's structure, with the bonds round one or two ions bent to hold the extra charge, slightly shaken. In 13 steps F fell by 0.44 eV, E0 ended at −2185.5830 eV, and the largest force ended at 0.026 eV/Å. The cell's moment is 1.00 μB. The relaxation and the second sampling of k took 84 min of wall time on 16 CPU cores.

Its atoms are O 1 to 36, Na 37 to 50, K 51 to 64, Ag 65 to 78, Hg 79 to 94 and Tl 95 to 107. These are the relaxed atoms nearest to the defect, and any others that moved far or hold much spin, with the moments that VASP found in their spheres.

| Atom | From the defect (Å) | Offset x, y, z (Å) | Moved (Å) | Moment (μB) |
|---|---|---|---|---|
| Hg90 | 0.20 | −0.09 −0.14 0.11 | 3.28 | 0.01 |
| O15 | 2.11 | −0.07 0.16 −2.10 | 0.09 | 0.01 |
| O9 | 2.29 | 0.14 2.29 0.01 | 0.08 | 0.02 |
| Ag75 | 2.83 | −0.85 −1.61 2.17 | 0.17 | 0.01 |
| O29 | 2.89 | 2.87 −0.29 −0.22 | 0.40 | 0.01 |
| Na37 | 3.25 | 2.21 0.15 −2.38 | 0.16 | 0.00 |
| Tl95 | 3.26 | −0.18 2.31 −2.30 | 0.14 | 0.00 |
| K55 | 3.33 | 2.47 1.78 1.35 | 0.42 | 0.00 |
| K57 | 3.53 | −3.48 0.31 −0.48 | 0.11 | 0.00 |
| K63 | 3.57 | 0.21 −2.29 −2.73 | 0.09 | 0.00 |
| Na39 | 3.63 | −2.03 3.01 0.08 | 0.04 | 0.00 |
| K53 | 3.69 | −0.64 2.28 2.83 | 0.08 | 0.00 |
| K58 | 3.84 | −2.10 −3.19 −0.42 | 0.09 | 0.00 |
| Hg91 | 3.86 | 3.08 −2.22 −0.67 | 0.21 | 0.00 |

Hg90 has moved to within 0.20 Å of the emptied site, so the defect has ended as Hg on the Tl site. Its own old place is the empty one.

VASP's levels round the last filled one were these, in eV.

```
 spin component 1
 k-point     1 :       0.1880   -0.1880   -0.2920
  band No.  band energies     occupation
    459       1.3166      1.00000
    460       1.3962      1.00000
    461       1.6117      1.00000
    462       1.6771      1.00000
    463       1.8947      1.00000
    464       1.9995      0.99843
    465       2.9519      0.00000
    466       3.1581      0.00000
    467       3.1919      0.00000
    468       3.4034      0.00000
    469       3.4721      0.00000
    470       3.5113      0.00000
 spin component 2
 k-point     1 :       0.1880   -0.1880   -0.2920
  band No.  band energies     occupation
    458       1.2529      1.00000
    459       1.3383      1.00000
    460       1.4275      1.00000
    461       1.6619      1.00000
    462       1.7148      1.00000
    463       1.9615      1.00000
    464       2.0830      0.00157
    465       2.9646      0.00000
    466       3.1740      0.00000
    467       3.2076      0.00000
    468       3.4196      0.00000
    469       3.4882      0.00000
```

The mean potential at the atoms differs from the perfect cell's so that +0.147 eV is added to each, and the perfect cell's highest filled level, 2.113 eV, is taken away. The shares are from VASP's projections on the atoms.

| Spin | Band | Level (eV) | Filling | Atoms spanned | Largest shares |
|---|---|---|---|---|---|
| up | 464 | 0.03 | 1.00 | 55.8 | Hg93 3%, Tl97 3%, Tl103 3% |
| up | 465 | 0.99 | 0.00 | 45.6 | Tl96 5%, Ag69 4%, Tl102 4% |
| down | 463 | 0.00 | 1.00 | 42.5 | Tl97 5%, Ag65 5%, O16 5% |
| down | 464 | 0.12 | 0.00 | 50 | Tl103 5%, O22 4%, Ag72 4% |

The orbital that holds the hole, or part of it, spans 50 atoms and lies near the valence band's edge, so the hole has gone to the band. From this start the defect doesn't localise that carrier, so this isn't counted as a charge state of its own. The carrier is taken as free, which leaves out any weaker binding.

##### Charge −1

VASP printed this energy after each step of the relaxation, in eV, and then these last iterations.

```
   1 F= -.21804629E+04 E0= -.21804629E+04  d E =-.427284E-26
   1 F= -.21815383E+04 E0= -.21815383E+04  d E =-.218154E+04
   2 F= -.21817883E+04 E0= -.21817883E+04  d E =-.218179E+04
   3 F= -.21819454E+04 E0= -.21819454E+04  d E =-.218195E+04
   4 F= -.21820788E+04 E0= -.21820788E+04  d E =-.218208E+04
   5 F= -.21821965E+04 E0= -.21821965E+04  d E =-.218220E+04
   6 F= -.21823153E+04 E0= -.21823153E+04  d E =-.218232E+04
   7 F= -.21823276E+04 E0= -.21823276E+04  d E =-.218233E+04
   8 F= -.21824645E+04 E0= -.21824645E+04  d E =-.218246E+04
   9 F= -.21825328E+04 E0= -.21825328E+04  d E =-.218253E+04
  10 F= -.21826071E+04 E0= -.21826071E+04  d E =-.218261E+04
  11 F= -.21826960E+04 E0= -.21826960E+04  d E =-.218270E+04
  12 F= -.21827478E+04 E0= -.21827478E+04  d E =-.218275E+04
  13 F= -.21827973E+04 E0= -.21827973E+04  d E =-.218280E+04
  14 F= -.21828206E+04 E0= -.21828206E+04  d E =-.218282E+04
  15 F= -.21828434E+04 E0= -.21828434E+04  d E =-.218284E+04
  16 F= -.21828733E+04 E0= -.21828733E+04  d E =-.218287E+04
  17 F= -.21829245E+04 E0= -.21829245E+04  d E =-.218292E+04
  18 F= -.21829709E+04 E0= -.21829709E+04  d E =-.218297E+04
  19 F= -.21829299E+04 E0= -.21829299E+04  d E =-.218293E+04
  20 F= -.21830217E+04 E0= -.21830217E+04  d E =-.218302E+04
  21 F= -.21831491E+04 E0= -.21831491E+04  d E =-.218315E+04
  22 F= -.21832250E+04 E0= -.21832250E+04  d E =-.218323E+04
  23 F= -.21833393E+04 E0= -.21833393E+04  d E =-.218334E+04
  24 F= -.21834114E+04 E0= -.21834114E+04  d E =-.218341E+04
  25 F= -.21834380E+04 E0= -.21834380E+04  d E =-.218344E+04
  26 F= -.21834679E+04 E0= -.21834679E+04  d E =-.218347E+04
  27 F= -.21834886E+04 E0= -.21834886E+04  d E =-.218349E+04
  28 F= -.21835062E+04 E0= -.21835062E+04  d E =-.218351E+04
  29 F= -.21835179E+04 E0= -.21835179E+04  d E =-.218352E+04
  30 F= -.21835285E+04 E0= -.21835285E+04  d E =-.218353E+04
  31 F= -.21835339E+04 E0= -.21835339E+04  d E =-.218353E+04
  32 F= -.21835365E+04 E0= -.21835365E+04  d E =-.218354E+04
   1 F= -.21835379E+04 E0= -.21835379E+04  d E =-.531312E-27

       N       E                     dE             d eps       ncg     rms          rms(c)
...
DAV:   4    -0.218354036518E+04   -0.92081E-03   -0.16498E-01  1032   0.765E-01    0.571E-01
DAV:   5    -0.218353799965E+04    0.23655E-02   -0.35609E-02  1120   0.369E-01    0.290E-01
DAV:   6    -0.218353820828E+04   -0.20862E-03   -0.12970E-02   960   0.173E-01    0.178E-01
DAV:   7    -0.218353786643E+04    0.34185E-03   -0.15044E-03   912   0.948E-02    0.115E-01
DAV:   8    -0.218353787827E+04   -0.11844E-04   -0.24628E-03   856   0.862E-02    0.769E-02
DAV:   9    -0.218353785872E+04    0.19548E-04   -0.56555E-04   648   0.447E-02
   1 F= -.21835379E+04 E0= -.21835379E+04  d E =-.531312E-27

  free  energy   TOTEN  =     -2183.53785872 eV
  energy  without entropy=    -2183.53785872  energy(sigma->0) =    -2183.53785872
```

At this charge every ion could keep its nominal one. It started from the perfect crystal's positions, slightly shaken. In 34 steps F fell by 3.07 eV, E0 ended at −2183.5379 eV, and the largest force ended at 0.034 eV/Å. Its electrons are even in number, and this run had no unpaired spins. The relaxation and the second sampling of k took 132 min of wall time on 16 CPU cores.

Its atoms are O 1 to 36, Na 37 to 50, K 51 to 64, Ag 65 to 78, Hg 79 to 94 and Tl 95 to 107. These are the relaxed atoms nearest to the defect, and any others that moved far.

| Atom | From the defect (Å) | Offset x, y, z (Å) | Moved (Å) |
|---|---|---|---|
| Hg90 | 0.19 | −0.10 −0.11 0.12 | 3.30 |
| O15 | 2.09 | −0.03 0.17 −2.09 | 0.13 |
| O9 | 2.31 | 0.15 2.31 0.01 | 0.11 |
| Ag75 | 2.83 | −0.87 −1.57 2.18 | 0.19 |
| O29 | 2.97 | 2.95 −0.26 −0.24 | 0.48 |
| Tl95 | 3.27 | −0.16 2.31 −2.30 | 0.13 |
| Na37 | 3.28 | 2.25 0.17 −2.39 | 0.16 |
| K55 | 3.36 | 2.51 1.82 1.29 | 0.32 |
| K63 | 3.53 | 0.24 −2.29 −2.67 | 0.14 |
| K57 | 3.53 | −3.49 0.31 −0.49 | 0.10 |
| Na39 | 3.63 | −2.02 3.01 0.07 | 0.05 |
| K53 | 3.68 | −0.61 2.27 2.83 | 0.09 |
| K58 | 3.83 | −2.06 −3.21 −0.36 | 0.13 |
| Hg93 | 3.85 | 1.02 −3.52 1.16 | 0.35 |

Hg90 has moved to within 0.19 Å of the emptied site, so the defect has ended as Hg on the Tl site. Its own old place is the empty one.

VASP's levels round the last filled one were these, in eV.

```
 k-point     1 :       0.1880   -0.1880   -0.2920
  band No.  band energies     occupation
    459       1.3352      2.00000
    460       1.4191      2.00000
    461       1.6470      2.00000
    462       1.7027      2.00000
    463       1.9125      2.00000
    464       2.0145      2.00000
    465       2.9490      0.00000
    466       3.1499      0.00000
    467       3.1882      0.00000
    468       3.3852      0.00000
    469       3.4825      0.00000
    470       3.5201      0.00000
```

The mean potential at the atoms differs from the perfect cell's so that +0.136 eV is added to each, and the perfect cell's highest filled level, 2.113 eV, is taken away. The shares are from VASP's projections on the atoms.

| Band | Level (eV) | Filling | Atoms spanned | Largest shares |
|---|---|---|---|---|
| 464 | 0.04 | 1.00 | 54.4 | Tl103 3%, O22 3%, O34 3% |
| 465 | 0.97 | 0.00 | 46.6 | Tl96 4%, Ag69 4%, Ag71 4% |

VASP's potentials at the atoms were these, in eV.

```
       1 -76.2796       2 -76.1221       3 -76.0455       4 -75.1321       5 -75.4531
       6 -75.0854       7 -75.9281       8 -76.5085       9 -75.3376      10 -76.8153
      11 -76.3667      12 -75.9160      13 -74.9813      14 -75.7828      15 -75.3101
      16 -75.1573      17 -76.0104      18 -75.7301      19 -76.2598      20 -76.0592
      21 -76.0540      22 -75.0931      23 -75.4614      24 -75.0258      25 -75.9624
      26 -76.5240      27 -75.6212      28 -76.6153      29 -75.6797      30 -76.1717
      31 -75.1194      32 -75.6887      33 -75.5964      34 -75.2142      35 -75.8443
      36 -75.6622      37 -50.2572      38 -50.7462      39 -50.4521      40 -50.3307
      41 -51.2540      42 -50.7864      43 -50.5005      44 -50.5895      45 -50.6581
      46 -50.5230      47 -50.4392      48 -51.1922      49 -50.7173      50 -50.4238
      51 -15.1809      52 -14.5914      53 -14.2543      54 -14.3202      55 -14.4912
      56 -14.3095      57 -15.2604      58 -15.0012      59 -14.7364      60 -14.2505
      61 -14.6201      62 -14.5638      63 -14.1668      64 -14.9132      65 -81.6354
      66 -81.5033      67 -81.3055      68 -81.7316      69 -82.1097      70 -81.6174
      71 -81.4867      72 -81.6131      73 -81.5526      74 -81.3259      75 -81.2957
      76 -82.1159      77 -81.5171      78 -81.4718      79 -47.1906      80 -46.8915
      81 -46.4078      82 -46.2729      83 -47.1277      84 -46.3553      85 -46.5476
      86 -46.4608      87 -47.2719      88 -46.7647      89 -46.3077      90 -45.7776
      91 -46.8639      92 -46.4250      93 -46.5072      94 -46.4452      95 -92.3118
      96 -92.9033      97 -92.3494      98 -92.2329      99 -92.4283     100 -92.3364
     101 -92.5023     102 -92.9292     103 -92.4691     104 -92.2450     105 -92.4114
     106 -92.7615     107 -92.2911
```

The point-charge model gives +0.103 eV for the images. Beyond 6.47 Å the 39 far atoms' potentials differ from the model's by +0.150 V, with a scatter of 0.058 V. So E_corr = 0.103 − (−1)(0.150) = +0.253 eV.

E_defect − E_perfect = −2183.5379 − (−2239.5243) = 55.986 eV.

With the second sampling of k the same atoms gave this.

```
   1 F= -.21833953E+04 E0= -.21833953E+04  d E =-.189119E-18
```

There the difference is −2183.3953 − (−2239.3991) = 56.004 eV. The error bar is √(0.017² + 0.058² + 0.001²), which is rounded to 0.06 eV.

Against the pure elements, with E_F = 0, E_f = 55.986 + (0.253) + (−52.815) + (−1)(1.947) = 1.48 ± 0.06 eV. It becomes 1.48 + (−0.25) = 1.22 eV when fixed by the rival phases.

##### Its transition levels

Only charge −1 counts as a state of its own, so no level is found.

#### The Tl interstitial, from void 3

##### Charge +1

VASP printed this energy after each step of the relaxation, in eV, and then these last iterations.

```
   1 F= -.22941264E+04 E0= -.22941264E+04  d E =-.412725E-22
   1 F= -.22942998E+04 E0= -.22942998E+04  d E =-.229430E+04
   2 F= -.22943564E+04 E0= -.22943564E+04  d E =-.229436E+04
   3 F= -.22943887E+04 E0= -.22943887E+04  d E =-.229439E+04
   4 F= -.22944071E+04 E0= -.22944071E+04  d E =-.229441E+04
   5 F= -.22944166E+04 E0= -.22944166E+04  d E =-.229442E+04
   6 F= -.22944234E+04 E0= -.22944234E+04  d E =-.229442E+04
   7 F= -.22944275E+04 E0= -.22944275E+04  d E =-.229443E+04
   8 F= -.22944292E+04 E0= -.22944292E+04  d E =-.229443E+04
   9 F= -.22944306E+04 E0= -.22944306E+04  d E =-.229443E+04
  10 F= -.22944319E+04 E0= -.22944319E+04  d E =-.229443E+04
  11 F= -.22944325E+04 E0= -.22944325E+04  d E =-.229443E+04
  12 F= -.22944330E+04 E0= -.22944330E+04  d E =-.229443E+04
   1 F= -.22944334E+04 E0= -.22944334E+04  d E =-.585225E-32

       N       E                     dE             d eps       ncg     rms          rms(c)
...
DAV:   3    -0.229443039170E+04    0.26536E-01   -0.15183E-01  1032   0.903E-01    0.921E-01
DAV:   4    -0.229443494707E+04   -0.45554E-02   -0.85805E-02  1120   0.510E-01    0.501E-01
DAV:   5    -0.229443369273E+04    0.12543E-02   -0.29950E-02  1168   0.303E-01    0.230E-01
DAV:   6    -0.229443349353E+04    0.19919E-03   -0.49353E-03   976   0.128E-01    0.154E-01
DAV:   7    -0.229443343042E+04    0.63113E-04   -0.33033E-03   840   0.843E-02    0.827E-02
DAV:   8    -0.229443338255E+04    0.47868E-04   -0.58342E-04   640   0.471E-02
   1 F= -.22944334E+04 E0= -.22944334E+04  d E =-.585225E-32

  free  energy   TOTEN  =     -2294.43338255 eV
  energy  without entropy=    -2294.43338255  energy(sigma->0) =    -2294.43338255
```

At this charge every ion could keep its nominal one. It started from PET-MAD's structure, slightly shaken. In 14 steps F fell by 0.31 eV, E0 ended at −2294.4334 eV, and the largest force ended at 0.028 eV/Å. Its electrons are even in number, and this run had no unpaired spins. The relaxation and the second sampling of k took 40 min of wall time on 16 CPU cores.

Its atoms are O 1 to 36, Na 37 to 50, K 51 to 64, Ag 65 to 78, Hg 79 to 94 and Tl 95 to 109. These are the relaxed atoms nearest to the defect, and any others that moved far.

| Atom | From the defect (Å) | Offset x, y, z (Å) | Moved (Å) |
|---|---|---|---|
| Tl109 (the defect's) | 0.00 | 0.00 0.00 0.00 |  |
| O14 | 2.48 | −0.36 1.25 −2.11 | 0.27 |
| Ag67 | 2.83 | 1.81 1.47 −1.60 | 1.24 |
| Hg86 | 2.96 | −2.92 −0.33 −0.33 | 0.30 |
| Na42 | 3.04 | −1.51 2.54 −0.69 | 0.18 |
| Ag70 | 3.12 | 3.07 −0.47 0.30 | 0.21 |
| O7 | 3.14 | −2.65 1.40 0.92 | 0.07 |
| Tl102 | 3.18 | 1.10 −0.54 2.93 | 0.15 |
| Tl101 | 3.23 | 1.70 −2.49 −1.16 | 0.07 |
| Na43 | 3.25 | −1.08 −0.85 −2.94 | 0.10 |
| K61 | 3.28 | −0.84 −2.91 1.27 | 0.14 |
| O31 | 3.41 | −1.17 −0.56 3.15 | 0.07 |
| O2 | 3.54 | −2.48 −2.15 −1.34 | 0.08 |
| Ag73 | 3.71 | 2.53 1.66 2.15 | 0.07 |
| Hg81 | 4.73 | 4.23 2.05 −0.50 | 0.48 |

VASP's levels round the last filled one were these, in eV.

```
 k-point     1 :       0.1880   -0.1880   -0.2920
  band No.  band energies     occupation
    471       1.6090      2.00000
    472       1.6707      2.00000
    473       1.9566      2.00000
    474       2.0286      2.00000
    475       2.1718      2.00000
    476       2.3022      2.00000
    477       3.1736      0.00000
    478       3.3109      0.00000
    479       3.4456      0.00000
    480       3.5347      0.00000
    481       3.6691      0.00000
    482       3.7097      0.00000
```

The mean potential at the atoms differs from the perfect cell's so that −0.137 eV is added to each, and the perfect cell's highest filled level, 2.113 eV, is taken away. The shares are from VASP's projections on the atoms.

| Band | Level (eV) | Filling | Atoms spanned | Largest shares |
|---|---|---|---|---|
| 476 | 0.05 | 1.00 | 47.7 | O4 5%, Tl97 4%, Hg85 4% |
| 477 | 0.92 | 0.00 | 44.4 | Ag69 5%, Tl96 5%, Hg88 5% |

VASP's potentials at the atoms were these, in eV.

```
       1 -75.9146       2 -75.7698       3 -75.5787       4 -74.8375       5 -75.2790
       6 -74.6530       7 -75.5481       8 -76.1517       9 -75.3556      10 -76.4924
      11 -76.0426      12 -75.8628      13 -74.8629      14 -75.7610      15 -75.2590
      16 -74.9678      17 -75.6121      18 -75.4104      19 -75.9328      20 -75.8122
      21 -75.7003      22 -74.7999      23 -75.1399      24 -74.7061      25 -75.9409
      26 -76.1578      27 -75.4140      28 -76.4787      29 -75.9684      30 -75.6319
      31 -74.8009      32 -75.5404      33 -75.3292      34 -74.9289      35 -75.6214
      36 -75.3695      37 -50.1047      38 -50.3636      39 -50.1832      40 -50.0004
      41 -50.7700      42 -50.4974      43 -50.3778      44 -50.1199      45 -50.4040
      46 -50.1146      47 -49.9274      48 -50.9733      49 -50.4280      50 -50.1250
      51 -14.7710      52 -14.4464      53 -13.8950      54 -14.0404      55 -14.2309
      56 -13.9022      57 -14.9418      58 -14.7633      59 -14.2868      60 -13.8581
      61 -14.0796      62 -14.1823      63 -13.8512      64 -14.9518      65 -81.3737
      66 -81.2114      67 -81.6112      68 -81.4921      69 -81.8506      70 -81.2524
      71 -81.1554      72 -81.3524      73 -81.2549      74 -80.9824      75 -81.3946
      76 -81.8359      77 -81.3089      78 -81.1714      79 -46.9244      80 -46.4400
      81 -46.0628      82 -45.9704      83 -46.7112      84 -46.2379      85 -46.1727
      86 -46.1446      87 -46.8868      88 -46.4543      89 -46.0312      90 -45.9082
      91 -46.7502      92 -46.1632      93 -46.2898      94 -46.1826      95 -92.1697
      96 -92.5837      97 -92.1923      98 -91.9396      99 -92.0663     100 -92.3783
     101 -91.9049     102 -92.2424     103 -92.5294     104 -92.1626     105 -91.9820
     106 -91.9867     107 -92.4361     108 -91.9695     109 -93.0091
```

The point-charge model gives +0.103 eV for the images. Beyond 6.47 Å the 45 far atoms' potentials differ from the model's by −0.112 V, with a scatter of 0.051 V. So E_corr = 0.103 − (+1)(−0.112) = +0.215 eV.

E_defect − E_perfect = −2294.4334 − (−2239.5243) = −54.909 eV.

With the second sampling of k the same atoms gave this.

```
   1 F= -.22943280E+04 E0= -.22943280E+04  d E =-.175994E-19
```

There the difference is −2294.3280 − (−2239.3991) = −54.929 eV. The error bar is √(0.020² + 0.051² + 0.001²), which is rounded to 0.06 eV.

Against the pure elements, with E_F = 0, E_f = −54.909 + (0.215) − (−52.815) + (+1)(1.947) = 0.07 ± 0.06 eV. It becomes 0.07 − (−0.25) = 0.32 eV when fixed by the rival phases.

##### Charge 0

VASP printed this energy after each step of the relaxation, in eV, and then these last iterations.

```
   1 F= -.22907036E+04 E0= -.22907030E+04  d E =-.105746E-02  mag=     1.0000
   1 F= -.22911145E+04 E0= -.22911145E+04  d E =-.229111E+04  mag=     0.9999
   2 F= -.22912328E+04 E0= -.22912328E+04  d E =-.229123E+04  mag=     1.0000
   3 F= -.22912902E+04 E0= -.22912902E+04  d E =-.229129E+04  mag=     1.0000
   4 F= -.22913212E+04 E0= -.22913212E+04  d E =-.229132E+04  mag=     1.0000
   5 F= -.22913403E+04 E0= -.22913403E+04  d E =-.229134E+04  mag=     1.0000
   6 F= -.22913511E+04 E0= -.22913511E+04  d E =-.229135E+04  mag=     1.0000
   7 F= -.22913564E+04 E0= -.22913564E+04  d E =-.229136E+04  mag=     1.0000
   8 F= -.22913590E+04 E0= -.22913590E+04  d E =-.229136E+04  mag=     1.0000
   9 F= -.22913605E+04 E0= -.22913605E+04  d E =-.229136E+04  mag=     1.0000
  10 F= -.22913617E+04 E0= -.22913617E+04  d E =-.229136E+04  mag=     1.0000
   1 F= -.22913622E+04 E0= -.22913622E+04  d E =-.925183E-07  mag=     1.0000
   1 F= -.22913320E+04 E0= -.22913320E+04  d E =-.156657E-06  mag=     1.0000
   1 F= -.22913620E+04 E0= -.22913620E+04  d E =-.976755E-07  mag=     1.0000

       N       E                     dE             d eps       ncg     rms          rms(c)
...
DAV:   6    -0.229136573001E+04    0.45655E-03   -0.12230E-01  2064   0.620E-01    0.659E-01
DAV:   7    -0.229136295026E+04    0.27798E-02   -0.26811E-02  2528   0.335E-01    0.454E-01
DAV:   8    -0.229136279685E+04    0.15341E-03   -0.18141E-02  2248   0.234E-01    0.276E-01
DAV:   9    -0.229136227602E+04    0.52083E-03   -0.34165E-03  2136   0.121E-01    0.149E-01
DAV:  10    -0.229136203884E+04    0.23717E-03   -0.29298E-03  1768   0.857E-02    0.877E-02
DAV:  11    -0.229136201611E+04    0.22739E-04   -0.91505E-04  1488   0.503E-02
   1 F= -.22913620E+04 E0= -.22913620E+04  d E =-.976755E-07  mag=     1.0000

  free  energy   TOTEN  =     -2291.36201611 eV
  energy  without entropy=    -2291.36201601  energy(sigma->0) =    -2291.36201606
```

It started from PET-MAD's structure, with the bonds round one or two ions bent to hold the extra charge, slightly shaken. In 14 steps F fell by 0.66 eV, E0 ended at −2291.3620 eV, and the largest force ended at 0.021 eV/Å. The cell's moment is 1.00 μB. The relaxation and the second sampling of k took 53 min of wall time on 16 CPU cores.

Its atoms are O 1 to 36, Na 37 to 50, K 51 to 64, Ag 65 to 78, Hg 79 to 94 and Tl 95 to 109. These are the relaxed atoms nearest to the defect, and any others that moved far or hold much spin, with the moments that VASP found in their spheres.

| Atom | From the defect (Å) | Offset x, y, z (Å) | Moved (Å) | Moment (μB) |
|---|---|---|---|---|
| Tl109 (the defect's) | 0.00 | 0.00 0.00 0.00 |  | 0.01 |
| O14 | 2.48 | −0.38 1.25 −2.11 | 0.31 | 0.00 |
| Ag67 | 2.82 | 1.77 1.54 −1.56 | 1.29 | 0.00 |
| Hg86 | 2.98 | −2.94 −0.35 −0.31 | 0.26 | 0.00 |
| Na42 | 3.05 | −1.61 2.49 −0.70 | 0.17 | 0.00 |
| Ag70 | 3.09 | 3.05 −0.44 0.25 | 0.28 | 0.00 |
| Tl102 | 3.16 | 1.03 −0.52 2.94 | 0.17 | 0.00 |
| Tl101 | 3.20 | 1.63 −2.49 −1.17 | 0.08 | 0.00 |
| O7 | 3.22 | −2.76 1.39 0.92 | 0.09 | 0.00 |
| Na43 | 3.24 | −1.11 −0.85 −2.92 | 0.10 | 0.00 |
| K61 | 3.29 | −0.91 −2.89 1.27 | 0.14 | 0.00 |
| O31 | 3.44 | −1.23 −0.55 3.16 | 0.07 | 0.00 |
| O2 | 3.59 | −2.53 −2.16 −1.33 | 0.06 | 0.01 |
| Ag73 | 3.65 | 2.45 1.67 2.13 | 0.09 | 0.01 |
| Hg81 | 4.73 | 4.21 2.09 −0.51 | 0.53 | 0.01 |

VASP's levels round the last filled one were these, in eV.

```
 spin component 1
 k-point     1 :       0.1880   -0.1880   -0.2920
  band No.  band energies     occupation
    472       1.6600      1.00000
    473       1.9481      1.00000
    474       2.0220      1.00000
    475       2.1457      1.00000
    476       2.2864      1.00000
    477       2.9624      1.00000
    478       3.2798      0.00000
    479       3.3941      0.00000
    480       3.4931      0.00000
    481       3.6328      0.00000
    482       3.6848      0.00000
    483       3.7760      0.00000
 spin component 2
 k-point     1 :       0.1880   -0.1880   -0.2920
  band No.  band energies     occupation
    471       1.6060      1.00000
    472       1.6689      1.00000
    473       1.9600      1.00000
    474       2.0345      1.00000
    475       2.1570      1.00000
    476       2.2985      1.00000
    477       3.0990      0.00000
    478       3.3076      0.00000
    479       3.4259      0.00000
    480       3.5182      0.00000
    481       3.6574      0.00000
    482       3.7074      0.00000
```

The mean potential at the atoms differs from the perfect cell's so that −0.143 eV is added to each, and the perfect cell's highest filled level, 2.113 eV, is taken away. The shares are from VASP's projections on the atoms.

| Spin | Band | Level (eV) | Filling | Atoms spanned | Largest shares |
|---|---|---|---|---|---|
| up | 477 | 0.71 | 1.00 | 33.8 | Hg88 7%, Ag71 6%, Hg92 6% |
| up | 478 | 1.02 | 0.00 | 58.1 | Ag67 5%, Hg86 3%, Tl109 3% |
| down | 476 | 0.04 | 1.00 | 47.3 | O4 5%, Tl97 4%, Hg85 4% |
| down | 477 | 0.84 | 0.00 | 39 | Hg88 6%, Ag71 5%, Hg92 5% |

The orbital that holds the electron, or part of it, spans 33.8 atoms and lies near the conduction band's edge, so the electron has gone to the band. From this start the defect doesn't localise that carrier, so this isn't counted as a charge state of its own. The carrier is taken as free, which leaves out any weaker binding.

##### Its transition levels

Only charge +1 counts as a state of its own, so no level is found.

#### The Tl-on-K antisite, on site K1

##### Charge +2, started with one Tl oxidised by two

VASP printed this energy after each step of the relaxation, in eV, and then these last iterations.

```
   1 F= -.22813639E+04 E0= -.22813639E+04  d E =-.193255E-09
   1 F= -.22867276E+04 E0= -.22867276E+04  d E =-.228673E+04
   2 F= -.22876869E+04 E0= -.22876869E+04  d E =-.228769E+04
   3 F= -.22882907E+04 E0= -.22882906E+04  d E =-.228829E+04
   4 F= -.22887120E+04 E0= -.22887120E+04  d E =-.228871E+04
   5 F= -.22889815E+04 E0= -.22889815E+04  d E =-.228898E+04
   6 F= -.22892411E+04 E0= -.22892411E+04  d E =-.228924E+04
   7 F= -.22894624E+04 E0= -.22894624E+04  d E =-.228946E+04
   8 F= -.22896432E+04 E0= -.22896432E+04  d E =-.228964E+04
   9 F= -.22897818E+04 E0= -.22897818E+04  d E =-.228978E+04
  10 F= -.22898583E+04 E0= -.22898583E+04  d E =-.228986E+04
  11 F= -.22899120E+04 E0= -.22899120E+04  d E =-.228991E+04
  12 F= -.22899307E+04 E0= -.22899307E+04  d E =-.228993E+04
  13 F= -.22899547E+04 E0= -.22899547E+04  d E =-.228995E+04
  14 F= -.22899676E+04 E0= -.22899676E+04  d E =-.228997E+04
  15 F= -.22899801E+04 E0= -.22899801E+04  d E =-.228998E+04
  16 F= -.22899900E+04 E0= -.22899900E+04  d E =-.228999E+04
  17 F= -.22900005E+04 E0= -.22900005E+04  d E =-.229000E+04
  18 F= -.22900161E+04 E0= -.22900161E+04  d E =-.229002E+04
  19 F= -.22900272E+04 E0= -.22900272E+04  d E =-.229003E+04
  20 F= -.22900368E+04 E0= -.22900368E+04  d E =-.229004E+04
  21 F= -.22900480E+04 E0= -.22900480E+04  d E =-.229005E+04
  22 F= -.22900528E+04 E0= -.22900528E+04  d E =-.229005E+04
  23 F= -.22900595E+04 E0= -.22900595E+04  d E =-.229006E+04
  24 F= -.22900695E+04 E0= -.22900695E+04  d E =-.229007E+04
  25 F= -.22900787E+04 E0= -.22900787E+04  d E =-.229008E+04
  26 F= -.22900884E+04 E0= -.22900884E+04  d E =-.229009E+04
  27 F= -.22900983E+04 E0= -.22900983E+04  d E =-.229010E+04
  28 F= -.22901024E+04 E0= -.22901024E+04  d E =-.229010E+04
  29 F= -.22901110E+04 E0= -.22901110E+04  d E =-.229011E+04
  30 F= -.22901130E+04 E0= -.22901130E+04  d E =-.229011E+04
  31 F= -.22901133E+04 E0= -.22901133E+04  d E =-.229011E+04
  32 F= -.22901160E+04 E0= -.22901160E+04  d E =-.229012E+04
  33 F= -.22901185E+04 E0= -.22901185E+04  d E =-.229012E+04
  34 F= -.22901185E+04 E0= -.22901185E+04  d E =-.229012E+04
   1 F= -.22901191E+04 E0= -.22901191E+04  d E =-.163104E-06

       N       E                     dE             d eps       ncg     rms          rms(c)
...
DAV:   3    -0.229011866109E+04    0.13746E-01   -0.61175E-02  1024   0.606E-01    0.699E-01
DAV:   4    -0.229011964345E+04   -0.98236E-03   -0.43131E-02  1072   0.446E-01    0.387E-01
DAV:   5    -0.229011904560E+04    0.59785E-03   -0.87243E-03  1040   0.251E-01    0.216E-01
DAV:   6    -0.229011929818E+04   -0.25257E-03   -0.73141E-03   896   0.124E-01    0.141E-01
DAV:   7    -0.229011907282E+04    0.22536E-03   -0.89791E-04   728   0.653E-02    0.926E-02
DAV:   8    -0.229011909077E+04   -0.17954E-04   -0.16685E-03   776   0.648E-02
   1 F= -.22901191E+04 E0= -.22901191E+04  d E =-.163104E-06

  free  energy   TOTEN  =     -2290.11909077 eV
  energy  without entropy=    -2290.11909061  energy(sigma->0) =    -2290.11909069
```

It started from the atoms of charge 0, with that cation's neighbours drawn in. In 36 steps F fell by 8.76 eV, E0 ended at −2290.1191 eV, and the largest force ended at 0.025 eV/Å. Its electrons are even in number, and this run had no unpaired spins. The relaxation and the second sampling of k took 72 min of wall time on 16 CPU cores.

Its atoms are O 1 to 36, Na 37 to 50, K 51 to 63, Ag 64 to 77, Hg 78 to 93 and Tl 94 to 108. These are the relaxed atoms nearest to the defect, and any others that moved far.

| Atom | From the defect (Å) | Offset x, y, z (Å) | Moved (Å) |
|---|---|---|---|
| Tl94 (the defect's) | 0.00 | 0.00 0.00 0.00 | 0.17 |
| O16 | 2.34 | −0.42 −2.23 0.56 | 0.19 |
| O1 | 2.57 | −0.15 0.15 −2.56 | 0.29 |
| Ag67 | 3.13 | 1.37 1.59 2.33 | 0.11 |
| Hg83 | 3.16 | −1.71 0.87 2.51 | 0.05 |
| Ag77 | 3.24 | −2.58 −1.61 1.12 | 0.02 |
| K51 | 3.41 | −1.19 −2.39 −2.12 | 0.11 |
| K55 | 3.46 | 2.38 0.93 −2.32 | 0.11 |
| O28 | 3.47 | −3.22 −0.83 −0.97 | 0.06 |
| Hg84 | 3.54 | 3.14 −0.56 1.54 | 0.10 |
| Tl97 | 3.56 | 1.67 −3.11 0.48 | 0.11 |
| Na43 | 3.58 | 0.11 −1.99 2.98 | 0.03 |
| Hg78 | 3.64 | −2.00 0.84 −2.92 | 0.13 |
| O14 | 3.70 | 0.57 0.13 3.65 | 0.08 |
| Ag73 | 7.37 | 1.02 −3.93 −6.16 | 0.33 |

VASP's levels round the last filled one were these, in eV.

```
 k-point     1 :       0.1880   -0.1880   -0.2920
  band No.  band energies     occupation
    467       1.4760      2.00000
    468       1.5746      2.00000
    469       1.7005      2.00000
    470       1.8901      2.00000
    471       1.9447      2.00000
    472       2.1499      2.00000
    473       2.2876      0.00000
    474       3.1653      0.00000
    475       3.3699      0.00000
    476       3.4681      0.00000
    477       3.6051      0.00000
    478       3.6742      0.00000
```

The mean potential at the atoms differs from the perfect cell's so that −0.073 eV is added to each, and the perfect cell's highest filled level, 2.113 eV, is taken away. The shares are from VASP's projections on the atoms.

| Band | Level (eV) | Filling | Atoms spanned | Largest shares |
|---|---|---|---|---|
| 472 | −0.04 | 1.00 | 49.4 | Tl97 5%, Ag64 4%, Hg84 3% |
| 473 | 0.10 | 0.00 | 52.5 | Hg92 4%, Tl104 4%, Ag71 3% |

The orbital that holds the hole, or part of it, spans 52.5 atoms and lies near the valence band's edge, so the hole has gone to the band. From this start the defect doesn't localise that carrier, so this isn't counted as a charge state of its own. The carrier is taken as free, which leaves out any weaker binding.

##### Charge 0

VASP printed this energy after each step of the relaxation, in eV, and then these last iterations.

```
   1 F= -.22855402E+04 E0= -.22855402E+04  d E =-.314959E-21
   1 F= -.22855974E+04 E0= -.22855974E+04  d E =-.228560E+04
   2 F= -.22856114E+04 E0= -.22856114E+04  d E =-.228561E+04
   3 F= -.22856184E+04 E0= -.22856184E+04  d E =-.228562E+04
   4 F= -.22856200E+04 E0= -.22856200E+04  d E =-.228562E+04
   5 F= -.22856226E+04 E0= -.22856226E+04  d E =-.228562E+04
   6 F= -.22856229E+04 E0= -.22856229E+04  d E =-.228562E+04
   7 F= -.22856246E+04 E0= -.22856246E+04  d E =-.228562E+04
   8 F= -.22856201E+04 E0= -.22856201E+04  d E =-.228562E+04
   9 F= -.22856255E+04 E0= -.22856255E+04  d E =-.228563E+04
  10 F= -.22856251E+04 E0= -.22856251E+04  d E =-.228563E+04
  11 F= -.22856270E+04 E0= -.22856270E+04  d E =-.228563E+04
   1 F= -.22856271E+04 E0= -.22856271E+04  d E =-.133626E-14

       N       E                     dE             d eps       ncg     rms          rms(c)
...
DAV:   2    -0.228564184494E+04    0.65909E-01   -0.35194E-01  1000   0.136E+00    0.127E+00
DAV:   3    -0.228562588808E+04    0.15957E-01   -0.75193E-02  1048   0.703E-01    0.726E-01
DAV:   4    -0.228562793391E+04   -0.20458E-02   -0.51630E-02  1096   0.414E-01    0.387E-01
DAV:   5    -0.228562729033E+04    0.64358E-03   -0.17774E-02  1184   0.241E-01    0.173E-01
DAV:   6    -0.228562711648E+04    0.17384E-03   -0.30381E-03   976   0.107E-01    0.104E-01
DAV:   7    -0.228562712165E+04   -0.51698E-05   -0.11940E-03   736   0.550E-02
   1 F= -.22856271E+04 E0= -.22856271E+04  d E =-.133626E-14

  free  energy   TOTEN  =     -2285.62712165 eV
  energy  without entropy=    -2285.62712165  energy(sigma->0) =    -2285.62712165
```

At this charge every ion could keep its nominal one. It started from PET-MAD's structure, slightly shaken. In 13 steps F fell by 0.09 eV, E0 ended at −2285.6271 eV, and the largest force ended at 0.020 eV/Å. Its electrons are even in number, and this run had no unpaired spins. The relaxation and the second sampling of k took 42 min of wall time on 16 CPU cores.

Its atoms are O 1 to 36, Na 37 to 50, K 51 to 63, Ag 64 to 77, Hg 78 to 93 and Tl 94 to 108. These are the relaxed atoms nearest to the defect, and any others that moved far.

| Atom | From the defect (Å) | Offset x, y, z (Å) | Moved (Å) |
|---|---|---|---|
| Tl94 (the defect's) | 0.00 | 0.00 0.00 0.00 | 0.22 |
| O16 | 2.33 | −0.40 −2.23 0.54 | 0.19 |
| O1 | 2.60 | −0.11 0.16 −2.59 | 0.25 |
| Ag67 | 3.11 | 1.41 1.60 2.26 | 0.10 |
| Hg83 | 3.17 | −1.73 0.84 2.52 | 0.05 |
| Ag77 | 3.24 | −2.58 −1.63 1.10 | 0.05 |
| K51 | 3.41 | −1.14 −2.40 −2.15 | 0.08 |
| O28 | 3.45 | −3.20 −0.83 −1.01 | 0.05 |
| K55 | 3.50 | 2.44 0.88 −2.35 | 0.13 |
| Na43 | 3.56 | 0.16 −2.00 2.94 | 0.05 |
| Tl97 | 3.56 | 1.73 −3.09 0.44 | 0.08 |
| Hg84 | 3.59 | 3.22 −0.55 1.50 | 0.09 |
| Hg78 | 3.64 | −1.96 0.85 −2.95 | 0.09 |
| O14 | 3.65 | 0.66 0.12 3.59 | 0.03 |

VASP's levels round the last filled one were these, in eV.

```
 k-point     1 :       0.1880   -0.1880   -0.2920
  band No.  band energies     occupation
    468       1.5834      2.00000
    469       1.6956      2.00000
    470       1.8965      2.00000
    471       1.9621      2.00000
    472       2.1103      2.00000
    473       2.2175      2.00000
    474       3.1294      0.00000
    475       3.3565      0.00000
    476       3.4299      0.00000
    477       3.5608      0.00000
    478       3.6498      0.00000
    479       3.7120      0.00000
```

The mean potential at the atoms differs from the perfect cell's so that −0.097 eV is added to each, and the perfect cell's highest filled level, 2.113 eV, is taken away. The shares are from VASP's projections on the atoms.

| Band | Level (eV) | Filling | Atoms spanned | Largest shares |
|---|---|---|---|---|
| 473 | 0.01 | 1.00 | 55.1 | O4 3%, Tl97 3%, Tl104 3% |
| 474 | 0.92 | 0.00 | 52.1 | Tl96 4%, Ag68 4%, Ag70 4% |

E_defect − E_perfect = −2285.6271 − (−2239.5243) = −46.103 eV.

With the second sampling of k the same atoms gave this.

```
   1 F= -.22854241E+04 E0= -.22854241E+04  d E =-.117517E-28
```

There the difference is −2285.4241 − (−2239.3991) = −46.025 eV. The error bar is √(0.078² + 0.002²), which is rounded to 0.08 eV.

Against the pure elements, with E_F = 0, E_f = −46.103 + (−5.710) − (−52.815) = 1.00 ± 0.08 eV. It becomes 1.00 + (−1.18) − (−0.25) = 0.08 eV when fixed by the rival phases.

##### Charge −1

VASP printed this energy after each step of the relaxation, in eV, and then these last iterations.

```
   1 F= -.22821015E+04 E0= -.22821015E+04  d E =-.158062E-04  mag=     0.9997
   1 F= -.22823786E+04 E0= -.22823786E+04  d E =-.228238E+04  mag=     0.9994
   2 F= -.22824888E+04 E0= -.22824887E+04  d E =-.228249E+04  mag=     0.9992
   3 F= -.22825262E+04 E0= -.22825262E+04  d E =-.228253E+04  mag=     0.9994
   4 F= -.22825430E+04 E0= -.22825430E+04  d E =-.228254E+04  mag=     0.9997
   5 F= -.22825524E+04 E0= -.22825524E+04  d E =-.228255E+04  mag=     0.9996
   6 F= -.22825576E+04 E0= -.22825576E+04  d E =-.228256E+04  mag=     0.9996
   7 F= -.22825616E+04 E0= -.22825616E+04  d E =-.228256E+04  mag=     0.9996
   8 F= -.22825607E+04 E0= -.22825607E+04  d E =-.228256E+04  mag=     0.9996
   9 F= -.22825648E+04 E0= -.22825648E+04  d E =-.228256E+04  mag=     0.9996
  10 F= -.22825658E+04 E0= -.22825658E+04  d E =-.228257E+04  mag=     0.9995
  11 F= -.22825666E+04 E0= -.22825666E+04  d E =-.228257E+04  mag=     0.9995
   1 F= -.22825667E+04 E0= -.22825666E+04  d E =-.275113E-04  mag=     0.9995

       N       E                     dE             d eps       ncg     rms          rms(c)
...
DAV:   2    -0.228257474724E+04    0.56080E-01   -0.27805E-01  1992   0.109E+00    0.120E+00
DAV:   3    -0.228256552396E+04    0.92233E-02   -0.65622E-02  2192   0.584E-01    0.691E-01
DAV:   4    -0.228256733080E+04   -0.18068E-02   -0.34938E-02  2192   0.359E-01    0.336E-01
DAV:   5    -0.228256678837E+04    0.54243E-03   -0.11081E-02  2208   0.189E-01    0.147E-01
DAV:   6    -0.228256670993E+04    0.78433E-04   -0.23085E-03  1832   0.893E-02    0.887E-02
DAV:   7    -0.228256665097E+04    0.58965E-04   -0.63604E-04  1368   0.473E-02
   1 F= -.22825667E+04 E0= -.22825666E+04  d E =-.275113E-04  mag=     0.9995

  free  energy   TOTEN  =     -2282.56665097 eV
  energy  without entropy=    -2282.56662346  energy(sigma->0) =    -2282.56663721
```

It started from the perfect crystal's positions, with the bonds round one or two ions bent to hold the extra charge, slightly shaken. In 13 steps F fell by 0.47 eV, E0 ended at −2282.5666 eV, and the largest force ended at 0.033 eV/Å. The cell's moment is 1.00 μB. The relaxation and the second sampling of k took 67 min of wall time on 16 CPU cores.

Its atoms are O 1 to 36, Na 37 to 50, K 51 to 63, Ag 64 to 77, Hg 78 to 93 and Tl 94 to 108. These are the relaxed atoms nearest to the defect, and any others that moved far or hold much spin, with the moments that VASP found in their spheres.

| Atom | From the defect (Å) | Offset x, y, z (Å) | Moved (Å) | Moment (μB) |
|---|---|---|---|---|
| Tl94 (the defect's) | 0.00 | 0.00 0.00 0.00 | 0.23 | 0.02 |
| O16 | 2.34 | −0.41 −2.24 0.52 | 0.20 | 0.00 |
| O1 | 2.63 | −0.12 0.17 −2.63 | 0.22 | 0.00 |
| Ag67 | 3.09 | 1.37 1.62 2.25 | 0.10 | 0.01 |
| Hg83 | 3.15 | −1.78 0.83 2.47 | 0.07 | 0.01 |
| Ag77 | 3.24 | −2.60 −1.63 1.06 | 0.06 | 0.01 |
| K51 | 3.42 | −1.15 −2.39 −2.16 | 0.05 | 0.00 |
| Hg84 | 3.49 | 3.16 −0.51 1.40 | 0.19 | 0.02 |
| K55 | 3.50 | 2.43 0.86 −2.37 | 0.14 | 0.00 |
| O28 | 3.52 | −3.25 −0.86 −1.06 | 0.10 | 0.01 |
| Na43 | 3.54 | 0.15 −2.02 2.91 | 0.05 | 0.00 |
| Tl97 | 3.57 | 1.71 −3.10 0.42 | 0.08 | 0.00 |
| O14 | 3.62 | 0.64 0.11 3.56 | 0.03 | 0.01 |
| Hg78 | 3.68 | −1.98 0.85 −2.98 | 0.07 | 0.00 |

VASP's levels round the last filled one were these, in eV.

```
 spin component 1
 k-point     1 :       0.1880   -0.1880   -0.2920
  band No.  band energies     occupation
    469       1.6746      1.00000
    470       1.8890      1.00000
    471       1.9533      1.00000
    472       2.0937      1.00000
    473       2.1929      1.00000
    474       2.9906      0.99974
    475       3.2927      0.00000
    476       3.3704      0.00000
    477       3.5172      0.00000
    478       3.6096      0.00000
    479       3.6806      0.00000
    480       3.7829      0.00000
 spin component 2
 k-point     1 :       0.1880   -0.1880   -0.2920
  band No.  band energies     occupation
    468       1.5600      1.00000
    469       1.6893      1.00000
    470       1.9016      1.00000
    471       1.9673      1.00000
    472       2.1059      1.00000
    473       2.2060      1.00000
    474       3.0887      0.00026
    475       3.3451      0.00000
    476       3.4095      0.00000
    477       3.5534      0.00000
    478       3.6378      0.00000
    479       3.7108      0.00000
```

The mean potential at the atoms differs from the perfect cell's so that −0.103 eV is added to each, and the perfect cell's highest filled level, 2.113 eV, is taken away. The shares are from VASP's projections on the atoms.

| Spin | Band | Level (eV) | Filling | Atoms spanned | Largest shares |
|---|---|---|---|---|---|
| up | 474 | 0.77 | 1.00 | 46.6 | Tl96 5%, Ag70 5%, Ag68 4% |
| up | 475 | 1.08 | 0.00 | 46.3 | Hg83 6%, Tl103 5%, Ag75 5% |
| down | 473 | −0.01 | 1.00 | 55.7 | Tl97 4%, O4 3%, Tl104 3% |
| down | 474 | 0.87 | 0.00 | 50.5 | Tl96 4%, Ag70 4%, Ag68 4% |

The orbital that holds the electron, or part of it, spans 46.6 atoms and lies near the conduction band's edge, so the electron has gone to the band. From this start the defect doesn't localise that carrier, so this isn't counted as a charge state of its own. The carrier is taken as free, which leaves out any weaker binding.

##### Its transition levels

Only charge 0 counts as a state of its own, so no level is found.

#### The Tl-on-Na antisite, on site Na6

##### Charge 0

VASP printed this energy after each step of the relaxation, in eV, and then these last iterations.

```
   1 F= -.22871649E+04 E0= -.22871649E+04  d E =-.426358E-17
   1 F= -.22873091E+04 E0= -.22873091E+04  d E =-.228731E+04
   2 F= -.22873648E+04 E0= -.22873648E+04  d E =-.228736E+04
   3 F= -.22873832E+04 E0= -.22873832E+04  d E =-.228738E+04
   4 F= -.22873934E+04 E0= -.22873934E+04  d E =-.228739E+04
   5 F= -.22874003E+04 E0= -.22874003E+04  d E =-.228740E+04
   6 F= -.22874050E+04 E0= -.22874050E+04  d E =-.228740E+04
   7 F= -.22874068E+04 E0= -.22874068E+04  d E =-.228741E+04
   8 F= -.22874051E+04 E0= -.22874051E+04  d E =-.228741E+04
   9 F= -.22874078E+04 E0= -.22874078E+04  d E =-.228741E+04
  10 F= -.22874031E+04 E0= -.22874031E+04  d E =-.228740E+04
  11 F= -.22874091E+04 E0= -.22874091E+04  d E =-.228741E+04
   1 F= -.22874095E+04 E0= -.22874095E+04  d E =-.107116E-20
   1 F= -.22872107E+04 E0= -.22872107E+04  d E =-.688325E-34
   1 F= -.22874094E+04 E0= -.22874094E+04  d E =-.628403E-21

       N       E                     dE             d eps       ncg     rms          rms(c)
...
DAV:  12    -0.228741333941E+04    0.76077E-02   -0.29081E-02  1192   0.290E-01    0.317E-01
DAV:  13    -0.228741203164E+04    0.13078E-02   -0.71319E-03  1096   0.141E-01    0.261E-01
DAV:  14    -0.228741060054E+04    0.14311E-02   -0.22899E-03  1032   0.105E-01    0.179E-01
DAV:  15    -0.228740954881E+04    0.10517E-02   -0.55370E-03  1120   0.160E-01    0.124E-01
DAV:  16    -0.228740947691E+04    0.71901E-04   -0.21687E-03  1016   0.735E-02    0.894E-02
DAV:  17    -0.228740942830E+04    0.48609E-04   -0.61713E-04   672   0.393E-02
   1 F= -.22874094E+04 E0= -.22874094E+04  d E =-.628403E-21

  free  energy   TOTEN  =     -2287.40942830 eV
  energy  without entropy=    -2287.40942830  energy(sigma->0) =    -2287.40942830
```

At this charge every ion could keep its nominal one. It started from PET-MAD's structure, slightly shaken. In 15 steps F fell by 0.24 eV, E0 ended at −2287.4094 eV, and the largest force ended at 0.014 eV/Å. Its electrons are even in number, and this run had no unpaired spins. The relaxation and the second sampling of k took 55 min of wall time on 16 CPU cores.

Its atoms are O 1 to 36, Na 37 to 49, K 50 to 63, Ag 64 to 77, Hg 78 to 93 and Tl 94 to 108. These are the relaxed atoms nearest to the defect, and any others that moved far.

| Atom | From the defect (Å) | Offset x, y, z (Å) | Moved (Å) |
|---|---|---|---|
| Tl94 (the defect's) | 0.00 | 0.00 0.00 0.00 | 0.53 |
| O14 | 2.40 | 0.48 −0.98 −2.14 | 0.18 |
| O30 | 2.43 | −1.86 1.49 −0.47 | 0.26 |
| O7 | 2.54 | −1.98 −0.88 1.32 | 0.42 |
| Ag66 | 3.09 | 2.27 −1.81 −1.05 | 0.08 |
| Tl99 | 3.14 | 2.12 2.31 0.14 | 0.21 |
| Hg85 | 3.15 | −1.78 −2.60 0.12 | 0.21 |
| K58 | 3.27 | 0.15 0.12 3.26 | 0.17 |
| Na41 | 3.45 | −2.58 1.32 1.87 | 0.07 |
| Ag67 | 3.54 | 1.29 0.64 −3.23 | 0.11 |
| Hg83 | 3.60 | −1.96 −0.25 −3.01 | 0.08 |
| Hg79 | 3.68 | −1.43 2.73 −2.00 | 0.15 |
| O19 | 4.00 | 1.30 2.85 2.48 | 0.05 |
| Na42 | 4.05 | −0.11 −3.14 −2.55 | 0.05 |

VASP's levels round the last filled one were these, in eV.

```
 k-point     1 :       0.1880   -0.1880   -0.2920
  band No.  band energies     occupation
    468       1.5717      2.00000
    469       1.7986      2.00000
    470       1.9101      2.00000
    471       2.0511      2.00000
    472       2.1514      2.00000
    473       2.2768      2.00000
    474       3.1958      0.00000
    475       3.3665      0.00000
    476       3.4376      0.00000
    477       3.6016      0.00000
    478       3.6520      0.00000
    479       3.7284      0.00000
```

The mean potential at the atoms differs from the perfect cell's so that −0.082 eV is added to each, and the perfect cell's highest filled level, 2.113 eV, is taken away. The shares are from VASP's projections on the atoms.

| Band | Level (eV) | Filling | Atoms spanned | Largest shares |
|---|---|---|---|---|
| 473 | 0.08 | 1.00 | 31.1 | O24 10%, Tl99 7%, Tl94 6% |
| 474 | 1.00 | 0.00 | 50 | Tl96 5%, Ag68 4%, Tl103 4% |

E_defect − E_perfect = −2287.4094 − (−2239.5243) = −47.885 eV.

With the second sampling of k the same atoms gave this.

```
   1 F= -.22872739E+04 E0= -.22872739E+04  d E =-.106598E-15
```

There the difference is −2287.2739 − (−2239.3991) = −47.875 eV. The error bar is √(0.010² + 0.000²), which is rounded to 0.01 eV.

Against the pure elements, with E_F = 0, E_f = −47.885 + (−3.278) − (−52.815) = 1.65 ± 0.01 eV. It becomes 1.65 + (−1.31) − (−0.25) = 0.60 eV when fixed by the rival phases.

##### Charge −1

VASP printed this energy after each step of the relaxation, in eV, and then these last iterations.

```
   1 F= -.22837007E+04 E0= -.22837007E+04  d E =-.995208E-04  mag=     0.9938
   1 F= -.22840763E+04 E0= -.22840763E+04  d E =-.228408E+04  mag=     0.9995
   2 F= -.22841559E+04 E0= -.22841559E+04  d E =-.228416E+04  mag=     0.9995
   3 F= -.22842069E+04 E0= -.22842069E+04  d E =-.228421E+04  mag=     0.9994
   4 F= -.22842387E+04 E0= -.22842386E+04  d E =-.228424E+04  mag=     0.9997
   5 F= -.22842641E+04 E0= -.22842641E+04  d E =-.228426E+04  mag=     0.9996
   6 F= -.22842775E+04 E0= -.22842775E+04  d E =-.228428E+04  mag=     0.9996
   7 F= -.22842851E+04 E0= -.22842851E+04  d E =-.228429E+04  mag=     0.9997
   8 F= -.22842865E+04 E0= -.22842865E+04  d E =-.228429E+04  mag=     1.0000
   9 F= -.22842924E+04 E0= -.22842924E+04  d E =-.228429E+04  mag=     0.9999
  10 F= -.22842936E+04 E0= -.22842936E+04  d E =-.228429E+04  mag=     0.9999
   1 F= -.22842952E+04 E0= -.22842952E+04  d E =-.474540E-05  mag=     0.9999
   1 F= -.22842811E+04 E0= -.22842811E+04  d E =-.985782E-06  mag=     1.0000
   1 F= -.22842957E+04 E0= -.22842956E+04  d E =-.326018E-05  mag=     1.0000

       N       E                     dE             d eps       ncg     rms          rms(c)
...
DAV:   5    -0.228430144255E+04    0.24876E-01   -0.50456E-01  2216   0.134E+00    0.110E+00
DAV:   6    -0.228429948107E+04    0.19615E-02   -0.12842E-01  2160   0.654E-01    0.680E-01
DAV:   7    -0.228429704693E+04    0.24341E-02   -0.32993E-02  2336   0.338E-01    0.409E-01
DAV:   8    -0.228429600757E+04    0.10394E-02   -0.13413E-02  2232   0.219E-01    0.205E-01
DAV:   9    -0.228429568914E+04    0.31843E-03   -0.31619E-03  2136   0.116E-01    0.996E-02
DAV:  10    -0.228429565051E+04    0.38630E-04   -0.10898E-03  1624   0.588E-02
   1 F= -.22842957E+04 E0= -.22842956E+04  d E =-.326018E-05  mag=     1.0000

  free  energy   TOTEN  =     -2284.29565051 eV
  energy  without entropy=    -2284.29564725  energy(sigma->0) =    -2284.29564888
```

It started from the perfect crystal's positions, with the bonds round one or two ions bent to hold the extra charge, slightly shaken. In 14 steps F fell by 0.60 eV, E0 ended at −2284.2957 eV, and the largest force ended at 0.041 eV/Å. The cell's moment is 1.00 μB. The relaxation and the second sampling of k took 112 min of wall time on 16 CPU cores.

Its atoms are O 1 to 36, Na 37 to 49, K 50 to 63, Ag 64 to 77, Hg 78 to 93 and Tl 94 to 108. These are the relaxed atoms nearest to the defect, and any others that moved far or hold much spin, with the moments that VASP found in their spheres.

| Atom | From the defect (Å) | Offset x, y, z (Å) | Moved (Å) | Moment (μB) |
|---|---|---|---|---|
| Tl94 (the defect's) | 0.00 | 0.00 0.00 0.00 | 0.53 | 0.00 |
| O14 | 2.39 | 0.47 −0.99 −2.12 | 0.14 | 0.01 |
| O30 | 2.44 | −1.89 1.47 −0.47 | 0.24 | 0.02 |
| O7 | 2.55 | −1.98 −0.91 1.33 | 0.42 | 0.01 |
| Ag66 | 3.13 | 2.31 −1.80 −1.10 | 0.12 | 0.00 |
| Tl99 | 3.14 | 2.15 2.28 0.12 | 0.20 | 0.00 |
| Hg85 | 3.16 | −1.78 −2.62 0.11 | 0.21 | 0.00 |
| K58 | 3.25 | 0.15 0.08 3.25 | 0.17 | 0.00 |
| Na41 | 3.44 | −2.58 1.30 1.86 | 0.07 | 0.00 |
| Ag67 | 3.52 | 1.28 0.63 −3.22 | 0.10 | 0.01 |
| Hg83 | 3.65 | −2.01 −0.26 −3.03 | 0.12 | 0.00 |
| Hg79 | 3.65 | −1.43 2.67 −2.04 | 0.17 | 0.01 |
| O19 | 3.98 | 1.30 2.87 2.44 | 0.07 | 0.00 |
| Hg86 | 4.04 | −0.60 3.37 2.13 | 0.09 | 0.00 |

VASP's levels round the last filled one were these, in eV.

```
 spin component 1
 k-point     1 :       0.1880   -0.1880   -0.2920
  band No.  band energies     occupation
    469       1.7977      1.00000
    470       1.8980      1.00000
    471       2.0448      1.00000
    472       2.1265      1.00000
    473       2.2554      1.00000
    474       3.0157      0.99997
    475       3.2953      0.00000
    476       3.3850      0.00000
    477       3.5902      0.00000
    478       3.6128      0.00000
    479       3.6983      0.00000
    480       3.7393      0.00000
 spin component 2
 k-point     1 :       0.1880   -0.1880   -0.2920
  band No.  band energies     occupation
    468       1.5576      1.00000
    469       1.8126      1.00000
    470       1.9128      1.00000
    471       2.0594      1.00000
    472       2.1385      1.00000
    473       2.2684      1.00000
    474       3.1299      0.00003
    475       3.3380      0.00000
    476       3.4194      0.00000
    477       3.6064      0.00000
    478       3.6426      0.00000
    479       3.7233      0.00000
```

The mean potential at the atoms differs from the perfect cell's so that −0.089 eV is added to each, and the perfect cell's highest filled level, 2.113 eV, is taken away. The shares are from VASP's projections on the atoms.

| Spin | Band | Level (eV) | Filling | Atoms spanned | Largest shares |
|---|---|---|---|---|---|
| up | 474 | 0.81 | 1.00 | 38.2 | Tl96 6%, Ag70 6%, Hg87 6% |
| up | 475 | 1.09 | 0.00 | 55.3 | Hg91 5%, Ag66 5%, Ag68 3% |
| down | 473 | 0.07 | 1.00 | 31.1 | O24 9%, Tl99 7%, Tl94 6% |
| down | 474 | 0.93 | 0.00 | 44.5 | Tl96 5%, Hg87 5%, Ag70 4% |

The orbital that holds the electron, or part of it, spans 38.2 atoms and lies near the conduction band's edge, so the electron has gone to the band. From this start the defect doesn't localise that carrier, so this isn't counted as a charge state of its own. The carrier is taken as free, which leaves out any weaker binding.

##### Its transition levels

Only charge 0 counts as a state of its own, so no level is found.

#### The Tl-on-Ag antisite, on site Ag3

##### Charge +2, started with one Tl oxidised by two

VASP printed this energy after each step of the relaxation, in eV, and then these last iterations.

```
   1 F= -.22688596E+04 E0= -.22688596E+04  d E =-.804095E-21
   1 F= -.22721624E+04 E0= -.22721624E+04  d E =-.227216E+04
   2 F= -.22735948E+04 E0= -.22735948E+04  d E =-.227359E+04
   3 F= -.22740922E+04 E0= -.22740922E+04  d E =-.227409E+04
   4 F= -.22743454E+04 E0= -.22743454E+04  d E =-.227435E+04
   5 F= -.22745614E+04 E0= -.22745614E+04  d E =-.227456E+04
   6 F= -.22748069E+04 E0= -.22748069E+04  d E =-.227481E+04
   7 F= -.22750520E+04 E0= -.22750520E+04  d E =-.227505E+04
   8 F= -.22752508E+04 E0= -.22752508E+04  d E =-.227525E+04
   9 F= -.22754006E+04 E0= -.22754006E+04  d E =-.227540E+04
  10 F= -.22755077E+04 E0= -.22755077E+04  d E =-.227551E+04
  11 F= -.22755792E+04 E0= -.22755792E+04  d E =-.227558E+04
  12 F= -.22755677E+04 E0= -.22755677E+04  d E =-.227557E+04
  13 F= -.22756800E+04 E0= -.22756800E+04  d E =-.227568E+04
  14 F= -.22757172E+04 E0= -.22757172E+04  d E =-.227572E+04
  15 F= -.22757650E+04 E0= -.22757650E+04  d E =-.227577E+04
  16 F= -.22758203E+04 E0= -.22758203E+04  d E =-.227582E+04
  17 F= -.22758852E+04 E0= -.22758852E+04  d E =-.227589E+04
  18 F= -.22759338E+04 E0= -.22759338E+04  d E =-.227593E+04
  19 F= -.22759865E+04 E0= -.22759865E+04  d E =-.227599E+04
  20 F= -.22760268E+04 E0= -.22760268E+04  d E =-.227603E+04
  21 F= -.22760433E+04 E0= -.22760433E+04  d E =-.227604E+04
  22 F= -.22760650E+04 E0= -.22760650E+04  d E =-.227606E+04
  23 F= -.22760787E+04 E0= -.22760787E+04  d E =-.227608E+04
  24 F= -.22760892E+04 E0= -.22760892E+04  d E =-.227609E+04
  25 F= -.22760991E+04 E0= -.22760991E+04  d E =-.227610E+04
  26 F= -.22761053E+04 E0= -.22761053E+04  d E =-.227611E+04
  27 F= -.22761094E+04 E0= -.22761094E+04  d E =-.227611E+04
  28 F= -.22761131E+04 E0= -.22761131E+04  d E =-.227611E+04
  29 F= -.22761174E+04 E0= -.22761174E+04  d E =-.227612E+04
  30 F= -.22761199E+04 E0= -.22761199E+04  d E =-.227612E+04
  31 F= -.22761250E+04 E0= -.22761250E+04  d E =-.227612E+04
  32 F= -.22761332E+04 E0= -.22761332E+04  d E =-.227613E+04
  33 F= -.22761413E+04 E0= -.22761413E+04  d E =-.227614E+04
  34 F= -.22761568E+04 E0= -.22761568E+04  d E =-.227616E+04
  35 F= -.22760968E+04 E0= -.22760968E+04  d E =-.227610E+04
  36 F= -.22761802E+04 E0= -.22761802E+04  d E =-.227618E+04
  37 F= -.22762013E+04 E0= -.22762013E+04  d E =-.227620E+04
  38 F= -.22762123E+04 E0= -.22762123E+04  d E =-.227621E+04
  39 F= -.22762233E+04 E0= -.22762233E+04  d E =-.227622E+04
  40 F= -.22762308E+04 E0= -.22762308E+04  d E =-.227623E+04
  41 F= -.22762346E+04 E0= -.22762346E+04  d E =-.227623E+04
  42 F= -.22762378E+04 E0= -.22762378E+04  d E =-.227624E+04
  43 F= -.22762365E+04 E0= -.22762365E+04  d E =-.227624E+04
  44 F= -.22762391E+04 E0= -.22762391E+04  d E =-.227624E+04
  45 F= -.22762372E+04 E0= -.22762372E+04  d E =-.227624E+04
   1 F= -.22762398E+04 E0= -.22762398E+04  d E =-.526079E-18

       N       E                     dE             d eps       ncg     rms          rms(c)
...
DAV:   3    -0.227623750849E+04    0.44099E-01   -0.17987E-01  1008   0.951E-01    0.101E+00
DAV:   4    -0.227624116823E+04   -0.36597E-02   -0.10691E-01  1120   0.563E-01    0.510E-01
DAV:   5    -0.227624002774E+04    0.11405E-02   -0.30741E-02  1152   0.319E-01    0.259E-01
DAV:   6    -0.227623991089E+04    0.11685E-03   -0.54795E-03   944   0.128E-01    0.174E-01
DAV:   7    -0.227623979014E+04    0.12075E-03   -0.35089E-03   896   0.927E-02    0.896E-02
DAV:   8    -0.227623976450E+04    0.25635E-04   -0.71996E-04   704   0.490E-02
   1 F= -.22762398E+04 E0= -.22762398E+04  d E =-.526079E-18

  free  energy   TOTEN  =     -2276.23976450 eV
  energy  without entropy=    -2276.23976450  energy(sigma->0) =    -2276.23976450
```

It has 2 holes more than the nominal charges would give. It started from the atoms of charge 0, with that cation's neighbours drawn in. In 47 steps F fell by 7.38 eV, E0 ended at −2276.2398 eV, and the largest force ended at 0.021 eV/Å. Its electrons are even in number, and this run had no unpaired spins. The relaxation and the second sampling of k took 112 min of wall time on 16 CPU cores.

Its atoms are O 1 to 36, Na 37 to 50, K 51 to 64, Ag 65 to 77, Hg 78 to 93 and Tl 94 to 108. These are the relaxed atoms nearest to the defect, and any others that moved far.

| Atom | From the defect (Å) | Offset x, y, z (Å) | Moved (Å) |
|---|---|---|---|
| Tl94 (the defect's) | 0.00 | 0.00 0.00 0.00 | 0.44 |
| O14 | 2.14 | −1.70 1.05 −0.75 | 0.12 |
| O4 | 2.38 | −0.46 −2.01 −1.19 | 0.54 |
| Ag69 | 2.71 | 1.78 −0.60 1.96 | 0.22 |
| Tl101 | 3.00 | 0.52 −2.86 0.74 | 0.31 |
| Ag68 | 3.00 | 2.89 0.10 −0.81 | 0.28 |
| Na43 | 3.05 | −2.57 −1.04 −1.28 | 0.34 |
| Hg84 | 3.07 | 0.97 0.49 −2.87 | 0.30 |
| Ag67 | 3.40 | −0.89 2.67 −1.90 | 0.12 |
| Na42 | 3.51 | −2.55 2.21 0.97 | 0.07 |
| Hg80 | 3.65 | 2.90 1.90 1.14 | 0.29 |
| Hg81 | 4.01 | 1.94 3.25 −1.32 | 0.18 |
| Hg85 | 4.10 | −3.80 −0.54 1.43 | 0.06 |
| Tl97 | 4.19 | −0.73 −2.07 −3.57 | 0.18 |

VASP's levels round the last filled one were these, in eV.

```
 k-point     1 :       0.1880   -0.1880   -0.2920
  band No.  band energies     occupation
    465       1.4763      2.00000
    466       1.5269      2.00000
    467       1.7181      2.00000
    468       1.8663      2.00000
    469       1.9678      2.00000
    470       2.1211      2.00000
    471       2.5424      0.00000
    472       3.0741      0.00000
    473       3.3203      0.00000
    474       3.4110      0.00000
    475       3.4821      0.00000
    476       3.5760      0.00000
```

The mean potential at the atoms differs from the perfect cell's so that −0.026 eV is added to each, and the perfect cell's highest filled level, 2.113 eV, is taken away. The shares are from VASP's projections on the atoms.

| Band | Level (eV) | Filling | Atoms spanned | Largest shares |
|---|---|---|---|---|
| 470 | −0.02 | 1.00 | 34.3 | Tl104 6%, O34 5%, Ag71 5% |
| 471 | 0.40 | 0.00 | 20.6 | Tl101 11%, Tl94 10%, Ag69 8% |

VASP's potentials at the atoms were these, in eV.

```
       1 -75.9891       2 -75.8901       3 -75.7733       4 -75.6470       5 -75.3287
       6 -75.3702       7 -75.7950       8 -76.2812       9 -75.4721      10 -76.5509
      11 -76.0427      12 -75.8058      13 -74.9090      14 -76.2627      15 -75.4071
      16 -75.1013      17 -75.6899      18 -75.8308      19 -75.9826      20 -75.9396
      21 -75.8965      22 -74.9002      23 -75.4448      24 -74.7925      25 -75.8341
      26 -76.2387      27 -75.4339      28 -76.6067      29 -76.0420      30 -75.7262
      31 -74.9454      32 -75.6060      33 -75.3634      34 -75.0314      35 -75.6716
      36 -75.4878      37 -50.1208      38 -50.4818      39 -50.2293      40 -50.0692
      41 -50.9013      42 -50.5663      43 -50.4729      44 -50.1007      45 -50.4054
      46 -50.1776      47 -50.2715      48 -50.9359      49 -50.4033      50 -50.1855
      51 -14.8016      52 -14.3395      53 -14.2174      54 -14.2231      55 -14.5132
      56 -13.9267      57 -14.9113      58 -14.8571      59 -14.3448      60 -13.9522
      61 -14.2484      62 -14.2790      63 -13.9139      64 -15.0206      65 -81.5226
      66 -81.3285      67 -81.5395      68 -82.0330      69 -81.8463      70 -81.2697
      71 -81.4364      72 -81.2538      73 -81.0514      74 -81.4849      75 -81.8780
      76 -81.3576      77 -81.2922      78 -46.9382      79 -46.5432      80 -46.0222
      81 -46.0166      82 -46.8087      83 -46.2541      84 -46.6692      85 -46.2818
      86 -46.9163      87 -46.5264      88 -46.1082      89 -46.0192      90 -46.7715
      91 -46.2315      92 -46.2613      93 -46.2015      94 -93.2182      95 -92.2904
      96 -92.7112      97 -92.4084      98 -92.0589      99 -92.0692     100 -92.4564
     101 -92.5691     102 -92.2353     103 -92.6810     104 -92.1917     105 -92.0377
     106 -92.2081     107 -92.4740     108 -92.0569
```

The point-charge model gives +0.412 eV for the images. Beyond 6.47 Å the 46 far atoms' potentials differ from the model's by −0.016 V, with a scatter of 0.055 V. So E_corr = 0.412 − (+2)(−0.016) = +0.444 eV.

E_defect − E_perfect = −2276.2398 − (−2239.5243) = −36.715 eV.

With the second sampling of k the same atoms gave this.

```
   1 F= -.22761298E+04 E0= -.22761298E+04  d E =-.133805E-11
```

There the difference is −2276.1298 − (−2239.3991) = −36.731 eV. The error bar is √(0.015² + 0.109² + 0.003²), which is rounded to 0.11 eV.

Against the pure elements, with E_F = 0, E_f = −36.715 + (0.444) − (−52.815) + (−21.035) + (+2)(1.947) = −0.60 ± 0.11 eV. It becomes −0.60 − (−0.25) + (0.14) = −0.20 eV when fixed by the rival phases.

##### Charge 0

VASP printed this energy after each step of the relaxation, in eV, and then these last iterations.

```
   1 F= -.22713414E+04 E0= -.22713414E+04  d E =-.135504E-26
   1 F= -.22714388E+04 E0= -.22714388E+04  d E =-.227144E+04
   2 F= -.22714676E+04 E0= -.22714676E+04  d E =-.227147E+04
   3 F= -.22714835E+04 E0= -.22714835E+04  d E =-.227148E+04
   4 F= -.22714914E+04 E0= -.22714914E+04  d E =-.227149E+04
   5 F= -.22714954E+04 E0= -.22714954E+04  d E =-.227150E+04
   6 F= -.22714976E+04 E0= -.22714976E+04  d E =-.227150E+04
   1 F= -.22714985E+04 E0= -.22714985E+04  d E =-.148245E-20

       N       E                     dE             d eps       ncg     rms          rms(c)
...
DAV:   3    -0.227149749736E+04    0.33480E-01   -0.14169E-01  1024   0.891E-01    0.809E-01
DAV:   4    -0.227149968460E+04   -0.21872E-02   -0.75709E-02  1080   0.470E-01    0.453E-01
DAV:   5    -0.227149877775E+04    0.90685E-03   -0.25349E-02  1144   0.266E-01    0.211E-01
DAV:   6    -0.227149855973E+04    0.21802E-03   -0.37471E-03   944   0.116E-01    0.143E-01
DAV:   7    -0.227149851469E+04    0.45037E-04   -0.27465E-03   808   0.785E-02    0.733E-02
DAV:   8    -0.227149847605E+04    0.38642E-04   -0.37258E-04   608   0.400E-02
   1 F= -.22714985E+04 E0= -.22714985E+04  d E =-.148245E-20

  free  energy   TOTEN  =     -2271.49847605 eV
  energy  without entropy=    -2271.49847605  energy(sigma->0) =    -2271.49847605
```

At this charge every ion could keep its nominal one. It started from PET-MAD's structure, slightly shaken. In 8 steps F fell by 0.16 eV, E0 ended at −2271.4985 eV, and the largest force ended at 0.031 eV/Å. Its electrons are even in number, and this run had no unpaired spins. The relaxation and the second sampling of k took 26 min of wall time on 16 CPU cores.

Its atoms are O 1 to 36, Na 37 to 50, K 51 to 64, Ag 65 to 77, Hg 78 to 93 and Tl 94 to 108. These are the relaxed atoms nearest to the defect, and any others that moved far.

| Atom | From the defect (Å) | Offset x, y, z (Å) | Moved (Å) |
|---|---|---|---|
| Tl94 (the defect's) | 0.00 | 0.00 0.00 0.00 | 0.71 |
| O14 | 2.45 | −1.72 0.52 −1.66 | 0.39 |
| Na42 | 2.98 | −2.44 1.71 0.11 | 0.23 |
| Ag69 | 3.00 | 2.28 −1.42 1.33 | 0.17 |
| Na43 | 3.37 | −2.01 −1.72 −2.08 | 0.07 |
| Hg80 | 3.38 | 3.15 1.18 0.33 | 0.26 |
| Tl101 | 3.40 | 0.84 −3.28 −0.24 | 0.08 |
| Ag67 | 3.45 | −0.65 1.95 −2.77 | 0.11 |
| Hg84 | 3.53 | 1.14 −0.39 −3.31 | 0.15 |
| Ag68 | 3.54 | 3.14 −0.78 −1.43 | 0.07 |
| Ag72 | 3.58 | 1.68 0.87 3.04 | 0.06 |
| Tl99 | 3.60 | 0.18 3.50 0.80 | 0.03 |
| O4 | 3.72 | −0.06 −2.92 −2.30 | 0.15 |
| Hg85 | 3.73 | −3.50 −1.16 0.58 | 0.02 |

VASP's levels round the last filled one were these, in eV.

```
 k-point     1 :       0.1880   -0.1880   -0.2920
  band No.  band energies     occupation
    466       1.5464      2.00000
    467       1.7670      2.00000
    468       1.8136      2.00000
    469       1.9193      2.00000
    470       2.0660      2.00000
    471       2.1778      2.00000
    472       3.1055      0.00000
    473       3.2920      0.00000
    474       3.4460      0.00000
    475       3.4942      0.00000
    476       3.5729      0.00000
    477       3.6671      0.00000
```

The mean potential at the atoms differs from the perfect cell's so that −0.050 eV is added to each, and the perfect cell's highest filled level, 2.113 eV, is taken away. The shares are from VASP's projections on the atoms.

| Band | Level (eV) | Filling | Atoms spanned | Largest shares |
|---|---|---|---|---|
| 471 | 0.01 | 1.00 | 49.9 | O4 4%, O22 4%, Tl101 3% |
| 472 | 0.94 | 0.00 | 51 | Ag68 4%, Tl96 4%, Tl103 4% |

E_defect − E_perfect = −2271.4985 − (−2239.5243) = −31.974 eV.

With the second sampling of k the same atoms gave this.

```
   1 F= -.22713729E+04 E0= -.22713729E+04  d E =-.482323E-34
```

There the difference is −2271.3729 − (−2239.3991) = −31.974 eV. The error bar is √(0.000² + 0.001²), which is rounded to 0.01 eV.

Against the pure elements, with E_F = 0, E_f = −31.974 − (−52.815) + (−21.035) = −0.19 ± 0.01 eV. It becomes −0.19 − (−0.25) + (0.14) = 0.20 eV when fixed by the rival phases.

##### Its transition levels

Its lowest states cross where E_F = (−0.19 − (−0.60))/2 = 0.20 eV, from +2 to 0.

#### The Tl-on-Hg antisite, on site Hg3

##### Charge +1

VASP printed this energy after each step of the relaxation, in eV, and then these last iterations.

```
   1 F= -.22454945E+04 E0= -.22454945E+04  d E =-.355452E-14  mag=     0.0000
   1 F= -.22458706E+04 E0= -.22458706E+04  d E =-.224587E+04  mag=     0.0000
   2 F= -.22460663E+04 E0= -.22460663E+04  d E =-.224607E+04  mag=     0.0000
   3 F= -.22461335E+04 E0= -.22461335E+04  d E =-.224613E+04  mag=    -0.0000
   4 F= -.22461663E+04 E0= -.22461663E+04  d E =-.224617E+04  mag=     0.0000
   5 F= -.22461815E+04 E0= -.22461815E+04  d E =-.224618E+04  mag=    -0.0000
   6 F= -.22461888E+04 E0= -.22461888E+04  d E =-.224619E+04  mag=     0.0000
   7 F= -.22461915E+04 E0= -.22461915E+04  d E =-.224619E+04  mag=    -0.0000
   8 F= -.22461927E+04 E0= -.22461927E+04  d E =-.224619E+04  mag=    -0.0000
   9 F= -.22461940E+04 E0= -.22461940E+04  d E =-.224619E+04  mag=     0.0000
  10 F= -.22461948E+04 E0= -.22461948E+04  d E =-.224619E+04  mag=    -0.0000
   1 F= -.22461939E+04 E0= -.22461939E+04  d E =-.391452E-16  mag=    -0.0000

       N       E                     dE             d eps       ncg     rms          rms(c)
...
DAV:   3    -0.224619099518E+04    0.43498E-01   -0.27327E-01  2160   0.124E+00    0.115E+00
DAV:   4    -0.224619719858E+04   -0.62034E-02   -0.12720E-01  2128   0.687E-01    0.614E-01
DAV:   5    -0.224619493194E+04    0.22666E-02   -0.45781E-02  2304   0.380E-01    0.283E-01
DAV:   6    -0.224619417528E+04    0.75666E-03   -0.68679E-03  2144   0.171E-01    0.174E-01
DAV:   7    -0.224619395876E+04    0.21652E-03   -0.41010E-03  1808   0.111E-01    0.944E-02
DAV:   8    -0.224619388539E+04    0.73368E-04   -0.64090E-04  1392   0.499E-02
   1 F= -.22461939E+04 E0= -.22461939E+04  d E =-.391452E-16  mag=    -0.0000

  free  energy   TOTEN  =     -2246.19388539 eV
  energy  without entropy=    -2246.19388539  energy(sigma->0) =    -2246.19388539
```

It has 1 hole more than the nominal charges would give. It started from the perfect crystal's positions, with the bonds round one or two ions bent to hold the extra charge, slightly shaken. In 12 steps F fell by 0.70 eV, E0 ended at −2246.1939 eV, and the largest force ended at 0.037 eV/Å. The cell's moment is 0.00 μB. The relaxation and the second sampling of k took 44 min of wall time on 16 CPU cores.

Its atoms are O 1 to 36, Na 37 to 50, K 51 to 64, Ag 65 to 78, Hg 79 to 93 and Tl 94 to 108. These are the relaxed atoms nearest to the defect, and any others that moved far or hold much spin, with the moments that VASP found in their spheres.

| Atom | From the defect (Å) | Offset x, y, z (Å) | Moved (Å) | Moment (μB) |
|---|---|---|---|---|
| Tl94 (the defect's) | 0.00 | 0.00 0.00 0.00 | 0.41 | 0.00 |
| O3 | 2.22 | −0.99 1.31 1.49 | 0.14 | 0.00 |
| O12 | 2.37 | 1.60 1.73 −0.23 | 0.09 | 0.00 |
| O25 | 2.51 | 1.98 −0.68 1.38 | 0.14 | 0.00 |
| Ag69 | 2.71 | −0.36 −2.05 −1.73 | 0.15 | 0.00 |
| Na48 | 2.91 | 1.13 1.53 2.20 | 0.23 | 0.00 |
| Hg81 | 3.06 | −1.12 1.42 −2.47 | 0.13 | 0.00 |
| Ag70 | 3.06 | −1.27 −2.59 1.01 | 0.09 | 0.00 |
| Ag73 | 3.23 | −1.64 −0.36 2.76 | 0.03 | 0.00 |
| Hg93 | 3.27 | 2.13 −2.47 0.29 | 0.08 | 0.00 |
| Na40 | 3.33 | −0.04 3.33 0.22 | 0.03 | 0.00 |
| Na49 | 3.39 | 3.37 0.36 −0.09 | 0.09 | 0.00 |
| Hg91 | 3.47 | 1.85 −0.17 −2.93 | 0.11 | 0.00 |
| Ag67 | 3.64 | −3.09 −1.75 −0.80 | 0.19 | 0.00 |

VASP's levels round the last filled one were these, in eV. The second spin's were the same.

```
 spin component 1
 k-point     1 :       0.1880   -0.1880   -0.2920
  band No.  band energies     occupation
    465       1.4896      1.00000
    466       1.5687      1.00000
    467       1.7633      1.00000
    468       1.8976      1.00000
    469       2.0420      1.00000
    470       2.1461      1.00000
    471       3.0387      0.00000
    472       3.2941      0.00000
    473       3.3780      0.00000
    474       3.5288      0.00000
    475       3.6047      0.00000
    476       3.6905      0.00000
```

The mean potential at the atoms differs from the perfect cell's so that −0.059 eV is added to each, and the perfect cell's highest filled level, 2.113 eV, is taken away. The shares are from VASP's projections on the atoms.

| Band | Level (eV) | Filling | Atoms spanned | Largest shares |
|---|---|---|---|---|
| 470 | −0.03 | 1.00 | 44.4 | O22 5%, O34 5%, Tl104 5% |
| 471 | 0.87 | 0.00 | 44.9 | Ag69 6%, Tl96 5%, Hg87 4% |

VASP's potentials at the atoms were these, in eV.

```
       1 -76.0221       2 -75.8586       3 -75.9096       4 -74.9816       5 -75.2263
       6 -74.9073       7 -75.7137       8 -76.2915       9 -75.4066      10 -76.5506
      11 -76.0545      12 -76.0738      13 -74.9567      14 -75.5808      15 -75.3290
      16 -75.0107      17 -75.6852      18 -75.5120      19 -75.9840      20 -75.9801
      21 -75.8122      22 -74.8911      23 -75.3254      24 -74.7800      25 -76.0840
      26 -76.2489      27 -75.3964      28 -76.5650      29 -76.0358      30 -75.6888
      31 -74.8938      32 -75.5879      33 -75.3323      34 -74.9998      35 -75.7152
      36 -75.4769      37 -50.1399      38 -50.4578      39 -50.2883      40 -50.1482
      41 -50.9589      42 -50.4068      43 -50.2658      44 -50.1731      45 -50.4296
      46 -50.1981      47 -50.0929      48 -51.1393      49 -50.6585      50 -50.2311
      51 -14.7992      52 -14.5510      53 -14.0244      54 -14.1361      55 -14.3282
      56 -13.9382      57 -15.0502      58 -14.8496      59 -14.3786      60 -13.9836
      61 -14.0875      62 -14.2950      63 -14.0313      64 -15.0167      65 -81.4450
      66 -81.3042      67 -81.0980      68 -81.4427      69 -81.9348      70 -81.4319
      71 -81.2435      72 -81.4617      73 -81.3248      74 -81.0625      75 -81.4543
      76 -81.8416      77 -81.3322      78 -81.2480      79 -47.0130      80 -46.5011
      81 -46.0219      82 -46.7957      83 -46.1210      84 -46.3581      85 -46.1954
      86 -46.9443      87 -46.6032      88 -46.0823      89 -45.9521      90 -46.7842
      91 -46.2201      92 -46.2881      93 -46.3397      94 -92.7273      95 -92.2490
      96 -92.6751      97 -92.2589      98 -91.9935      99 -92.1544     100 -92.4399
     101 -92.1827     102 -92.2444     103 -92.6589     104 -92.2255     105 -92.1184
     106 -92.1789     107 -92.4765     108 -92.0543
```

The point-charge model gives +0.103 eV for the images. Beyond 6.47 Å the 50 far atoms' potentials differ from the model's by −0.052 V, with a scatter of 0.029 V. So E_corr = 0.103 − (+1)(−0.052) = +0.155 eV.

E_defect − E_perfect = −2246.1939 − (−2239.5243) = −6.670 eV.

With the second sampling of k the same atoms gave this.

```
   1 F= -.22460571E+04 E0= -.22460571E+04  d E =-.743692E-17  mag=    -0.0000
```

There the difference is −2246.0570 − (−2239.3991) = −6.658 eV. The error bar is √(0.012² + 0.029² + 0.002²), which is rounded to 0.03 eV.

Against the pure elements, with E_F = 0, E_f = −6.670 + (0.155) − (−52.815) + (−49.056) + (+1)(1.947) = −0.81 ± 0.03 eV. It becomes −0.81 − (−0.25) + (0.14) = −0.41 eV when fixed by the rival phases.

##### Charge 0

VASP printed this energy after each step of the relaxation, in eV, and then these last iterations.

```
   1 F= -.22430774E+04 E0= -.22430773E+04  d E =-.343178E-04  mag=     0.9997
   1 F= -.22431727E+04 E0= -.22431727E+04  d E =-.224317E+04  mag=     0.9997
   2 F= -.22432054E+04 E0= -.22432054E+04  d E =-.224321E+04  mag=     0.9998
   3 F= -.22432181E+04 E0= -.22432181E+04  d E =-.224322E+04  mag=     0.9999
   4 F= -.22432251E+04 E0= -.22432251E+04  d E =-.224323E+04  mag=     1.0000
   5 F= -.22432287E+04 E0= -.22432287E+04  d E =-.224323E+04  mag=     0.9999
   6 F= -.22432307E+04 E0= -.22432307E+04  d E =-.224323E+04  mag=     0.9999
   1 F= -.22432316E+04 E0= -.22432316E+04  d E =-.377646E-05  mag=     0.9999
   1 F= -.22432135E+04 E0= -.22432135E+04  d E =-.563797E-05  mag=     0.9999
   1 F= -.22432317E+04 E0= -.22432317E+04  d E =-.393299E-05  mag=     0.9999

       N       E                     dE             d eps       ncg     rms          rms(c)
...
DAV:   4    -0.224324162219E+04   -0.33481E-01   -0.86340E-01  2160   0.157E+00    0.134E+00
DAV:   5    -0.224323813740E+04    0.34848E-02   -0.26610E-01  2360   0.916E-01    0.766E-01
DAV:   6    -0.224323365774E+04    0.44797E-02   -0.42194E-02  2216   0.377E-01    0.512E-01
DAV:   7    -0.224323182901E+04    0.18287E-02   -0.26985E-02  2304   0.268E-01    0.181E-01
DAV:   8    -0.224323174813E+04    0.80881E-04   -0.42869E-03  1984   0.123E-01    0.990E-02
DAV:   9    -0.224323172028E+04    0.27852E-04   -0.90196E-04  1520   0.531E-02
   1 F= -.22432317E+04 E0= -.22432317E+04  d E =-.393299E-05  mag=     0.9999

  free  energy   TOTEN  =     -2243.23172028 eV
  energy  without entropy=    -2243.23171635  energy(sigma->0) =    -2243.23171831
```

It started from PET-MAD's structure, slightly shaken. In 10 steps F fell by 0.15 eV, E0 ended at −2243.2317 eV, and the largest force ended at 0.040 eV/Å. The cell's moment is 1.00 μB. The relaxation and the second sampling of k took 67 min of wall time on 16 CPU cores.

Its atoms are O 1 to 36, Na 37 to 50, K 51 to 64, Ag 65 to 78, Hg 79 to 93 and Tl 94 to 108. These are the relaxed atoms nearest to the defect, and any others that moved far or hold much spin, with the moments that VASP found in their spheres.

| Atom | From the defect (Å) | Offset x, y, z (Å) | Moved (Å) | Moment (μB) |
|---|---|---|---|---|
| Tl94 (the defect's) | 0.00 | 0.00 0.00 0.00 | 0.50 | 0.02 |
| O3 | 2.26 | −1.09 1.30 1.49 | 0.12 | 0.02 |
| O12 | 2.35 | 1.57 1.75 −0.17 | 0.19 | 0.06 |
| O25 | 2.50 | 1.96 −0.71 1.38 | 0.07 | 0.01 |
| Ag69 | 2.74 | −0.46 −2.01 −1.80 | 0.15 | 0.04 |
| Na48 | 2.88 | 1.05 1.53 2.20 | 0.26 | 0.00 |
| Hg81 | 3.06 | −1.22 1.41 −2.42 | 0.09 | 0.00 |
| Ag70 | 3.07 | −1.34 −2.59 0.95 | 0.09 | 0.00 |
| Ag73 | 3.25 | −1.73 −0.38 2.73 | 0.03 | 0.00 |
| Hg93 | 3.26 | 2.09 −2.49 0.27 | 0.12 | 0.01 |
| Na40 | 3.32 | −0.11 3.32 0.20 | 0.04 | 0.00 |
| Na49 | 3.34 | 3.32 0.34 −0.11 | 0.12 | 0.00 |
| Hg91 | 3.42 | 1.71 −0.11 −2.96 | 0.09 | 0.02 |
| Ag67 | 3.72 | −3.16 −1.75 −0.87 | 0.18 | 0.00 |

VASP's levels round the last filled one were these, in eV.

```
 spin component 1
 k-point     1 :       0.1880   -0.1880   -0.2920
  band No.  band energies     occupation
    466       1.5494      1.00000
    467       1.7437      1.00000
    468       1.8873      1.00000
    469       2.0168      1.00000
    470       2.1208      1.00000
    471       2.8792      0.99997
    472       3.2411      0.00000
    473       3.3248      0.00000
    474       3.4943      0.00000
    475       3.5717      0.00000
    476       3.6637      0.00000
    477       3.7072      0.00000
 spin component 2
 k-point     1 :       0.1880   -0.1880   -0.2920
  band No.  band energies     occupation
    465       1.4811      1.00000
    466       1.5591      1.00000
    467       1.7616      1.00000
    468       1.8992      1.00000
    469       2.0364      1.00000
    470       2.1360      1.00000
    471       2.9921      0.00003
    472       3.2740      0.00000
    473       3.3642      0.00000
    474       3.5174      0.00000
    475       3.5906      0.00000
    476       3.6933      0.00000
```

The mean potential at the atoms differs from the perfect cell's so that −0.065 eV is added to each, and the perfect cell's highest filled level, 2.113 eV, is taken away. The shares are from VASP's projections on the atoms.

| Spin | Band | Level (eV) | Filling | Atoms spanned | Largest shares |
|---|---|---|---|---|---|
| up | 471 | 0.70 | 1.00 | 38.4 | Ag69 6%, Hg87 6%, Tl96 5% |
| up | 472 | 1.06 | 0.00 | 47.5 | Tl101 6%, Ag67 6%, Hg91 4% |
| down | 470 | −0.04 | 1.00 | 45.4 | O34 5%, O22 5%, Tl104 5% |
| down | 471 | 0.81 | 0.00 | 42 | Ag69 6%, O12 5%, Hg87 5% |

The defect, or an ion beside it, has given up one or more of the electrons that its nominal charge would keep. The orbital that holds the electron, or part of it, spans 38.4 atoms and lies near the conduction band's edge, so the electron has gone to the band. From this start the defect doesn't localise that carrier, so this isn't counted as a charge state of its own. The carrier is taken as free, which leaves out any weaker binding.

##### Its transition levels

Only charge +1 counts as a state of its own, so no level is found.

#### The Ag vacancy, on site Ag5

##### Charge +1, started with one Tl oxidised by two

VASP printed this energy after each step of the relaxation, in eV, and then these last iterations.

```
   1 F= -.22078994E+04 E0= -.22078994E+04  d E =-.340552E-23
   1 F= -.22168728E+04 E0= -.22168728E+04  d E =-.221687E+04
   2 F= -.22181202E+04 E0= -.22181202E+04  d E =-.221812E+04
   3 F= -.22188252E+04 E0= -.22188252E+04  d E =-.221883E+04
   4 F= -.22189832E+04 E0= -.22189832E+04  d E =-.221898E+04
   5 F= -.22190515E+04 E0= -.22190515E+04  d E =-.221905E+04
   6 F= -.22190796E+04 E0= -.22190796E+04  d E =-.221908E+04
   7 F= -.22190942E+04 E0= -.22190942E+04  d E =-.221909E+04
   8 F= -.22191047E+04 E0= -.22191047E+04  d E =-.221910E+04
   9 F= -.22191127E+04 E0= -.22191127E+04  d E =-.221911E+04
  10 F= -.22191186E+04 E0= -.22191186E+04  d E =-.221912E+04
  11 F= -.22191233E+04 E0= -.22191233E+04  d E =-.221912E+04
  12 F= -.22191267E+04 E0= -.22191267E+04  d E =-.221913E+04
  13 F= -.22191299E+04 E0= -.22191299E+04  d E =-.221913E+04
  14 F= -.22191340E+04 E0= -.22191340E+04  d E =-.221913E+04
  15 F= -.22191417E+04 E0= -.22191417E+04  d E =-.221914E+04
  16 F= -.22191359E+04 E0= -.22191359E+04  d E =-.221914E+04
  17 F= -.22191570E+04 E0= -.22191570E+04  d E =-.221916E+04
  18 F= -.22191729E+04 E0= -.22191729E+04  d E =-.221917E+04
  19 F= -.22191746E+04 E0= -.22191746E+04  d E =-.221917E+04
  20 F= -.22192107E+04 E0= -.22192107E+04  d E =-.221921E+04
  21 F= -.22192281E+04 E0= -.22192281E+04  d E =-.221923E+04
  22 F= -.22192502E+04 E0= -.22192502E+04  d E =-.221925E+04
  23 F= -.22192602E+04 E0= -.22192602E+04  d E =-.221926E+04
  24 F= -.22192770E+04 E0= -.22192770E+04  d E =-.221928E+04
  25 F= -.22192775E+04 E0= -.22192775E+04  d E =-.221928E+04
  26 F= -.22192929E+04 E0= -.22192929E+04  d E =-.221929E+04
  27 F= -.22192978E+04 E0= -.22192978E+04  d E =-.221930E+04
  28 F= -.22193022E+04 E0= -.22193022E+04  d E =-.221930E+04
  29 F= -.22192946E+04 E0= -.22192946E+04  d E =-.221929E+04
  30 F= -.22193073E+04 E0= -.22193073E+04  d E =-.221931E+04
  31 F= -.22193069E+04 E0= -.22193069E+04  d E =-.221931E+04
  32 F= -.22193101E+04 E0= -.22193101E+04  d E =-.221931E+04
  33 F= -.22193064E+04 E0= -.22193064E+04  d E =-.221931E+04
  34 F= -.22193125E+04 E0= -.22193125E+04  d E =-.221931E+04
  35 F= -.22193107E+04 E0= -.22193107E+04  d E =-.221931E+04
  36 F= -.22193139E+04 E0= -.22193139E+04  d E =-.221931E+04
  37 F= -.22193115E+04 E0= -.22193115E+04  d E =-.221931E+04
   1 F= -.22193148E+04 E0= -.22193148E+04  d E =-.104986E-12
   1 F= -.22192664E+04 E0= -.22192664E+04  d E =-.183337E-13
   1 F= -.22193149E+04 E0= -.22193149E+04  d E =-.757026E-13

       N       E                     dE             d eps       ncg     rms          rms(c)
...
DAV:   6    -0.221931052757E+04    0.78731E-01   -0.18010E+00  1056   0.199E+00    0.182E+00
DAV:   7    -0.221931840570E+04   -0.78781E-02   -0.47358E-01  1120   0.105E+00    0.121E+00
DAV:   8    -0.221931570379E+04    0.27019E-02   -0.87888E-02  1120   0.511E-01    0.614E-01
DAV:   9    -0.221931477368E+04    0.93011E-03   -0.21150E-02  1048   0.265E-01    0.187E-01
DAV:  10    -0.221931484445E+04   -0.70763E-04   -0.46913E-03   984   0.128E-01    0.965E-02
DAV:  11    -0.221931486280E+04   -0.18354E-04   -0.16227E-03   856   0.668E-02
   1 F= -.22193149E+04 E0= -.22193149E+04  d E =-.757026E-13

  free  energy   TOTEN  =     -2219.31486280 eV
  energy  without entropy=    -2219.31486280  energy(sigma->0) =    -2219.31486280
```

It has 2 holes more than the nominal charges would give. It started from the atoms of charge −1, with that cation's neighbours drawn in. In 41 steps F fell by 11.42 eV, E0 ended at −2219.3149 eV, and the largest force ended at 0.064 eV/Å. Its electrons are even in number, and this run had no unpaired spins. The relaxation and the second sampling of k took 127 min of wall time on 16 CPU cores.

Its atoms are O 1 to 36, Na 37 to 50, K 51 to 64, Ag 65 to 77, Hg 78 to 93 and Tl 94 to 107. These are the relaxed atoms nearest to the defect, and any others that moved far.

| Atom | From the defect (Å) | Offset x, y, z (Å) | Moved (Å) |
|---|---|---|---|
| Hg80 | 2.32 | −0.20 1.77 1.49 | 0.33 |
| Hg84 | 2.38 | −1.59 0.45 −1.71 | 0.44 |
| Hg91 | 2.54 | 1.65 1.61 −1.07 | 0.42 |
| O4 | 2.56 | −0.55 −1.69 −1.85 | 2.86 |
| Tl95 | 2.74 | 0.95 −2.50 −0.60 | 0.18 |
| Ag67 | 2.90 | −2.69 0.31 1.05 | 0.11 |
| Ag69 | 3.04 | −0.87 −0.57 2.86 | 0.15 |
| Hg93 | 3.05 | 2.17 −0.34 2.11 | 0.16 |
| O20 | 3.37 | 2.39 −2.12 1.07 | 0.15 |
| Ag70 | 3.53 | 1.52 −0.67 −3.11 | 0.73 |
| Tl100 | 3.69 | −2.27 −2.56 1.40 | 0.25 |
| O18 | 3.78 | −0.49 −3.69 0.66 | 0.12 |
| Hg81 | 3.82 | −1.02 3.63 −0.59 | 0.13 |
| O34 | 3.90 | 2.83 −1.81 −1.99 | 1.12 |
| Na50 | 4.08 | 3.96 −0.92 −0.26 | 0.42 |
| Tl103 | 6.15 | 5.01 −2.01 −2.95 | 0.36 |
| O9 | 6.50 | −4.09 −4.15 −2.87 | 0.39 |
| K59 | 6.67 | 2.58 −1.31 −6.01 | 0.35 |
| Ag71 | 6.90 | 0.12 2.27 6.52 | 0.32 |

VASP's levels round the last filled one were these, in eV.

```
 k-point     1 :       0.1880   -0.1880   -0.2920
  band No.  band energies     occupation
    459       1.3622      2.00000
    460       1.4895      2.00000
    461       1.5925      2.00000
    462       1.6731      2.00000
    463       1.8130      2.00000
    464       1.9384      2.00000
    465       3.0387      0.00000
    466       3.1051      0.00000
    467       3.2262      0.00000
    468       3.3380      0.00000
    469       3.4590      0.00000
    470       3.5187      0.00000
```

The mean potential at the atoms differs from the perfect cell's so that +0.103 eV is added to each, and the perfect cell's highest filled level, 2.113 eV, is taken away. The shares are from VASP's projections on the atoms.

| Band | Level (eV) | Filling | Atoms spanned | Largest shares |
|---|---|---|---|---|
| 464 | −0.07 | 1.00 | 40.3 | Hg84 7%, O24 5%, O22 4% |
| 465 | 1.03 | 0.00 | 46.4 | Tl95 8%, O20 5%, O4 3% |

VASP's potentials at the atoms were these, in eV.

```
       1 -76.1415       2 -76.1071       3 -75.4843       4 -75.8144       5 -75.4622
       6 -75.2224       7 -75.9624       8 -76.4055       9 -75.5498      10 -76.7720
      11 -76.1541      12 -75.8356      13 -75.2875      14 -75.6045      15 -75.6882
      16 -75.3875      17 -75.7518      18 -75.6120      19 -76.0294      20 -76.5375
      21 -75.9661      22 -75.1190      23 -75.5532      24 -74.9320      25 -75.9882
      26 -76.1484      27 -75.6311      28 -76.6514      29 -76.1917      30 -75.9010
      31 -75.1113      32 -75.5904      33 -75.4933      34 -75.9748      35 -75.8048
      36 -75.5866      37 -50.4033      38 -50.6413      39 -50.4249      40 -50.1767
      41 -51.0986      42 -50.5602      43 -50.9977      44 -50.3059      45 -50.6515
      46 -50.3805      47 -50.2792      48 -50.7823      49 -50.5855      50 -50.2511
      51 -15.0598      52 -14.5497      53 -14.5808      54 -14.4754      55 -14.2974
      56 -14.1321      57 -15.2123      58 -15.4178      59 -14.9168      60 -14.1621
      61 -14.3855      62 -14.3969      63 -14.0208      64 -15.2705      65 -81.1871
      66 -81.5721      67 -81.2430      68 -81.3768      69 -81.5866      70 -81.1191
      71 -81.5457      72 -81.4478      73 -81.2483      74 -81.5524      75 -82.0643
      76 -81.5599      77 -81.3564      78 -47.1045      79 -46.6405      80 -45.9961
      81 -46.0824      82 -46.8895      83 -46.4506      84 -45.8689      85 -46.4393
      86 -46.9995      87 -46.6454      88 -46.2503      89 -46.1583      90 -46.9209
      91 -46.1562      92 -46.3925      93 -46.5183      94 -92.7518      95 -92.4448
      96 -92.8287      97 -92.1818      98 -92.1708      99 -92.6015     100 -92.7617
     101 -92.4178     102 -92.8369     103 -92.5430     104 -92.3237     105 -92.3679
     106 -92.5866     107 -92.1765
```

The point-charge model gives +0.103 eV for the images. Beyond 6.47 Å the 51 far atoms' potentials differ from the model's by +0.150 V, with a scatter of 0.107 V. So E_corr = 0.103 − (+1)(0.150) = −0.047 eV.

E_defect − E_perfect = −2219.3149 − (−2239.5243) = 20.209 eV.

With the second sampling of k the same atoms gave this.

```
   1 F= -.22191734E+04 E0= -.22191734E+04  d E =-.266703E-30
```

There the difference is −2219.1734 − (−2239.3991) = 20.226 eV. The error bar is √(0.016² + 0.107² + 0.004²), which is rounded to 0.11 eV.

Against the pure elements, with E_F = 0, E_f = 20.209 + (−0.047) + (−21.035) + (+1)(1.947) = 1.07 ± 0.11 eV. It becomes 1.07 + (0.14) = 1.21 eV when fixed by the rival phases.

##### Charge 0

VASP printed this energy after each step of the relaxation, in eV, and then these last iterations.

```
   1 F= -.22178550E+04 E0= -.22178550E+04  d E =-.875731E-04  mag=     0.9983
   1 F= -.22182484E+04 E0= -.22182484E+04  d E =-.221825E+04  mag=     0.9994
   2 F= -.22183378E+04 E0= -.22183377E+04  d E =-.221834E+04  mag=     0.9989
   3 F= -.22183567E+04 E0= -.22183567E+04  d E =-.221836E+04  mag=     0.9989
   4 F= -.22183661E+04 E0= -.22183661E+04  d E =-.221837E+04  mag=     0.9991
   5 F= -.22183704E+04 E0= -.22183704E+04  d E =-.221837E+04  mag=     0.9993
   6 F= -.22183731E+04 E0= -.22183731E+04  d E =-.221837E+04  mag=     0.9994
   7 F= -.22183762E+04 E0= -.22183762E+04  d E =-.221838E+04  mag=     0.9995
   8 F= -.22183801E+04 E0= -.22183801E+04  d E =-.221838E+04  mag=     0.9996
   9 F= -.22183823E+04 E0= -.22183823E+04  d E =-.221838E+04  mag=     0.9998
  10 F= -.22183845E+04 E0= -.22183845E+04  d E =-.221838E+04  mag=     0.9998
  11 F= -.22183851E+04 E0= -.22183851E+04  d E =-.221839E+04  mag=     1.0000
  12 F= -.22183863E+04 E0= -.22183863E+04  d E =-.221839E+04  mag=     0.9999
   1 F= -.22183869E+04 E0= -.22183869E+04  d E =-.673601E-05  mag=     0.9999

       N       E                     dE             d eps       ncg     rms          rms(c)
...
DAV:   2    -0.221840425696E+04    0.51727E-01   -0.25569E-01  1952   0.124E+00    0.101E+00
DAV:   3    -0.221838818421E+04    0.16073E-01   -0.52875E-02  1992   0.549E-01    0.598E-01
DAV:   4    -0.221838719822E+04    0.98598E-03   -0.36796E-02  2128   0.369E-01    0.279E-01
DAV:   5    -0.221838696573E+04    0.23249E-03   -0.81766E-03  2208   0.175E-01    0.146E-01
DAV:   6    -0.221838691180E+04    0.53933E-04   -0.21625E-03  1728   0.834E-02    0.865E-02
DAV:   7    -0.221838686373E+04    0.48067E-04   -0.41387E-04  1240   0.462E-02
   1 F= -.22183869E+04 E0= -.22183869E+04  d E =-.673601E-05  mag=     0.9999

  free  energy   TOTEN  =     -2218.38686373 eV
  energy  without entropy=    -2218.38685700  energy(sigma->0) =    -2218.38686037
```

It started from PET-MAD's structure, with the bonds round one or two ions bent to hold the extra charge, slightly shaken. In 14 steps F fell by 0.53 eV, E0 ended at −2218.3869 eV, and the largest force ended at 0.025 eV/Å. The cell's moment is 1.00 μB. The relaxation and the second sampling of k took 45 min of wall time on 16 CPU cores.

Its atoms are O 1 to 36, Na 37 to 50, K 51 to 64, Ag 65 to 77, Hg 78 to 93 and Tl 94 to 107. These are the relaxed atoms nearest to the defect, and any others that moved far or hold much spin, with the moments that VASP found in their spheres.

| Atom | From the defect (Å) | Offset x, y, z (Å) | Moved (Å) | Moment (μB) |
|---|---|---|---|---|
| Hg80 | 2.21 | −0.17 1.61 1.51 | 0.42 | 0.01 |
| Hg84 | 2.24 | −1.57 0.29 −1.56 | 0.57 | 0.01 |
| Tl95 | 2.60 | 0.72 −2.42 −0.65 | 0.16 | 0.02 |
| Hg91 | 2.72 | 1.81 1.78 −0.96 | 0.24 | 0.00 |
| Ag70 | 2.81 | 1.14 −0.57 −2.51 | 0.06 | 0.03 |
| Ag67 | 3.05 | −2.80 0.35 1.16 | 0.20 | 0.00 |
| Hg93 | 3.09 | 2.30 −0.39 2.02 | 0.04 | 0.00 |
| Ag69 | 3.12 | −0.99 −0.69 2.87 | 0.13 | 0.01 |
| O20 | 3.39 | 2.44 −2.15 0.97 | 0.09 | 0.01 |
| Tl100 | 3.64 | −2.35 −2.50 1.20 | 0.06 | 0.01 |
| Hg81 | 3.68 | −0.91 3.52 −0.57 | 0.06 | 0.00 |
| O18 | 3.78 | −0.51 −3.70 0.60 | 0.09 | 0.03 |
| O4 | 3.96 | −3.12 −2.27 −0.89 | 0.06 | 0.01 |
| Na50 | 3.97 | 3.80 −0.96 −0.65 | 0.05 | 0.00 |

VASP's levels round the last filled one were these, in eV.

```
 spin component 1
 k-point     1 :       0.1880   -0.1880   -0.2920
  band No.  band energies     occupation
    460       1.3680      1.00000
    461       1.3967      1.00000
    462       1.6900      1.00000
    463       1.7341      1.00000
    464       1.9100      1.00000
    465       1.9865      0.99994
    466       3.0968      0.00000
    467       3.1984      0.00000
    468       3.3468      0.00000
    469       3.4274      0.00000
    470       3.4938      0.00000
    471       3.5611      0.00000
 spin component 2
 k-point     1 :       0.1880   -0.1880   -0.2920
  band No.  band energies     occupation
    459       1.3578      1.00000
    460       1.4090      1.00000
    461       1.4242      1.00000
    462       1.7231      1.00000
    463       1.7773      1.00000
    464       1.9627      1.00000
    465       2.0955      0.00006
    466       3.1094      0.00000
    467       3.2150      0.00000
    468       3.3654      0.00000
    469       3.4467      0.00000
    470       3.5139      0.00000
```

The mean potential at the atoms differs from the perfect cell's so that +0.104 eV is added to each, and the perfect cell's highest filled level, 2.113 eV, is taken away. The shares are from VASP's projections on the atoms.

| Spin | Band | Level (eV) | Filling | Atoms spanned | Largest shares |
|---|---|---|---|---|---|
| up | 465 | −0.02 | 1.00 | 52.6 | Hg80 4%, Hg84 4%, O3 3% |
| up | 466 | 1.09 | 0.00 | 35 | Tl102 7%, Ag75 7%, Ag77 6% |
| down | 464 | −0.05 | 1.00 | 36.2 | Hg80 7%, O16 5%, Tl96 5% |
| down | 465 | 0.09 | 0.00 | 36.7 | O34 7%, Tl103 6%, Ag71 5% |

The orbital that holds the hole, or part of it, spans 36.7 atoms and lies near the valence band's edge, so the hole has gone to the band. From this start the defect doesn't localise that carrier, so this isn't counted as a charge state of its own. The carrier is taken as free, which leaves out any weaker binding.

##### Charge −1

VASP printed this energy after each step of the relaxation, in eV, and then these last iterations.

```
   1 F= -.22157876E+04 E0= -.22157876E+04  d E =-.114600E-22
   1 F= -.22161512E+04 E0= -.22161512E+04  d E =-.221615E+04
   2 F= -.22162592E+04 E0= -.22162592E+04  d E =-.221626E+04
   3 F= -.22162958E+04 E0= -.22162958E+04  d E =-.221630E+04
   4 F= -.22163104E+04 E0= -.22163104E+04  d E =-.221631E+04
   5 F= -.22163196E+04 E0= -.22163196E+04  d E =-.221632E+04
   6 F= -.22163252E+04 E0= -.22163252E+04  d E =-.221633E+04
   7 F= -.22163293E+04 E0= -.22163293E+04  d E =-.221633E+04
   8 F= -.22163320E+04 E0= -.22163320E+04  d E =-.221633E+04
   1 F= -.22163332E+04 E0= -.22163332E+04  d E =-.185251E-32
   1 F= -.22161810E+04 E0= -.22161810E+04  d E =-.163197E-31
   1 F= -.22163329E+04 E0= -.22163329E+04  d E =-.393700E-33
   1 F= -.22163352E+04 E0= -.22163352E+04  d E =-.184630E-33

       N       E                     dE             d eps       ncg     rms          rms(c)
...
DAV:   2    -0.221635568259E+04    0.53728E-01   -0.29343E-01   984   0.118E+00    0.111E+00
DAV:   3    -0.221633582080E+04    0.19862E-01   -0.56902E-02  1016   0.582E-01    0.586E-01
DAV:   4    -0.221633534490E+04    0.47591E-03   -0.44215E-02  1024   0.420E-01    0.270E-01
DAV:   5    -0.221633511007E+04    0.23483E-03   -0.93528E-03  1064   0.201E-01    0.164E-01
DAV:   6    -0.221633524484E+04   -0.13477E-03   -0.34957E-03   824   0.950E-02    0.939E-02
DAV:   7    -0.221633515311E+04    0.91736E-04   -0.46804E-04   616   0.556E-02
   1 F= -.22163352E+04 E0= -.22163352E+04  d E =-.184630E-33

  free  energy   TOTEN  =     -2216.33515311 eV
  energy  without entropy=    -2216.33515311  energy(sigma->0) =    -2216.33515311
```

At this charge every ion could keep its nominal one. It started from the perfect crystal's positions, slightly shaken. In 13 steps F fell by 0.55 eV, E0 ended at −2216.3351 eV, and the largest force ended at 0.031 eV/Å. Its electrons are even in number, and this run had no unpaired spins. The relaxation and the second sampling of k took 47 min of wall time on 16 CPU cores.

Its atoms are O 1 to 36, Na 37 to 50, K 51 to 64, Ag 65 to 77, Hg 78 to 93 and Tl 94 to 107. These are the relaxed atoms nearest to the defect, and any others that moved far.

| Atom | From the defect (Å) | Offset x, y, z (Å) | Moved (Å) |
|---|---|---|---|
| Hg80 | 2.17 | −0.15 1.59 1.48 | 0.46 |
| Hg84 | 2.26 | −1.57 0.36 −1.59 | 0.54 |
| Tl95 | 2.57 | 0.68 −2.40 −0.65 | 0.20 |
| Hg91 | 2.73 | 1.81 1.79 −0.98 | 0.24 |
| Ag70 | 2.81 | 1.14 −0.56 −2.51 | 0.07 |
| Ag67 | 3.06 | −2.80 0.34 1.16 | 0.21 |
| Hg93 | 3.10 | 2.32 −0.40 2.02 | 0.04 |
| Ag69 | 3.11 | −0.98 −0.70 2.87 | 0.14 |
| O20 | 3.40 | 2.43 −2.17 0.96 | 0.08 |
| Tl100 | 3.65 | −2.36 −2.51 1.21 | 0.07 |
| Hg81 | 3.70 | −0.91 3.54 −0.57 | 0.06 |
| O18 | 3.80 | −0.53 −3.71 0.60 | 0.08 |
| Na50 | 3.95 | 3.78 −0.98 −0.65 | 0.05 |
| Na38 | 4.00 | 0.80 −3.15 2.34 | 0.04 |

VASP's levels round the last filled one were these, in eV.

```
 k-point     1 :       0.1880   -0.1880   -0.2920
  band No.  band energies     occupation
    460       1.3871      2.00000
    461       1.4106      2.00000
    462       1.6983      2.00000
    463       1.7592      2.00000
    464       1.9143      2.00000
    465       2.0103      2.00000
    466       3.0804      0.00000
    467       3.1734      0.00000
    468       3.3280      0.00000
    469       3.3957      0.00000
    470       3.4978      0.00000
    471       3.5554      0.00000
```

The mean potential at the atoms differs from the perfect cell's so that +0.091 eV is added to each, and the perfect cell's highest filled level, 2.113 eV, is taken away. The shares are from VASP's projections on the atoms.

| Band | Level (eV) | Filling | Atoms spanned | Largest shares |
|---|---|---|---|---|
| 465 | −0.01 | 1.00 | 39.2 | O34 7%, Tl103 5%, Ag71 4% |
| 466 | 1.06 | 0.00 | 37.5 | Tl102 7%, Ag75 7%, Ag77 5% |

VASP's potentials at the atoms were these, in eV.

```
       1 -76.1698       2 -76.0704       3 -75.4979       4 -75.0991       5 -75.4335
       6 -74.9973       7 -75.9121       8 -76.4546       9 -75.5678      10 -76.7607
      11 -76.2772      12 -75.8191      13 -75.1168      14 -75.7327      15 -75.5221
      16 -75.2045      17 -75.8575      18 -75.5540      19 -76.1303      20 -76.0198
      21 -76.0001      22 -75.0552      23 -75.4343      24 -74.9649      25 -75.8914
      26 -76.0156      27 -75.6010      28 -76.7299      29 -76.2480      30 -75.8156
      31 -75.0965      32 -75.6850      33 -75.5342      34 -75.1576      35 -75.8468
      36 -75.6276      37 -50.4153      38 -50.6118      39 -50.4268      40 -50.3106
      41 -51.1412      42 -50.6151      43 -50.4691      44 -50.4520      45 -50.6876
      46 -50.3919      47 -50.3350      48 -50.9901      49 -50.5921      50 -50.4040
      51 -15.1370      52 -14.6215      53 -14.2760      54 -14.4325      55 -14.5018
      56 -14.1930      57 -15.3147      58 -15.0571      59 -14.6303      60 -14.1947
      61 -14.4611      62 -14.5535      63 -14.1040      64 -15.1731      65 -81.5747
      66 -81.4915      67 -81.2373      68 -81.6014      69 -81.4958      70 -81.2935
      71 -81.5707      72 -81.4269      73 -81.2385      74 -81.6379      75 -82.0853
      76 -81.5423      77 -81.4183      78 -47.1155      79 -46.6506      80 -46.0305
      81 -46.2356      82 -47.0704      83 -46.4210      84 -46.2217      85 -46.4185
      86 -47.1583      87 -46.7409      88 -46.3201      89 -46.2265      90 -47.0297
      91 -46.2802      92 -46.5297      93 -46.3968      94 -92.4617      95 -92.5359
      96 -92.4312      97 -92.2275      98 -92.2469      99 -92.6841     100 -92.2552
     101 -92.4587     102 -92.8835     103 -92.4185     104 -92.2197     105 -92.3797
     106 -92.7001     107 -92.2496
```

The point-charge model gives +0.103 eV for the images. Beyond 6.47 Å the 49 far atoms' potentials differ from the model's by +0.080 V, with a scatter of 0.034 V. So E_corr = 0.103 − (−1)(0.080) = +0.183 eV.

E_defect − E_perfect = −2216.3351 − (−2239.5243) = 23.189 eV.

With the second sampling of k the same atoms gave this.

```
   1 F= -.22162268E+04 E0= -.22162268E+04  d E =-.169792E-13
```

There the difference is −2216.2268 − (−2239.3991) = 23.172 eV. The error bar is √(0.017² + 0.034² + 0.002²), which is rounded to 0.04 eV.

Against the pure elements, with E_F = 0, E_f = 23.189 + (0.183) + (−21.035) + (−1)(1.947) = 0.39 ± 0.04 eV. It becomes 0.39 + (0.14) = 0.53 eV when fixed by the rival phases.

##### Its transition levels

Of these states, that at −1 is lowest for every Fermi level in the gap.

#### The Ag interstitial, from void 2

##### Charge +1

VASP printed this energy after each step of the relaxation, in eV, and then these last iterations.

```
   1 F= -.22623156E+04 E0= -.22623156E+04  d E =-.393379E-20
   1 F= -.22624579E+04 E0= -.22624579E+04  d E =-.226246E+04
   2 F= -.22624909E+04 E0= -.22624909E+04  d E =-.226249E+04
   3 F= -.22625062E+04 E0= -.22625062E+04  d E =-.226251E+04
   4 F= -.22625160E+04 E0= -.22625160E+04  d E =-.226252E+04
   5 F= -.22625221E+04 E0= -.22625221E+04  d E =-.226252E+04
   6 F= -.22625270E+04 E0= -.22625270E+04  d E =-.226253E+04
   7 F= -.22625292E+04 E0= -.22625292E+04  d E =-.226253E+04
   8 F= -.22625266E+04 E0= -.22625266E+04  d E =-.226253E+04
   9 F= -.22625304E+04 E0= -.22625304E+04  d E =-.226253E+04
   1 F= -.22625298E+04 E0= -.22625298E+04  d E =-.629167E-20

       N       E                     dE             d eps       ncg     rms          rms(c)
...
DAV:   3    -0.226252571717E+04    0.51712E-01   -0.34855E-01  1040   0.132E+00    0.146E+00
DAV:   4    -0.226253156608E+04   -0.58489E-02   -0.16183E-01  1096   0.784E-01    0.695E-01
DAV:   5    -0.226253001501E+04    0.15511E-02   -0.43010E-02  1160   0.393E-01    0.319E-01
DAV:   6    -0.226252997691E+04    0.38101E-04   -0.88164E-03  1016   0.178E-01    0.218E-01
DAV:   7    -0.226252980229E+04    0.17462E-03   -0.34199E-03   968   0.101E-01    0.140E-01
DAV:   8    -0.226252975582E+04    0.46476E-04   -0.12766E-03   864   0.667E-02
   1 F= -.22625298E+04 E0= -.22625298E+04  d E =-.629167E-20

  free  energy   TOTEN  =     -2262.52975582 eV
  energy  without entropy=    -2262.52975582  energy(sigma->0) =    -2262.52975582
```

At this charge every ion could keep its nominal one. It started from PET-MAD's structure, slightly shaken. In 11 steps F fell by 0.21 eV, E0 ended at −2262.5298 eV, and the largest force ended at 0.047 eV/Å. Its electrons are even in number, and this run had no unpaired spins. The relaxation and the second sampling of k took 37 min of wall time on 16 CPU cores.

Its atoms are O 1 to 36, Na 37 to 50, K 51 to 64, Ag 65 to 79, Hg 80 to 95 and Tl 96 to 109. These are the relaxed atoms nearest to the defect, and any others that moved far.

| Atom | From the defect (Å) | Offset x, y, z (Å) | Moved (Å) |
|---|---|---|---|
| Ag79 (the defect's) | 0.00 | 0.00 0.00 0.00 |  |
| O7 | 2.29 | −2.18 0.66 0.22 | 0.65 |
| Ag67 | 2.68 | 1.21 0.03 −2.39 | 0.45 |
| Tl103 | 2.73 | 0.79 −1.08 2.39 | 0.24 |
| Ag70 | 2.80 | 2.61 −1.01 −0.19 | 0.18 |
| Na42 | 2.96 | −1.61 2.05 −1.41 | 0.17 |
| Ag73 | 2.99 | 2.22 1.17 1.61 | 0.10 |
| Hg87 | 3.02 | −2.67 −0.95 −1.03 | 0.21 |
| O14 | 3.14 | −0.81 0.69 −2.96 | 0.08 |
| K59 | 3.19 | −0.96 1.99 2.29 | 0.23 |
| O31 | 3.28 | −1.44 −1.22 2.68 | 0.21 |
| K61 | 3.56 | −1.03 −3.35 0.65 | 0.14 |
| Tl102 | 3.71 | 1.35 −2.95 −1.80 | 0.08 |
| Tl100 | 3.96 | 0.84 3.81 −0.69 | 0.07 |

VASP's levels round the last filled one were these, in eV.

```
 k-point     1 :       0.1880   -0.1880   -0.2920
  band No.  band energies     occupation
    470       1.5460      2.00000
    471       1.5818      2.00000
    472       1.8529      2.00000
    473       1.9253      2.00000
    474       2.1027      2.00000
    475       2.2023      2.00000
    476       3.1292      0.00000
    477       3.2734      0.00000
    478       3.3960      0.00000
    479       3.5354      0.00000
    480       3.5651      0.00000
    481       3.6630      0.00000
```

The mean potential at the atoms differs from the perfect cell's so that −0.092 eV is added to each, and the perfect cell's highest filled level, 2.113 eV, is taken away. The shares are from VASP's projections on the atoms.

| Band | Level (eV) | Filling | Atoms spanned | Largest shares |
|---|---|---|---|---|
| 475 | 0.00 | 1.00 | 51.7 | O4 5%, Hg82 3%, Tl102 3% |
| 476 | 0.92 | 0.00 | 55.5 | Ag76 4%, Hg81 3%, Ag69 3% |

VASP's potentials at the atoms were these, in eV.

```
       1 -75.9396       2 -75.8973       3 -75.8013       4 -74.8942       5 -75.3076
       6 -74.7690       7 -76.1985       8 -76.1773       9 -75.3615      10 -76.5093
      11 -76.0171      12 -75.6422      13 -74.8665      14 -75.6730      15 -75.2953
      16 -74.9880      17 -75.6670      18 -75.4376      19 -75.9651      20 -75.8393
      21 -75.7793      22 -74.9092      23 -75.2122      24 -74.7308      25 -75.7255
      26 -76.2311      27 -75.6366      28 -76.5316      29 -76.0326      30 -75.7719
      31 -75.0196      32 -75.5027      33 -75.4283      34 -75.0136      35 -75.6333
      36 -75.4061      37 -50.1976      38 -50.3424      39 -50.1980      40 -50.0406
      41 -51.1274      42 -50.3482      43 -50.1954      44 -50.0886      45 -50.4044
      46 -50.2736      47 -50.0595      48 -50.8735      49 -50.3885      50 -50.1849
      51 -14.7867      52 -14.3665      53 -13.9107      54 -14.0475      55 -14.3083
      56 -13.9852      57 -14.9274      58 -14.8810      59 -14.3899      60 -13.9325
      61 -14.1126      62 -14.2001      63 -13.8365      64 -14.8432      65 -81.4417
      66 -81.2509      67 -81.2861      68 -81.5019      69 -81.8679      70 -81.3881
      71 -81.2292      72 -81.4222      73 -81.4236      74 -81.0191      75 -81.4087
      76 -81.8572      77 -81.3174      78 -81.2136      79 -81.4602      80 -46.9060
      81 -46.5521      82 -46.0359      83 -45.9220      84 -46.7673      85 -46.1945
      86 -46.3888      87 -46.2926      88 -46.9591      89 -46.4439      90 -46.1421
      91 -46.0048      92 -46.7728      93 -46.1687      94 -46.2959      95 -46.1620
      96 -92.2005      97 -92.6103      98 -92.2266      99 -92.0847     100 -92.1227
     101 -92.4145     102 -92.0121     103 -92.4519     104 -92.5795     105 -92.2700
     106 -91.9831     107 -92.0563     108 -92.5049     109 -92.0154
```

The point-charge model gives +0.103 eV for the images. Beyond 6.47 Å the 44 far atoms' potentials differ from the model's by −0.090 V, with a scatter of 0.033 V. So E_corr = 0.103 − (+1)(−0.090) = +0.193 eV.

E_defect − E_perfect = −2262.5298 − (−2239.5243) = −23.005 eV.

With the second sampling of k the same atoms gave this.

```
   1 F= -.22624096E+04 E0= -.22624096E+04  d E =-.208442E-29
```

There the difference is −2262.4097 − (−2239.3991) = −23.011 eV. The error bar is √(0.005² + 0.033² + 0.001²), which is rounded to 0.04 eV.

Against the pure elements, with E_F = 0, E_f = −23.005 + (0.193) − (−21.035) + (+1)(1.947) = 0.17 ± 0.04 eV. It becomes 0.17 − (0.14) = 0.03 eV when fixed by the rival phases.

##### Charge 0

VASP printed this energy after each step of the relaxation, in eV, and then these last iterations.

```
   1 F= -.22592237E+04 E0= -.22592234E+04  d E =-.622966E-03  mag=     0.9832
   1 F= -.22593634E+04 E0= -.22593632E+04  d E =-.225936E+04  mag=     0.9895
   2 F= -.22594048E+04 E0= -.22594047E+04  d E =-.225940E+04  mag=     0.9931
   3 F= -.22594299E+04 E0= -.22594298E+04  d E =-.225943E+04  mag=     0.9966
   4 F= -.22594435E+04 E0= -.22594434E+04  d E =-.225944E+04  mag=     0.9979
   5 F= -.22594547E+04 E0= -.22594547E+04  d E =-.225945E+04  mag=     0.9978
   6 F= -.22594594E+04 E0= -.22594594E+04  d E =-.225946E+04  mag=     0.9978
   7 F= -.22594629E+04 E0= -.22594628E+04  d E =-.225946E+04  mag=     0.9982
   8 F= -.22594656E+04 E0= -.22594656E+04  d E =-.225947E+04  mag=     0.9987
   9 F= -.22594675E+04 E0= -.22594674E+04  d E =-.225947E+04  mag=     0.9989
  10 F= -.22594631E+04 E0= -.22594631E+04  d E =-.225946E+04  mag=     0.9995
  11 F= -.22594693E+04 E0= -.22594693E+04  d E =-.225947E+04  mag=     0.9993
  12 F= -.22594501E+04 E0= -.22594500E+04  d E =-.225945E+04  mag=     0.9975
  13 F= -.22594699E+04 E0= -.22594699E+04  d E =-.225947E+04  mag=     0.9990
  14 F= -.22594686E+04 E0= -.22594686E+04  d E =-.225947E+04  mag=     0.9995
  15 F= -.22594713E+04 E0= -.22594713E+04  d E =-.225947E+04  mag=     0.9992
   1 F= -.22594716E+04 E0= -.22594716E+04  d E =-.403450E-04  mag=     0.9992

       N       E                     dE             d eps       ncg     rms          rms(c)
...
DAV:   2    -0.225948569736E+04    0.64231E-01   -0.31230E-01  2024   0.136E+00    0.110E+00
DAV:   3    -0.225947202402E+04    0.13673E-01   -0.72429E-02  2144   0.648E-01    0.712E-01
DAV:   4    -0.225947259196E+04   -0.56794E-03   -0.41965E-02  2176   0.378E-01    0.354E-01
DAV:   5    -0.225947167801E+04    0.91395E-03   -0.10498E-02  2248   0.215E-01    0.143E-01
DAV:   6    -0.225947164363E+04    0.34384E-04   -0.27421E-03  1848   0.102E-01    0.101E-01
DAV:   7    -0.225947158218E+04    0.61450E-04   -0.91926E-04  1528   0.581E-02
   1 F= -.22594716E+04 E0= -.22594716E+04  d E =-.403450E-04  mag=     0.9992

  free  energy   TOTEN  =     -2259.47158218 eV
  energy  without entropy=    -2259.47154183  energy(sigma->0) =    -2259.47156201
```

It started from PET-MAD's structure, with the bonds round one or two ions bent to hold the extra charge, slightly shaken. In 17 steps F fell by 0.25 eV, E0 ended at −2259.4716 eV, and the largest force ended at 0.026 eV/Å. The cell's moment is 1.00 μB. The relaxation and the second sampling of k took 63 min of wall time on 16 CPU cores.

Its atoms are O 1 to 36, Na 37 to 50, K 51 to 64, Ag 65 to 79, Hg 80 to 95 and Tl 96 to 109. These are the relaxed atoms nearest to the defect, and any others that moved far or hold much spin, with the moments that VASP found in their spheres.

| Atom | From the defect (Å) | Offset x, y, z (Å) | Moved (Å) | Moment (μB) |
|---|---|---|---|---|
| Ag79 (the defect's) | 0.00 | 0.00 0.00 0.00 |  | 0.01 |
| O7 | 2.28 | −2.17 0.64 0.24 | 0.67 | 0.01 |
| Ag67 | 2.67 | 1.24 0.10 −2.37 | 0.48 | 0.01 |
| Tl103 | 2.74 | 0.78 −1.05 2.40 | 0.23 | 0.00 |
| Ag70 | 2.81 | 2.62 −1.00 −0.19 | 0.16 | 0.01 |
| Na42 | 2.98 | −1.65 2.04 −1.40 | 0.17 | 0.00 |
| Ag73 | 3.00 | 2.22 1.18 1.63 | 0.09 | 0.00 |
| Hg87 | 3.03 | −2.69 −0.95 −1.03 | 0.21 | 0.00 |
| O14 | 3.09 | −0.80 0.68 −2.90 | 0.07 | 0.01 |
| K59 | 3.20 | −0.98 2.00 2.30 | 0.23 | 0.00 |
| O31 | 3.29 | −1.44 −1.21 2.70 | 0.21 | 0.00 |
| K61 | 3.55 | −1.04 −3.33 0.66 | 0.12 | 0.00 |
| Tl102 | 3.71 | 1.36 −2.95 −1.79 | 0.06 | 0.01 |
| Tl100 | 3.96 | 0.84 3.81 −0.67 | 0.07 | 0.00 |

VASP's levels round the last filled one were these, in eV.

```
 spin component 1
 k-point     1 :       0.1880   -0.1880   -0.2920
  band No.  band energies     occupation
    471       1.5681      1.00000
    472       1.8456      1.00000
    473       1.9181      1.00000
    474       2.0866      1.00000
    475       2.1854      1.00000
    476       2.9856      0.99961
    477       3.2431      0.00000
    478       3.3267      0.00000
    479       3.4980      0.00000
    480       3.5285      0.00000
    481       3.6284      0.00000
    482       3.7402      0.00000
 spin component 2
 k-point     1 :       0.1880   -0.1880   -0.2920
  band No.  band energies     occupation
    470       1.5301      1.00000
    471       1.5790      1.00000
    472       1.8607      1.00000
    473       1.9315      1.00000
    474       2.1006      1.00000
    475       2.1999      1.00000
    476       3.0805      0.00039
    477       3.2688      0.00000
    478       3.3809      0.00000
    479       3.5257      0.00000
    480       3.5544      0.00000
    481       3.6541      0.00000
```

The mean potential at the atoms differs from the perfect cell's so that −0.100 eV is added to each, and the perfect cell's highest filled level, 2.113 eV, is taken away. The shares are from VASP's projections on the atoms.

| Spin | Band | Level (eV) | Filling | Atoms spanned | Largest shares |
|---|---|---|---|---|---|
| up | 476 | 0.77 | 1.00 | 45.8 | Hg81 5%, O30 4%, Ag76 4% |
| up | 477 | 1.03 | 0.00 | 55.1 | Ag67 6%, Hg93 4%, Tl102 3% |
| down | 475 | −0.01 | 1.00 | 50.6 | O4 5%, Tl102 4%, Hg82 3% |
| down | 476 | 0.87 | 0.00 | 51.1 | Hg81 4%, O30 4%, Ag76 4% |

The orbital that holds the electron, or part of it, spans 45.8 atoms and lies near the conduction band's edge, so the electron has gone to the band. From this start the defect doesn't localise that carrier, so this isn't counted as a charge state of its own. The carrier is taken as free, which leaves out any weaker binding.

##### Its transition levels

Only charge +1 counts as a state of its own, so no level is found.

#### The Ag-on-K antisite, on site K1

##### Charge 0

VASP printed this energy after each step of the relaxation, in eV, and then these last iterations.

```
   1 F= -.22528528E+04 E0= -.22528528E+04  d E =-.101548E-21
   1 F= -.22529568E+04 E0= -.22529568E+04  d E =-.225296E+04
   2 F= -.22530018E+04 E0= -.22530018E+04  d E =-.225300E+04
   3 F= -.22530222E+04 E0= -.22530222E+04  d E =-.225302E+04
   4 F= -.22530372E+04 E0= -.22530372E+04  d E =-.225304E+04
   5 F= -.22530459E+04 E0= -.22530459E+04  d E =-.225305E+04
   6 F= -.22530515E+04 E0= -.22530515E+04  d E =-.225305E+04
   7 F= -.22530544E+04 E0= -.22530544E+04  d E =-.225305E+04
   8 F= -.22530578E+04 E0= -.22530578E+04  d E =-.225306E+04
   9 F= -.22530587E+04 E0= -.22530587E+04  d E =-.225306E+04
   1 F= -.22530601E+04 E0= -.22530601E+04  d E =-.423535E-24
   1 F= -.22530136E+04 E0= -.22530136E+04  d E =-.159898E-24
   1 F= -.22530605E+04 E0= -.22530605E+04  d E =-.246412E-24

       N       E                     dE             d eps       ncg     rms          rms(c)
...
DAV:   6    -0.225306204997E+04    0.26829E-02   -0.35263E-01  1120   0.107E+00    0.114E+00
DAV:   7    -0.225306354558E+04   -0.14956E-02   -0.77187E-02  1072   0.493E-01    0.698E-01
DAV:   8    -0.225306053971E+04    0.30059E-02   -0.29837E-02  1208   0.344E-01    0.268E-01
DAV:   9    -0.225306036706E+04    0.17265E-03   -0.74637E-03   968   0.156E-01    0.120E-01
DAV:  10    -0.225306053014E+04   -0.16308E-03   -0.31434E-03   968   0.843E-02    0.835E-02
DAV:  11    -0.225306048817E+04    0.41970E-04   -0.46991E-04   632   0.433E-02
   1 F= -.22530605E+04 E0= -.22530605E+04  d E =-.246412E-24

  free  energy   TOTEN  =     -2253.06048817 eV
  energy  without entropy=    -2253.06048817  energy(sigma->0) =    -2253.06048817
```

At this charge every ion could keep its nominal one. It started from PET-MAD's structure, slightly shaken. In 13 steps F fell by 0.21 eV, E0 ended at −2253.0605 eV, and the largest force ended at 0.051 eV/Å. Its electrons are even in number, and this run had no unpaired spins. The relaxation and the second sampling of k took 78 min of wall time on 16 CPU cores.

Its atoms are O 1 to 36, Na 37 to 50, K 51 to 63, Ag 64 to 78, Hg 79 to 94 and Tl 95 to 108. These are the relaxed atoms nearest to the defect, and any others that moved far.

| Atom | From the defect (Å) | Offset x, y, z (Å) | Moved (Å) |
|---|---|---|---|
| Ag64 (the defect's) | 0.00 | 0.00 0.00 0.00 | 0.42 |
| O1 | 2.13 | −0.04 1.47 −1.54 | 1.40 |
| O16 | 2.14 | −0.20 −2.02 0.67 | 0.16 |
| Hg84 | 3.00 | −1.43 1.06 2.42 | 0.15 |
| Ag78 | 3.01 | −2.42 −1.40 1.12 | 0.08 |
| Ag68 | 3.08 | 1.48 1.69 2.10 | 0.36 |
| K51 | 3.16 | −1.01 −2.17 −2.07 | 0.08 |
| O28 | 3.30 | −3.11 −0.61 −0.94 | 0.13 |
| Hg79 | 3.37 | −1.81 1.36 −2.50 | 0.49 |
| Tl97 | 3.45 | 1.90 −2.84 0.49 | 0.08 |
| Na43 | 3.49 | 0.34 −1.77 2.98 | 0.05 |
| K55 | 3.50 | 2.53 1.10 −2.15 | 0.29 |
| O14 | 3.72 | 0.82 0.36 3.61 | 0.03 |
| Hg85 | 3.74 | 3.41 −0.35 1.51 | 0.11 |

VASP's levels round the last filled one were these, in eV.

```
 k-point     1 :       0.1880   -0.1880   -0.2920
  band No.  band energies     occupation
    467       1.5395      2.00000
    468       1.5917      2.00000
    469       1.8223      2.00000
    470       1.8988      2.00000
    471       2.0836      2.00000
    472       2.1690      2.00000
    473       3.1124      0.00000
    474       3.2871      0.00000
    475       3.3887      0.00000
    476       3.4882      0.00000
    477       3.6036      0.00000
    478       3.6594      0.00000
```

The mean potential at the atoms differs from the perfect cell's so that −0.051 eV is added to each, and the perfect cell's highest filled level, 2.113 eV, is taken away. The shares are from VASP's projections on the atoms.

| Band | Level (eV) | Filling | Atoms spanned | Largest shares |
|---|---|---|---|---|
| 472 | 0.01 | 1.00 | 52.3 | Tl104 4%, O22 4%, O34 4% |
| 473 | 0.95 | 0.00 | 49.6 | Ag76 4%, Tl96 4%, Tl103 4% |

E_defect − E_perfect = −2253.0605 − (−2239.5243) = −13.536 eV.

With the second sampling of k the same atoms gave this.

```
   1 F= -.22529423E+04 E0= -.22529423E+04  d E =-.123098E-22
```

There the difference is −2252.9423 − (−2239.3991) = −13.543 eV. The error bar is √(0.007² + 0.001²), which is rounded to 0.01 eV.

Against the pure elements, with E_F = 0, E_f = −13.536 + (−5.710) − (−21.035) = 1.79 ± 0.01 eV. It becomes 1.79 + (−1.18) − (0.14) = 0.47 eV when fixed by the rival phases.

##### Charge −1

VASP printed this energy after each step of the relaxation, in eV, and then these last iterations.

```
   1 F= -.22491885E+04 E0= -.22491885E+04  d E =-.684329E-14  mag=     1.0000
   1 F= -.22496947E+04 E0= -.22496947E+04  d E =-.224969E+04  mag=     1.0000
   2 F= -.22497759E+04 E0= -.22497759E+04  d E =-.224978E+04  mag=     1.0000
   3 F= -.22499239E+04 E0= -.22499239E+04  d E =-.224992E+04  mag=     1.0000
   4 F= -.22499640E+04 E0= -.22499640E+04  d E =-.224996E+04  mag=     1.0000
   5 F= -.22499843E+04 E0= -.22499843E+04  d E =-.224998E+04  mag=     1.0000
   6 F= -.22499973E+04 E0= -.22499973E+04  d E =-.225000E+04  mag=     1.0000
   7 F= -.22500065E+04 E0= -.22500065E+04  d E =-.225001E+04  mag=     1.0000
   8 F= -.22500117E+04 E0= -.22500117E+04  d E =-.225001E+04  mag=     1.0000
   9 F= -.22500159E+04 E0= -.22500159E+04  d E =-.225002E+04  mag=     1.0000
  10 F= -.22500193E+04 E0= -.22500192E+04  d E =-.225002E+04  mag=     0.9999
  11 F= -.22500206E+04 E0= -.22500206E+04  d E =-.225002E+04  mag=     0.9999
  12 F= -.22500228E+04 E0= -.22500228E+04  d E =-.225002E+04  mag=     0.9999
  13 F= -.22500233E+04 E0= -.22500233E+04  d E =-.225002E+04  mag=     1.0000
  14 F= -.22500245E+04 E0= -.22500245E+04  d E =-.225002E+04  mag=     0.9999
   1 F= -.22500236E+04 E0= -.22500236E+04  d E =-.306860E-05  mag=     0.9999

       N       E                     dE             d eps       ncg     rms          rms(c)
...
DAV:   3    -0.225001607110E+04    0.47699E-01   -0.34463E-01  2056   0.122E+00    0.142E+00
DAV:   4    -0.225002515924E+04   -0.90881E-02   -0.15917E-01  2224   0.740E-01    0.666E-01
DAV:   5    -0.225002374626E+04    0.14130E-02   -0.34181E-02  2256   0.353E-01    0.338E-01
DAV:   6    -0.225002383006E+04   -0.83805E-04   -0.93568E-03  1936   0.172E-01    0.196E-01
DAV:   7    -0.225002359449E+04    0.23558E-03   -0.24782E-03  1936   0.997E-02    0.124E-01
DAV:   8    -0.225002357849E+04    0.15999E-04   -0.14384E-03  1624   0.697E-02
   1 F= -.22500236E+04 E0= -.22500236E+04  d E =-.306860E-05  mag=     0.9999

  free  energy   TOTEN  =     -2250.02357849 eV
  energy  without entropy=    -2250.02357542  energy(sigma->0) =    -2250.02357695
```

It started from the perfect crystal's positions, with the bonds round one or two ions bent to hold the extra charge, slightly shaken. In 16 steps F fell by 0.84 eV, E0 ended at −2250.0236 eV, and the largest force ended at 0.049 eV/Å. The cell's moment is 1.00 μB. The relaxation and the second sampling of k took 54 min of wall time on 16 CPU cores.

Its atoms are O 1 to 36, Na 37 to 50, K 51 to 63, Ag 64 to 78, Hg 79 to 94 and Tl 95 to 108. These are the relaxed atoms nearest to the defect, and any others that moved far or hold much spin, with the moments that VASP found in their spheres.

| Atom | From the defect (Å) | Offset x, y, z (Å) | Moved (Å) | Moment (μB) |
|---|---|---|---|---|
| Ag64 (the defect's) | 0.00 | 0.00 0.00 0.00 | 0.27 | 0.06 |
| O16 | 2.31 | −0.53 −2.21 0.45 | 0.12 | 0.03 |
| O1 | 2.34 | −0.24 0.56 −2.26 | 0.56 | 0.01 |
| Ag68 | 2.87 | 1.13 1.66 2.05 | 0.27 | 0.03 |
| Hg84 | 2.90 | −1.70 0.90 2.17 | 0.24 | 0.01 |
| Hg85 | 3.15 | 2.89 −0.39 1.20 | 0.36 | 0.02 |
| Ag78 | 3.20 | −2.66 −1.52 0.90 | 0.08 | 0.01 |
| K51 | 3.31 | −1.22 −2.17 −2.19 | 0.10 | 0.00 |
| Na43 | 3.38 | 0.03 −1.90 2.80 | 0.06 | 0.00 |
| Tl97 | 3.40 | 1.57 −2.99 0.31 | 0.07 | 0.00 |
| K55 | 3.41 | 2.32 0.96 −2.31 | 0.28 | 0.01 |
| O14 | 3.57 | 0.50 0.24 3.53 | 0.10 | 0.03 |
| O28 | 3.69 | −3.43 −0.75 −1.15 | 0.16 | 0.00 |
| Hg79 | 3.70 | −2.09 1.05 −2.86 | 0.25 | 0.00 |
| Ag69 | 5.83 | 4.76 −0.91 3.25 | 0.34 | 0.02 |

VASP's levels round the last filled one were these, in eV.

```
 spin component 1
 k-point     1 :       0.1880   -0.1880   -0.2920
  band No.  band energies     occupation
    468       1.5729      1.00000
    469       1.8445      1.00000
    470       1.8858      1.00000
    471       2.0554      1.00000
    472       2.1492      1.00000
    473       2.8491      0.99997
    474       3.1542      0.00000
    475       3.3318      0.00000
    476       3.4290      0.00000
    477       3.5948      0.00000
    478       3.6292      0.00000
    479       3.7073      0.00000
 spin component 2
 k-point     1 :       0.1880   -0.1880   -0.2920
  band No.  band energies     occupation
    467       1.5309      1.00000
    468       1.5887      1.00000
    469       1.8575      1.00000
    470       1.8981      1.00000
    471       2.0719      1.00000
    472       2.1644      1.00000
    473       2.9637      0.00003
    474       3.1972      0.00000
    475       3.3649      0.00000
    476       3.4579      0.00000
    477       3.6190      0.00000
    478       3.6517      0.00000
```

The mean potential at the atoms differs from the perfect cell's so that −0.055 eV is added to each, and the perfect cell's highest filled level, 2.113 eV, is taken away. The shares are from VASP's projections on the atoms.

| Spin | Band | Level (eV) | Filling | Atoms spanned | Largest shares |
|---|---|---|---|---|---|
| up | 473 | 0.68 | 1.00 | 35.9 | Ag64 9%, Ag68 6%, Tl96 5% |
| up | 474 | 0.99 | 0.00 | 49.9 | Hg84 5%, Ag76 5%, Ag68 4% |
| down | 472 | 0.00 | 1.00 | 53.6 | Tl97 4%, O22 3%, Tl104 3% |
| down | 473 | 0.80 | 0.00 | 40.7 | Ag64 8%, Ag68 5%, Tl96 5% |

The orbital that holds the electron, or part of it, spans 35.9 atoms and lies near the conduction band's edge, so the electron has gone to the band. From this start the defect doesn't localise that carrier, so this isn't counted as a charge state of its own. The carrier is taken as free, which leaves out any weaker binding.

##### Its transition levels

Only charge 0 counts as a state of its own, so no level is found.

#### The Ag-on-Na antisite, on site Na6

##### Charge 0

VASP printed this energy after each step of the relaxation, in eV, and then these last iterations.

```
   1 F= -.22550546E+04 E0= -.22550546E+04  d E =-.815694E-15
   1 F= -.22551020E+04 E0= -.22551020E+04  d E =-.225510E+04
   2 F= -.22551167E+04 E0= -.22551167E+04  d E =-.225512E+04
   3 F= -.22551247E+04 E0= -.22551247E+04  d E =-.225512E+04
   4 F= -.22551306E+04 E0= -.22551306E+04  d E =-.225513E+04
   5 F= -.22551374E+04 E0= -.22551374E+04  d E =-.225514E+04
   6 F= -.22551403E+04 E0= -.22551403E+04  d E =-.225514E+04
   7 F= -.22551437E+04 E0= -.22551437E+04  d E =-.225514E+04
   8 F= -.22551438E+04 E0= -.22551438E+04  d E =-.225514E+04
   9 F= -.22551459E+04 E0= -.22551459E+04  d E =-.225515E+04
   1 F= -.22551465E+04 E0= -.22551465E+04  d E =-.164726E-12

       N       E                     dE             d eps       ncg     rms          rms(c)
...
DAV:   4    -0.225514998243E+04   -0.66854E-02   -0.19313E-01  1064   0.866E-01    0.711E-01
DAV:   5    -0.225514631316E+04    0.36693E-02   -0.37699E-02  1152   0.386E-01    0.360E-01
DAV:   6    -0.225514704530E+04   -0.73214E-03   -0.22943E-02   968   0.231E-01    0.221E-01
DAV:   7    -0.225514647484E+04    0.57046E-03   -0.23393E-03   960   0.115E-01    0.149E-01
DAV:   8    -0.225514648342E+04   -0.85790E-05   -0.52701E-03   872   0.115E-01    0.106E-01
DAV:   9    -0.225514646500E+04    0.18422E-04   -0.83064E-04   704   0.554E-02
   1 F= -.22551465E+04 E0= -.22551465E+04  d E =-.164726E-12

  free  energy   TOTEN  =     -2255.14646500 eV
  energy  without entropy=    -2255.14646500  energy(sigma->0) =    -2255.14646500
```

At this charge every ion could keep its nominal one. It started from PET-MAD's structure, slightly shaken. In 11 steps F fell by 0.09 eV, E0 ended at −2255.1465 eV, and the largest force ended at 0.036 eV/Å. Its electrons are even in number, and this run had no unpaired spins. The relaxation and the second sampling of k took 45 min of wall time on 16 CPU cores.

Its atoms are O 1 to 36, Na 37 to 49, K 50 to 63, Ag 64 to 78, Hg 79 to 94 and Tl 95 to 108. These are the relaxed atoms nearest to the defect, and any others that moved far.

| Atom | From the defect (Å) | Offset x, y, z (Å) | Moved (Å) |
|---|---|---|---|
| Ag64 (the defect's) | 0.00 | 0.00 0.00 0.00 | 0.48 |
| O14 | 2.11 | 1.15 −1.36 −1.13 | 0.23 |
| O30 | 2.14 | −1.39 1.54 0.51 | 0.40 |
| O7 | 2.61 | −1.25 −1.09 2.01 | 0.16 |
| Hg84 | 2.87 | −1.59 −0.48 −2.34 | 0.19 |
| Ag68 | 2.97 | 1.75 0.29 −2.38 | 0.06 |
| Hg80 | 3.02 | −1.01 2.58 −1.19 | 0.15 |
| Hg86 | 3.13 | −1.14 −2.79 0.83 | 0.04 |
| Tl99 | 3.24 | 2.51 1.80 0.95 | 0.09 |
| Ag67 | 3.51 | 2.83 −2.07 −0.01 | 0.23 |
| Na41 | 3.52 | −2.07 1.02 2.66 | 0.06 |
| Hg89 | 3.71 | −3.62 −0.51 0.65 | 0.08 |
| K58 | 3.78 | 0.70 −0.17 3.71 | 0.20 |
| Na42 | 3.88 | 0.46 −3.42 −1.76 | 0.06 |

VASP's levels round the last filled one were these, in eV.

```
 k-point     1 :       0.1880   -0.1880   -0.2920
  band No.  band energies     occupation
    467       1.5420      2.00000
    468       1.6500      2.00000
    469       1.8877      2.00000
    470       1.9439      2.00000
    471       2.0852      2.00000
    472       2.1842      2.00000
    473       3.1103      0.00000
    474       3.3045      0.00000
    475       3.3698      0.00000
    476       3.5158      0.00000
    477       3.6134      0.00000
    478       3.6752      0.00000
```

The mean potential at the atoms differs from the perfect cell's so that −0.044 eV is added to each, and the perfect cell's highest filled level, 2.113 eV, is taken away. The shares are from VASP's projections on the atoms.

| Band | Level (eV) | Filling | Atoms spanned | Largest shares |
|---|---|---|---|---|
| 472 | 0.03 | 1.00 | 53.8 | Tl97 4%, O16 3%, Hg85 3% |
| 473 | 0.95 | 0.00 | 45.9 | Tl103 5%, Hg80 4%, O30 4% |

E_defect − E_perfect = −2255.1465 − (−2239.5243) = −15.622 eV.

With the second sampling of k the same atoms gave this.

```
   1 F= -.22550019E+04 E0= -.22550019E+04  d E =-.486768E-24
```

There the difference is −2255.0019 − (−2239.3991) = −15.603 eV. The error bar is √(0.019² + 0.001²), which is rounded to 0.02 eV.

Against the pure elements, with E_F = 0, E_f = −15.622 + (−3.278) − (−21.035) = 2.14 ± 0.02 eV. It becomes 2.14 + (−1.31) − (0.14) = 0.69 eV when fixed by the rival phases.

##### Charge −1

VASP printed this energy after each step of the relaxation, in eV, and then these last iterations.

```
   1 F= -.22517334E+04 E0= -.22517334E+04  d E =-.137419E-03  mag=     0.9966
   1 F= -.22519804E+04 E0= -.22519804E+04  d E =-.225198E+04  mag=     0.9992
   2 F= -.22520442E+04 E0= -.22520442E+04  d E =-.225204E+04  mag=     0.9996
   3 F= -.22520636E+04 E0= -.22520636E+04  d E =-.225206E+04  mag=     0.9998
   4 F= -.22520760E+04 E0= -.22520760E+04  d E =-.225208E+04  mag=     0.9999
   5 F= -.22520827E+04 E0= -.22520827E+04  d E =-.225208E+04  mag=     0.9999
   6 F= -.22520873E+04 E0= -.22520873E+04  d E =-.225209E+04  mag=     0.9999
   7 F= -.22520911E+04 E0= -.22520911E+04  d E =-.225209E+04  mag=     0.9999
   8 F= -.22520931E+04 E0= -.22520931E+04  d E =-.225209E+04  mag=     0.9999
   9 F= -.22520952E+04 E0= -.22520952E+04  d E =-.225210E+04  mag=     1.0000
   1 F= -.22520961E+04 E0= -.22520961E+04  d E =-.322405E-05  mag=     0.9999
   1 F= -.22518969E+04 E0= -.22518969E+04  d E =-.430388E-06  mag=     1.0000
   1 F= -.22520946E+04 E0= -.22520946E+04  d E =-.297920E-05  mag=     0.9999

       N       E                     dE             d eps       ncg     rms          rms(c)
...
DAV:   7    -0.225209826122E+04    0.17625E-01   -0.44875E-01  2440   0.122E+00    0.138E+00
DAV:   8    -0.225209925839E+04   -0.99717E-03   -0.17323E-01  2328   0.733E-01    0.761E-01
DAV:   9    -0.225209465475E+04    0.46036E-02   -0.36415E-02  2272   0.373E-01    0.341E-01
DAV:  10    -0.225209486156E+04   -0.20681E-03   -0.19667E-02  2120   0.212E-01    0.205E-01
DAV:  11    -0.225209480792E+04    0.53636E-04   -0.30740E-03  1976   0.106E-01    0.134E-01
DAV:  12    -0.225209464746E+04    0.16047E-03   -0.14132E-03  1752   0.697E-02
   1 F= -.22520946E+04 E0= -.22520946E+04  d E =-.297920E-05  mag=     0.9999

  free  energy   TOTEN  =     -2252.09464746 eV
  energy  without entropy=    -2252.09464448  energy(sigma->0) =    -2252.09464597
```

It started from the perfect crystal's positions, with the bonds round one or two ions bent to hold the extra charge, slightly shaken. In 13 steps F fell by 0.36 eV, E0 ended at −2252.0947 eV, and the largest force ended at 0.058 eV/Å. The cell's moment is 1.00 μB. The relaxation and the second sampling of k took 76 min of wall time on 16 CPU cores.

Its atoms are O 1 to 36, Na 37 to 49, K 50 to 63, Ag 64 to 78, Hg 79 to 94 and Tl 95 to 108. These are the relaxed atoms nearest to the defect, and any others that moved far or hold much spin, with the moments that VASP found in their spheres.

| Atom | From the defect (Å) | Offset x, y, z (Å) | Moved (Å) | Moment (μB) |
|---|---|---|---|---|
| Ag64 (the defect's) | 0.00 | 0.00 0.00 0.00 | 0.38 | 0.01 |
| O14 | 2.32 | 0.65 −1.57 −1.58 | 0.11 | 0.02 |
| O30 | 2.33 | −2.06 1.08 −0.06 | 0.09 | 0.06 |
| O7 | 2.45 | −1.40 −1.28 1.55 | 0.12 | 0.01 |
| Tl99 | 2.79 | 2.16 1.63 0.69 | 0.07 | 0.00 |
| Ag68 | 3.03 | 1.21 0.13 −2.77 | 0.21 | 0.02 |
| Hg80 | 3.15 | −1.48 2.19 −1.71 | 0.09 | 0.04 |
| Hg84 | 3.26 | −1.74 −0.71 −2.67 | 0.05 | 0.02 |
| Ag67 | 3.30 | 2.35 −2.27 −0.45 | 0.17 | 0.00 |
| Hg86 | 3.31 | −1.39 −2.99 0.37 | 0.13 | 0.00 |
| Na41 | 3.40 | −2.40 0.83 2.26 | 0.08 | 0.00 |
| K58 | 3.47 | 0.39 −0.35 3.43 | 0.08 | 0.00 |
| Hg89 | 3.84 | −3.77 −0.66 0.22 | 0.18 | 0.02 |
| Hg87 | 3.97 | −0.50 2.93 2.63 | 0.05 | 0.00 |

VASP's levels round the last filled one were these, in eV.

```
 spin component 1
 k-point     1 :       0.1880   -0.1880   -0.2920
  band No.  band energies     occupation
    468       1.5805      1.00000
    469       1.8657      1.00000
    470       1.9002      1.00000
    471       2.0636      1.00000
    472       2.1377      1.00000
    473       2.9284      0.99998
    474       3.2499      0.00000
    475       3.2965      0.00000
    476       3.5054      0.00000
    477       3.5806      0.00000
    478       3.6628      0.00000
    479       3.6897      0.00000
 spin component 2
 k-point     1 :       0.1880   -0.1880   -0.2920
  band No.  band energies     occupation
    467       1.5414      1.00000
    468       1.5953      1.00000
    469       1.8800      1.00000
    470       1.9147      1.00000
    471       2.0773      1.00000
    472       2.1520      1.00000
    473       3.0433      0.00002
    474       3.2859      0.00000
    475       3.3380      0.00000
    476       3.5271      0.00000
    477       3.6073      0.00000
    478       3.6836      0.00000
```

The mean potential at the atoms differs from the perfect cell's so that −0.052 eV is added to each, and the perfect cell's highest filled level, 2.113 eV, is taken away. The shares are from VASP's projections on the atoms.

| Spin | Band | Level (eV) | Filling | Atoms spanned | Largest shares |
|---|---|---|---|---|---|
| up | 473 | 0.76 | 1.00 | 38.9 | Hg80 6%, O30 5%, Tl103 5% |
| up | 474 | 1.09 | 0.00 | 59.8 | Hg84 4%, Ag74 4%, Ag76 3% |
| down | 472 | −0.01 | 1.00 | 54.1 | Tl104 4%, O34 4%, O22 3% |
| down | 473 | 0.88 | 0.00 | 44.8 | Hg80 5%, O30 5%, Tl103 5% |

The orbital that holds the electron, or part of it, spans 38.9 atoms and lies near the conduction band's edge, so the electron has gone to the band. From this start the defect doesn't localise that carrier, so this isn't counted as a charge state of its own. The carrier is taken as free, which leaves out any weaker binding.

##### Its transition levels

Only charge 0 counts as a state of its own, so no level is found.

#### The Ag-on-Tl antisite, on site Tl3

##### Charge 0

VASP printed this energy after each step of the relaxation, in eV, and then these last iterations.

```
   1 F= -.22062473E+04 E0= -.22062473E+04  d E =-.157999E-24
   1 F= -.22063612E+04 E0= -.22063612E+04  d E =-.220636E+04
   2 F= -.22063859E+04 E0= -.22063859E+04  d E =-.220639E+04
   3 F= -.22063947E+04 E0= -.22063947E+04  d E =-.220639E+04
   4 F= -.22064002E+04 E0= -.22064002E+04  d E =-.220640E+04
   5 F= -.22064036E+04 E0= -.22064036E+04  d E =-.220640E+04
   6 F= -.22064048E+04 E0= -.22064048E+04  d E =-.220640E+04
   7 F= -.22064056E+04 E0= -.22064056E+04  d E =-.220641E+04
   1 F= -.22064050E+04 E0= -.22064050E+04  d E =-.463719E-25

       N       E                     dE             d eps       ncg     rms          rms(c)
...
DAV:   2    -0.220643014786E+04    0.20458E+00   -0.86350E-01   980   0.217E+00    0.205E+00
DAV:   3    -0.220640051827E+04    0.29630E-01   -0.21437E-01  1032   0.100E+00    0.113E+00
DAV:   4    -0.220640624371E+04   -0.57254E-02   -0.10043E-01  1112   0.593E-01    0.539E-01
DAV:   5    -0.220640501250E+04    0.12312E-02   -0.22442E-02  1128   0.286E-01    0.259E-01
DAV:   6    -0.220640513904E+04   -0.12654E-03   -0.61159E-03   944   0.132E-01    0.163E-01
DAV:   7    -0.220640495450E+04    0.18455E-03   -0.15572E-03   864   0.757E-02
   1 F= -.22064050E+04 E0= -.22064050E+04  d E =-.463719E-25

  free  energy   TOTEN  =     -2206.40495450 eV
  energy  without entropy=    -2206.40495450  energy(sigma->0) =    -2206.40495450
```

At this charge every ion could keep its nominal one. It started from PET-MAD's structure, slightly shaken. In 9 steps F fell by 0.16 eV, E0 ended at −2206.4050 eV, and the largest force ended at 0.035 eV/Å. Its electrons are even in number, and this run had no unpaired spins. The relaxation and the second sampling of k took 20 min of wall time on 16 CPU cores.

Its atoms are O 1 to 36, Na 37 to 50, K 51 to 64, Ag 65 to 79, Hg 80 to 95 and Tl 96 to 108. These are the relaxed atoms nearest to the defect, and any others that moved far.

| Atom | From the defect (Å) | Offset x, y, z (Å) | Moved (Å) |
|---|---|---|---|
| Ag72 (the defect's) | 0.00 | 0.00 0.00 0.00 | 0.29 |
| O16 | 2.21 | −2.04 0.77 0.40 | 0.10 |
| O9 | 2.34 | −0.52 −2.27 0.20 | 0.11 |
| O4 | 2.59 | 0.60 −0.07 2.51 | 0.21 |
| Hg86 | 2.77 | 1.47 1.84 1.47 | 0.72 |
| Ag65 | 2.80 | 2.57 0.75 −0.82 | 0.05 |
| Ag66 | 2.93 | 0.60 0.15 −2.87 | 0.03 |
| Na39 | 2.99 | −2.64 −1.39 0.23 | 0.05 |
| Tl96 | 3.09 | −0.84 −2.05 −2.15 | 0.11 |
| Na43 | 3.19 | −1.39 1.09 2.66 | 0.11 |
| K55 | 3.20 | 1.97 −2.18 1.28 | 0.16 |
| K51 | 3.34 | −1.26 3.07 −0.37 | 0.10 |
| K52 | 3.60 | −2.68 0.77 −2.28 | 0.03 |
| K53 | 3.81 | −1.15 −2.08 2.97 | 0.14 |

VASP's levels round the last filled one were these, in eV.

```
 k-point     1 :       0.1880   -0.1880   -0.2920
  band No.  band energies     occupation
    464       1.4783      2.00000
    465       1.5616      2.00000
    466       1.6652      2.00000
    467       1.8021      2.00000
    468       1.8908      2.00000
    469       2.0757      2.00000
    470       2.6788      0.00000
    471       3.1057      0.00000
    472       3.2660      0.00000
    473       3.3327      0.00000
    474       3.5010      0.00000
    475       3.6005      0.00000
```

The mean potential at the atoms differs from the perfect cell's so that +0.042 eV is added to each, and the perfect cell's highest filled level, 2.113 eV, is taken away. The shares are from VASP's projections on the atoms.

| Band | Level (eV) | Filling | Atoms spanned | Largest shares |
|---|---|---|---|---|
| 469 | 0.00 | 1.00 | 37.8 | Tl104 6%, O34 6%, Ag73 5% |
| 470 | 0.61 | 0.00 | 34.2 | Ag72 7%, Hg86 7%, Ag65 6% |

E_defect − E_perfect = −2206.4050 − (−2239.5243) = 33.119 eV.

With the second sampling of k the same atoms gave this.

```
   1 F= -.22063587E+04 E0= -.22063587E+04  d E =-.150200E-16
```

There the difference is −2206.3587 − (−2239.3991) = 33.040 eV. The error bar is √(0.079² + 0.003²), which is rounded to 0.08 eV.

Against the pure elements, with E_F = 0, E_f = 33.119 + (−52.815) − (−21.035) = 1.34 ± 0.08 eV. It becomes 1.34 + (−0.25) − (0.14) = 0.94 eV when fixed by the rival phases.

##### Charge −1

VASP printed this energy after each step of the relaxation, in eV, and then these last iterations.

```
   1 F= -.22032237E+04 E0= -.22032237E+04  d E =-.405045E-11  mag=     1.0000
   1 F= -.22036165E+04 E0= -.22036165E+04  d E =-.220362E+04  mag=     1.0011
   2 F= -.22037010E+04 E0= -.22037010E+04  d E =-.220370E+04  mag=     1.0007
   3 F= -.22037478E+04 E0= -.22037478E+04  d E =-.220375E+04  mag=     0.9994
   4 F= -.22037554E+04 E0= -.22037554E+04  d E =-.220376E+04  mag=     1.0004
   5 F= -.22037848E+04 E0= -.22037848E+04  d E =-.220378E+04  mag=     1.0000
   6 F= -.22037933E+04 E0= -.22037933E+04  d E =-.220379E+04  mag=     0.9994
   7 F= -.22037987E+04 E0= -.22037987E+04  d E =-.220380E+04  mag=     1.0003
   8 F= -.22038003E+04 E0= -.22038003E+04  d E =-.220380E+04  mag=     1.0001
   9 F= -.22038028E+04 E0= -.22038028E+04  d E =-.220380E+04  mag=     1.0001
  10 F= -.22038035E+04 E0= -.22038035E+04  d E =-.220380E+04  mag=     1.0000
   1 F= -.22038046E+04 E0= -.22038046E+04  d E =-.106562E-07  mag=     1.0000
   1 F= -.22036204E+04 E0= -.22036204E+04  d E =-.304940E-08  mag=     1.0007
   1 F= -.22038032E+04 E0= -.22038032E+04  d E =-.976655E-08  mag=     1.0000

       N       E                     dE             d eps       ncg     rms          rms(c)
...
DAV:   9    -0.220380549866E+04    0.37749E-02   -0.27504E-02  2272   0.347E-01    0.414E-01
DAV:  10    -0.220380377451E+04    0.17242E-02   -0.20159E-02  2120   0.233E-01    0.257E-01
DAV:  11    -0.220380364784E+04    0.12667E-03   -0.87819E-03  2208   0.148E-01    0.192E-01
DAV:  12    -0.220380316162E+04    0.48622E-03   -0.34130E-03  1936   0.109E-01    0.902E-02
DAV:  13    -0.220380321918E+04   -0.57563E-04   -0.22807E-03  1880   0.773E-02    0.746E-02
DAV:  14    -0.220380315293E+04    0.66258E-04   -0.34996E-04  1184   0.416E-02
   1 F= -.22038032E+04 E0= -.22038032E+04  d E =-.976655E-08  mag=     1.0000

  free  energy   TOTEN  =     -2203.80315293 eV
  energy  without entropy=    -2203.80315292  energy(sigma->0) =    -2203.80315292
```

It has 1 electron more than the nominal charges would give. It started from the perfect crystal's positions, with the bonds round one or two ions bent to hold the extra charge, slightly shaken. In 14 steps F fell by 0.58 eV, E0 ended at −2203.8032 eV, and the largest force ended at 0.046 eV/Å. The cell's moment is 1.00 μB. The relaxation and the second sampling of k took 162 min of wall time on 16 CPU cores.

Its atoms are O 1 to 36, Na 37 to 50, K 51 to 64, Ag 65 to 79, Hg 80 to 95 and Tl 96 to 108. These are the relaxed atoms nearest to the defect, and any others that moved far or hold much spin, with the moments that VASP found in their spheres.

| Atom | From the defect (Å) | Offset x, y, z (Å) | Moved (Å) | Moment (μB) |
|---|---|---|---|---|
| Ag72 (the defect's) | 0.00 | 0.00 0.00 0.00 | 0.30 | 0.04 |
| O16 | 2.23 | −2.08 0.69 0.42 | 0.12 | 0.03 |
| O9 | 2.38 | −0.53 −2.32 0.16 | 0.06 | 0.00 |
| O4 | 2.57 | 0.60 −0.16 2.50 | 0.20 | 0.02 |
| Ag65 | 2.75 | 2.52 0.68 −0.85 | 0.07 | 0.04 |
| Hg86 | 2.79 | 1.50 1.85 1.45 | 0.63 | 0.04 |
| Ag66 | 2.90 | 0.59 0.12 −2.83 | 0.09 | 0.02 |
| Na39 | 3.04 | −2.65 −1.47 0.23 | 0.04 | 0.00 |
| Tl96 | 3.15 | −0.85 −2.12 −2.17 | 0.08 | 0.01 |
| Na43 | 3.16 | −1.39 1.00 2.65 | 0.13 | 0.00 |
| K55 | 3.20 | 1.97 −2.20 1.24 | 0.23 | 0.00 |
| K51 | 3.28 | −1.30 2.99 −0.35 | 0.08 | 0.01 |
| K52 | 3.58 | −2.69 0.70 −2.25 | 0.05 | 0.00 |
| K53 | 3.83 | −1.15 −2.15 2.95 | 0.16 | 0.00 |

VASP's levels round the last filled one were these, in eV.

```
 spin component 1
 k-point     1 :       0.1880   -0.1880   -0.2920
  band No.  band energies     occupation
    465       1.5403      1.00000
    466       1.6630      1.00000
    467       1.7860      1.00000
    468       1.8977      1.00000
    469       2.0604      1.00000
    470       2.5244      1.00000
    471       3.0886      0.00000
    472       3.2352      0.00000
    473       3.3240      0.00000
    474       3.4642      0.00000
    475       3.5753      0.00000
    476       3.6883      0.00000
 spin component 2
 k-point     1 :       0.1880   -0.1880   -0.2920
  band No.  band energies     occupation
    464       1.4985      1.00000
    465       1.5714      1.00000
    466       1.6973      1.00000
    467       1.8044      1.00000
    468       1.9325      1.00000
    469       2.0779      1.00000
    470       2.6739      0.00000
    471       3.1061      0.00000
    472       3.2507      0.00000
    473       3.3408      0.00000
    474       3.4892      0.00000
    475       3.5928      0.00000
```

The mean potential at the atoms differs from the perfect cell's so that +0.035 eV is added to each, and the perfect cell's highest filled level, 2.113 eV, is taken away. The shares are from VASP's projections on the atoms.

| Spin | Band | Level (eV) | Filling | Atoms spanned | Largest shares |
|---|---|---|---|---|---|
| up | 470 | 0.45 | 1.00 | 33.8 | Ag72 7%, Hg86 7%, Ag65 7% |
| up | 471 | 1.01 | 0.00 | 47 | Tl103 5%, Ag79 4%, Ag77 4% |
| down | 469 | 0.00 | 1.00 | 39.1 | Tl104 6%, O34 6%, Ag73 5% |
| down | 470 | 0.60 | 0.00 | 35.7 | Ag72 7%, Ag65 6%, Hg86 6% |

VASP's potentials at the atoms were these, in eV.

```
       1 -76.1243       2 -76.0289       3 -75.9515       4 -74.9642       5 -75.4484
       6 -74.9066       7 -75.8887       8 -76.4051       9 -75.2451      10 -76.6021
      11 -76.2187      12 -75.8089      13 -74.9973      14 -75.6934      15 -75.3666
      16 -74.7063      17 -75.8151      18 -75.5572      19 -76.1405      20 -76.0181
      21 -75.9524      22 -75.0356      23 -75.3627      24 -74.9384      25 -75.8990
      26 -76.2972      27 -75.5200      28 -76.6162      29 -76.1468      30 -75.8120
      31 -75.0932      32 -75.6994      33 -75.4683      34 -75.1290      35 -75.8047
      36 -75.5734      37 -50.3122      38 -50.6070      39 -50.2001      40 -50.2867
      41 -51.1410      42 -50.5992      43 -50.2464      44 -50.3810      45 -50.6544
      46 -50.3621      47 -50.2520      48 -51.0552      49 -50.6082      50 -50.4041
      51 -14.7736      52 -14.4777      53 -14.2146      54 -14.2944      55 -14.2961
      56 -14.1139      57 -15.2448      58 -14.9858      59 -14.6113      60 -14.2017
      61 -14.3618      62 -14.5248      63 -14.0801      64 -15.1642      65 -81.3278
      66 -81.3372      67 -81.1666      68 -81.5406      69 -81.9326      70 -81.4402
      71 -81.3372      72 -80.5877      73 -81.5637      74 -81.4651      75 -81.2199
      76 -81.5716      77 -82.0134      78 -81.4624      79 -81.3210      80 -47.1182
      81 -46.6318      82 -46.2691      83 -46.1174      84 -46.9246      85 -46.2940
      86 -46.1089      87 -46.3716      88 -47.1035      89 -46.6718      90 -46.2759
      91 -46.1113      92 -46.9535      93 -46.3484      94 -46.4846      95 -46.3629
      96 -92.3155      97 -92.7513      98 -92.2177      99 -92.3107     100 -92.5227
     101 -92.1187     102 -92.4220     103 -92.8128     104 -92.3905     105 -92.1694
     106 -92.2667     107 -92.6203     108 -92.2099
```

The point-charge model gives +0.103 eV for the images. Beyond 6.47 Å the 49 far atoms' potentials differ from the model's by +0.033 V, with a scatter of 0.028 V. So E_corr = 0.103 − (−1)(0.033) = +0.135 eV.

E_defect − E_perfect = −2203.8032 − (−2239.5243) = 35.721 eV.

With the second sampling of k the same atoms gave this.

```
   1 F= -.22037399E+04 E0= -.22037399E+04  d E =-.180256E-15  mag=     1.0000
```

There the difference is −2203.7398 − (−2239.3991) = 35.659 eV. The error bar is √(0.062² + 0.028² + 0.003²), which is rounded to 0.07 eV.

Against the pure elements, with E_F = 0, E_f = 35.721 + (0.135) + (−52.815) − (−21.035) + (−1)(1.947) = 2.13 ± 0.07 eV. It becomes 2.13 + (−0.25) − (0.14) = 1.73 eV when fixed by the rival phases.

##### Charge −2

VASP printed this energy after each step of the relaxation, in eV, and then these last iterations.

```
   1 F= -.22005261E+04 E0= -.22005261E+04  d E =-.211526E-26
   1 F= -.22009953E+04 E0= -.22009953E+04  d E =-.220100E+04
   2 F= -.22010984E+04 E0= -.22010984E+04  d E =-.220110E+04
   3 F= -.22011466E+04 E0= -.22011466E+04  d E =-.220115E+04
   4 F= -.22011720E+04 E0= -.22011720E+04  d E =-.220117E+04
   5 F= -.22011918E+04 E0= -.22011918E+04  d E =-.220119E+04
   6 F= -.22012019E+04 E0= -.22012019E+04  d E =-.220120E+04
   7 F= -.22012070E+04 E0= -.22012070E+04  d E =-.220121E+04
   8 F= -.22012100E+04 E0= -.22012100E+04  d E =-.220121E+04
   1 F= -.22012114E+04 E0= -.22012114E+04  d E =-.536443E-26
   1 F= -.22010384E+04 E0= -.22010384E+04  d E =-.241503E-29
   1 F= -.22012108E+04 E0= -.22012108E+04  d E =-.177798E-26
   1 F= -.22012124E+04 E0= -.22012124E+04  d E =-.271429E-26
   1 F= -.22011981E+04 E0= -.22011981E+04  d E =-.113972E-28
   1 F= -.22012131E+04 E0= -.22012131E+04  d E =-.195454E-27

       N       E                     dE             d eps       ncg     rms          rms(c)
...
DAV:   7    -0.220121410981E+04    0.17343E-02   -0.18935E-02  1112   0.313E-01    0.355E-01
DAV:   8    -0.220121399431E+04    0.11550E-03   -0.21323E-02  1192   0.255E-01    0.267E-01
DAV:   9    -0.220121390124E+04    0.93069E-04   -0.58247E-03  1064   0.131E-01    0.236E-01
DAV:  10    -0.220121320130E+04    0.69995E-03   -0.37350E-03   928   0.986E-02    0.124E-01
DAV:  11    -0.220121321655E+04   -0.15257E-04   -0.27802E-03   920   0.778E-02    0.882E-02
DAV:  12    -0.220121311988E+04    0.96672E-04   -0.37143E-04   592   0.490E-02
   1 F= -.22012131E+04 E0= -.22012131E+04  d E =-.195454E-27

  free  energy   TOTEN  =     -2201.21311988 eV
  energy  without entropy=    -2201.21311988  energy(sigma->0) =    -2201.21311988
```

It has 2 electrons more than the nominal charges would give. It started from the perfect crystal's positions, slightly shaken. In 15 steps F fell by 0.69 eV, E0 ended at −2201.2131 eV, and the largest force ended at 0.038 eV/Å. Its electrons are even in number, and this run had no unpaired spins. The relaxation and the second sampling of k took 56 min of wall time on 16 CPU cores.

Its atoms are O 1 to 36, Na 37 to 50, K 51 to 64, Ag 65 to 79, Hg 80 to 95 and Tl 96 to 108. These are the relaxed atoms nearest to the defect, and any others that moved far.

| Atom | From the defect (Å) | Offset x, y, z (Å) | Moved (Å) |
|---|---|---|---|
| Ag72 (the defect's) | 0.00 | 0.00 0.00 0.00 | 0.34 |
| O16 | 2.25 | −2.11 0.62 0.45 | 0.15 |
| O9 | 2.43 | −0.52 −2.36 0.16 | 0.05 |
| O4 | 2.57 | 0.58 −0.23 2.49 | 0.17 |
| Ag65 | 2.72 | 2.48 0.66 −0.88 | 0.14 |
| Hg86 | 2.79 | 1.55 1.82 1.44 | 0.59 |
| Ag66 | 2.87 | 0.56 0.10 −2.81 | 0.14 |
| Na39 | 3.06 | −2.64 −1.53 0.24 | 0.04 |
| Na43 | 3.13 | −1.39 0.94 2.64 | 0.16 |
| Tl96 | 3.19 | −0.86 −2.18 −2.18 | 0.06 |
| K55 | 3.20 | 1.98 −2.21 1.22 | 0.30 |
| K51 | 3.22 | −1.31 2.92 −0.34 | 0.07 |
| K52 | 3.54 | −2.68 0.66 −2.22 | 0.06 |
| K53 | 3.85 | −1.15 −2.20 2.95 | 0.18 |

VASP's levels round the last filled one were these, in eV.

```
 k-point     1 :       0.1880   -0.1880   -0.2920
  band No.  band energies     occupation
    465       1.5528      2.00000
    466       1.6930      2.00000
    467       1.7921      2.00000
    468       1.9264      2.00000
    469       2.0649      2.00000
    470       2.5170      2.00000
    471       3.0831      0.00000
    472       3.2191      0.00000
    473       3.3333      0.00000
    474       3.4446      0.00000
    475       3.5570      0.00000
    476       3.6723      0.00000
```

The mean potential at the atoms differs from the perfect cell's so that +0.029 eV is added to each, and the perfect cell's highest filled level, 2.113 eV, is taken away. The shares are from VASP's projections on the atoms.

| Band | Level (eV) | Filling | Atoms spanned | Largest shares |
|---|---|---|---|---|
| 470 | 0.43 | 1.00 | 35.5 | Ag72 7%, Ag65 6%, Hg86 6% |
| 471 | 1.00 | 0.00 | 50.2 | Tl103 5%, Hg89 4%, Ag79 4% |

VASP's potentials at the atoms were these, in eV.

```
       1 -76.1397       2 -76.0262       3 -75.9085       4 -74.8696       5 -75.3490
       6 -74.8949       7 -75.8401       8 -76.4227       9 -75.2430      10 -76.6003
      11 -76.1960      12 -75.7949      13 -75.0231      14 -75.6419      15 -75.3514
      16 -74.6142      17 -75.8439      18 -75.5339      19 -76.1641      20 -75.9993
      21 -75.9113      22 -75.0445      23 -75.3495      24 -74.9414      25 -75.8639
      26 -76.2638      27 -75.5239      28 -76.6002      29 -76.1508      30 -75.7866
      31 -75.0088      32 -75.7197      33 -75.4516      34 -75.1230      35 -75.7975
      36 -75.5812      37 -50.3061      38 -50.6192      39 -50.2056      40 -50.2988
      41 -51.1693      42 -50.5889      43 -50.1887      44 -50.3954      45 -50.6712
      46 -50.3974      47 -50.2539      48 -51.0821      49 -50.6323      50 -50.4596
      51 -14.7780      52 -14.5171      53 -14.2073      54 -14.3635      55 -14.2676
      56 -14.1432      57 -15.2758      58 -15.0398      59 -14.6165      60 -14.2626
      61 -14.3507      62 -14.5583      63 -14.1344      64 -15.1848      65 -81.1991
      66 -81.2656      67 -81.0806      68 -81.5189      69 -81.8331      70 -81.4148
      71 -81.3169      72 -80.4829      73 -81.5829      74 -81.4699      75 -81.2491
      76 -81.5883      77 -82.0099      78 -81.4501      79 -81.3152      80 -47.1394
      81 -46.6457      82 -46.1500      83 -46.1072      84 -46.9371      85 -46.2347
      86 -46.0375      87 -46.3487      88 -47.1351      89 -46.6825      90 -46.2896
      91 -46.1159      92 -46.9568      93 -46.3724      94 -46.5152      95 -46.3321
      96 -92.3246      97 -92.7252      98 -92.1253      99 -92.3376     100 -92.5509
     101 -92.1153     102 -92.4215     103 -92.8372     104 -92.4119     105 -92.1878
     106 -92.2725     107 -92.6269     108 -92.2316
```

The point-charge model gives +0.412 eV for the images. Beyond 6.47 Å the 51 far atoms' potentials differ from the model's by +0.004 V, with a scatter of 0.043 V. So E_corr = 0.412 − (−2)(0.004) = +0.420 eV.

E_defect − E_perfect = −2201.2131 − (−2239.5243) = 38.311 eV.

With the second sampling of k the same atoms gave this.

```
   1 F= -.22011262E+04 E0= -.22011262E+04  d E =-.567394E-16
```

There the difference is −2201.1262 − (−2239.3991) = 38.273 eV. The error bar is √(0.038² + 0.087² + 0.002²), which is rounded to 0.10 eV.

Against the pure elements, with E_F = 0, E_f = 38.311 + (0.420) + (−52.815) − (−21.035) + (−2)(1.947) = 3.06 ± 0.10 eV. It becomes 3.06 + (−0.25) − (0.14) = 2.66 eV when fixed by the rival phases.

##### Its transition levels

Its lowest states cross where E_F = (2.13 − (1.34))/1 = 0.79 eV, from 0 to −1 and E_F = (3.06 − (2.13))/1 = 0.93 eV, from −1 to −2.

#### The Ag-on-Hg antisite, on site Hg5

##### Charge 0

VASP printed this energy after each step of the relaxation, in eV, and then these last iterations.

```
   1 F= -.22110523E+04 E0= -.22110522E+04  d E =-.187962E-03  mag=     0.9951
   1 F= -.22111222E+04 E0= -.22111221E+04  d E =-.221112E+04  mag=     0.9977
   2 F= -.22111433E+04 E0= -.22111433E+04  d E =-.221114E+04  mag=     0.9984
   3 F= -.22111514E+04 E0= -.22111514E+04  d E =-.221115E+04  mag=     0.9987
   4 F= -.22111552E+04 E0= -.22111551E+04  d E =-.221116E+04  mag=     0.9988
   5 F= -.22111567E+04 E0= -.22111567E+04  d E =-.221116E+04  mag=     0.9988
   1 F= -.22111570E+04 E0= -.22111569E+04  d E =-.645545E-04  mag=     0.9987

       N       E                     dE             d eps       ncg     rms          rms(c)
...
DAV:   3    -0.221115489453E+04    0.37269E-01   -0.24574E-01  2048   0.108E+00    0.113E+00
DAV:   4    -0.221115751781E+04   -0.26233E-02   -0.90907E-02  2240   0.574E-01    0.532E-01
DAV:   5    -0.221115753260E+04   -0.14785E-04   -0.27656E-02  2224   0.303E-01    0.256E-01
DAV:   6    -0.221115710431E+04    0.42829E-03   -0.54489E-03  2256   0.150E-01    0.163E-01
DAV:   7    -0.221115702572E+04    0.78589E-04   -0.22217E-03  1728   0.808E-02    0.956E-02
DAV:   8    -0.221115696273E+04    0.62994E-04   -0.33433E-04  1104   0.442E-02
   1 F= -.22111570E+04 E0= -.22111569E+04  d E =-.645545E-04  mag=     0.9987

  free  energy   TOTEN  =     -2211.15696273 eV
  energy  without entropy=    -2211.15689817  energy(sigma->0) =    -2211.15693045
```

It started from PET-MAD's structure, slightly shaken. In 7 steps F fell by 0.10 eV, E0 ended at −2211.1569 eV, and the largest force ended at 0.028 eV/Å. The cell's moment is 1.00 μB. The relaxation and the second sampling of k took 38 min of wall time on 16 CPU cores.

Its atoms are O 1 to 36, Na 37 to 50, K 51 to 64, Ag 65 to 79, Hg 80 to 94 and Tl 95 to 108. These are the relaxed atoms nearest to the defect, and any others that moved far or hold much spin, with the moments that VASP found in their spheres.

| Atom | From the defect (Å) | Offset x, y, z (Å) | Moved (Å) | Moment (μB) |
|---|---|---|---|---|
| Ag72 (the defect's) | 0.00 | 0.00 0.00 0.00 | 0.11 | 0.01 |
| O11 | 2.08 | −0.46 1.99 0.41 | 0.10 | 0.02 |
| O10 | 2.12 | 0.52 −1.87 −0.85 | 0.10 | 0.02 |
| Hg85 | 3.01 | −1.90 −1.53 1.75 | 0.09 | 0.04 |
| Ag71 | 3.06 | 1.04 −2.58 1.27 | 0.09 | 0.01 |
| Na44 | 3.08 | −0.73 2.34 −1.86 | 0.12 | 0.00 |
| Hg87 | 3.12 | 1.59 −0.07 −2.69 | 0.10 | 0.00 |
| O17 | 3.16 | −0.29 0.41 −3.12 | 0.06 | 0.00 |
| Hg92 | 3.30 | 1.89 −0.13 2.70 | 0.04 | 0.00 |
| K57 | 3.39 | 2.25 2.54 0.08 | 0.11 | 0.00 |
| K56 | 3.47 | −2.70 −0.09 −2.17 | 0.09 | 0.00 |
| Ag65 | 3.48 | −1.17 −3.25 −0.42 | 0.12 | 0.03 |
| Hg83 | 3.52 | −0.87 1.48 3.07 | 0.17 | 0.00 |
| Tl107 | 3.63 | −2.81 2.23 0.61 | 0.12 | 0.01 |

VASP's levels round the last filled one were these, in eV.

```
 spin component 1
 k-point     1 :       0.1880   -0.1880   -0.2920
  band No.  band energies     occupation
    465       1.5167      1.00000
    466       1.5752      1.00000
    467       1.8020      1.00000
    468       1.8612      1.00000
    469       2.0178      1.00000
    470       2.1206      0.99934
    471       3.0958      0.00000
    472       3.3103      0.00000
    473       3.3444      0.00000
    474       3.5350      0.00000
    475       3.6096      0.00000
    476       3.6865      0.00000
 spin component 2
 k-point     1 :       0.1880   -0.1880   -0.2920
  band No.  band energies     occupation
    464       1.4729      1.00000
    465       1.5496      1.00000
    466       1.5986      1.00000
    467       1.8460      1.00000
    468       1.9060      1.00000
    469       2.0789      1.00000
    470       2.2115      0.00066
    471       3.1093      0.00000
    472       3.3262      0.00000
    473       3.3586      0.00000
    474       3.5497      0.00000
    475       3.6288      0.00000
```

The mean potential at the atoms differs from the perfect cell's so that −0.017 eV is added to each, and the perfect cell's highest filled level, 2.113 eV, is taken away. The shares are from VASP's projections on the atoms.

| Spin | Band | Level (eV) | Filling | Atoms spanned | Largest shares |
|---|---|---|---|---|---|
| up | 470 | −0.01 | 1.00 | 53.9 | Hg85 4%, O34 3%, Ag65 3% |
| up | 471 | 0.97 | 0.00 | 46.9 | Tl96 4%, Tl103 4%, Ag77 4% |
| down | 469 | −0.05 | 1.00 | 42.6 | Tl104 5%, O34 5%, Ag73 5% |
| down | 470 | 0.08 | 0.00 | 44.5 | Hg85 6%, Ag65 5%, Tl97 4% |

The defect, or an ion beside it, has taken one or more electrons from the host, each of which leaves a hole. The orbital that holds the hole, or part of it, spans 44.5 atoms and lies near the valence band's edge, so the hole has gone to the band. From this start the defect doesn't localise that carrier, so this isn't counted as a charge state of its own. The carrier is taken as free, which leaves out any weaker binding.

##### Charge −1

VASP printed this energy after each step of the relaxation, in eV, and then these last iterations.

```
   1 F= -.22086596E+04 E0= -.22086596E+04  d E =-.160206E-27  mag=    -0.0000
   1 F= -.22089190E+04 E0= -.22089190E+04  d E =-.220892E+04  mag=    -0.0000
   2 F= -.22089563E+04 E0= -.22089563E+04  d E =-.220896E+04  mag=    -0.0000
   3 F= -.22089692E+04 E0= -.22089692E+04  d E =-.220897E+04  mag=     0.0000
   4 F= -.22089755E+04 E0= -.22089755E+04  d E =-.220898E+04  mag=    -0.0000
   5 F= -.22089798E+04 E0= -.22089798E+04  d E =-.220898E+04  mag=     0.0000
   6 F= -.22089809E+04 E0= -.22089809E+04  d E =-.220898E+04  mag=     0.0000
   7 F= -.22089825E+04 E0= -.22089825E+04  d E =-.220898E+04  mag=     0.0000
   1 F= -.22089830E+04 E0= -.22089830E+04  d E =-.589045E-24  mag=    -0.0000

       N       E                     dE             d eps       ncg     rms          rms(c)
...
DAV:   3    -0.220898590073E+04    0.55424E-01   -0.21257E-01  2128   0.118E+00    0.125E+00
DAV:   4    -0.220898744687E+04   -0.15461E-02   -0.17949E-01  2160   0.832E-01    0.664E-01
DAV:   5    -0.220898390272E+04    0.35442E-02   -0.50852E-02  2304   0.438E-01    0.295E-01
DAV:   6    -0.220898336359E+04    0.53913E-03   -0.11846E-02  1968   0.207E-01    0.185E-01
DAV:   7    -0.220898307151E+04    0.29207E-03   -0.49520E-03  2080   0.124E-01    0.130E-01
DAV:   8    -0.220898301861E+04    0.52905E-04   -0.13612E-03  1696   0.641E-02
   1 F= -.22089830E+04 E0= -.22089830E+04  d E =-.589045E-24  mag=    -0.0000

  free  energy   TOTEN  =     -2208.98301861 eV
  energy  without entropy=    -2208.98301861  energy(sigma->0) =    -2208.98301861
```

It has 1 electron more than the nominal charges would give. It started from the perfect crystal's positions, with the bonds round one or two ions bent to hold the extra charge, slightly shaken. In 9 steps F fell by 0.32 eV, E0 ended at −2208.9830 eV, and the largest force ended at 0.028 eV/Å. The cell's moment is 0.00 μB. The relaxation and the second sampling of k took 44 min of wall time on 16 CPU cores.

Its atoms are O 1 to 36, Na 37 to 50, K 51 to 64, Ag 65 to 79, Hg 80 to 94 and Tl 95 to 108. These are the relaxed atoms nearest to the defect, and any others that moved far or hold much spin, with the moments that VASP found in their spheres.

| Atom | From the defect (Å) | Offset x, y, z (Å) | Moved (Å) | Moment (μB) |
|---|---|---|---|---|
| Ag72 (the defect's) | 0.00 | 0.00 0.00 0.00 | 0.08 | 0.00 |
| O11 | 2.08 | −0.47 1.99 0.42 | 0.09 | 0.00 |
| O10 | 2.12 | 0.51 −1.88 −0.83 | 0.08 | 0.00 |
| Hg85 | 2.99 | −1.89 −1.48 1.78 | 0.17 | 0.00 |
| Na44 | 3.05 | −0.74 2.31 −1.85 | 0.11 | 0.00 |
| Ag71 | 3.09 | 1.02 −2.61 1.29 | 0.11 | 0.00 |
| Hg87 | 3.10 | 1.58 −0.10 −2.67 | 0.11 | 0.00 |
| O17 | 3.15 | −0.31 0.37 −3.12 | 0.07 | 0.00 |
| Hg92 | 3.30 | 1.85 −0.16 2.73 | 0.08 | 0.00 |
| K57 | 3.37 | 2.25 2.51 0.10 | 0.11 | 0.00 |
| K56 | 3.44 | −2.70 −0.14 −2.13 | 0.11 | 0.00 |
| Ag65 | 3.52 | −1.19 −3.28 −0.42 | 0.13 | 0.00 |
| Hg83 | 3.53 | −0.88 1.45 3.10 | 0.15 | 0.00 |
| Tl107 | 3.63 | −2.82 2.21 0.63 | 0.11 | 0.00 |

VASP's levels round the last filled one were these, in eV. The second spin's were the same.

```
 spin component 1
 k-point     1 :       0.1880   -0.1880   -0.2920
  band No.  band energies     occupation
    465       1.5390      1.00000
    466       1.5915      1.00000
    467       1.8301      1.00000
    468       1.8846      1.00000
    469       2.0408      1.00000
    470       2.1436      1.00000
    471       3.0886      0.00000
    472       3.3044      0.00000
    473       3.3385      0.00000
    474       3.5255      0.00000
    475       3.6124      0.00000
    476       3.6906      0.00000
```

The mean potential at the atoms differs from the perfect cell's so that −0.028 eV is added to each, and the perfect cell's highest filled level, 2.113 eV, is taken away. The shares are from VASP's projections on the atoms.

| Band | Level (eV) | Filling | Atoms spanned | Largest shares |
|---|---|---|---|---|
| 470 | 0.00 | 1.00 | 50.5 | Hg85 5%, Ag65 4%, Tl97 4% |
| 471 | 0.95 | 0.00 | 47.2 | Tl103 4%, Ag77 4%, Tl96 4% |

VASP's potentials at the atoms were these, in eV.

```
       1 -76.0859       2 -75.9752       3 -75.8899       4 -74.9448       5 -75.2817
       6 -74.8655       7 -75.7881       8 -76.3473       9 -75.4644      10 -75.9088
      11 -75.3616      12 -75.6971      13 -75.0024      14 -75.6127      15 -75.4060
      16 -75.0806      17 -75.5209      18 -75.5065      19 -75.9491      20 -75.9631
      21 -75.8826      22 -74.9589      23 -75.3102      24 -74.8852      25 -75.7947
      26 -76.3457      27 -75.3899      28 -76.6299      29 -76.1216      30 -75.8251
      31 -74.9345      32 -75.5814      33 -75.3392      34 -75.0217      35 -75.7528
      36 -75.5321      37 -50.2493      38 -50.4727      39 -50.3317      40 -50.2057
      41 -50.9545      42 -50.5693      43 -50.3916      44 -50.1434      45 -50.5617
      46 -50.3102      47 -50.1548      48 -51.0220      49 -50.4908      50 -50.2961
      51 -14.9629      52 -14.5843      53 -14.1084      54 -14.2040      55 -14.4048
      56 -14.0096      57 -14.9999      58 -14.8347      59 -14.4677      60 -14.1297
      61 -14.2359      62 -14.3326      63 -14.0624      64 -15.1876      65 -81.4446
      66 -81.3951      67 -81.1461      68 -81.4837      69 -81.9513      70 -81.4035
      71 -81.2569      72 -81.0799      73 -81.5146      74 -81.3870      75 -81.1399
      76 -81.5627      77 -81.9675      78 -81.4303      79 -81.3514      80 -47.0686
      81 -46.6422      82 -46.2198      83 -46.0008      84 -46.2737      85 -46.3470
      86 -46.2964      87 -46.8112      88 -46.6115      89 -46.2105      90 -46.0910
      91 -46.9062      92 -46.2475      93 -46.4097      94 -46.3223      95 -92.3453
      96 -92.7518      97 -92.3254      98 -92.0618      99 -92.2356     100 -92.6049
     101 -92.1581     102 -92.2963     103 -92.7855     104 -92.3207     105 -92.1201
     106 -92.2246     107 -92.3812     108 -92.1486
```

The point-charge model gives +0.103 eV for the images. Beyond 6.47 Å the 52 far atoms' potentials differ from the model's by −0.025 V, with a scatter of 0.025 V. So E_corr = 0.103 − (−1)(−0.025) = +0.078 eV.

E_defect − E_perfect = −2208.9830 − (−2239.5243) = 30.541 eV.

With the second sampling of k the same atoms gave this.

```
   1 F= -.22088750E+04 E0= -.22088750E+04  d E =-.377671E-26  mag=    -0.0000
```

There the difference is −2208.8750 − (−2239.3991) = 30.524 eV. The error bar is √(0.017² + 0.025² + 0.001²), which is rounded to 0.03 eV.

Against the pure elements, with E_F = 0, E_f = 30.541 + (0.078) − (−21.035) + (−49.056) + (−1)(1.947) = 0.65 ± 0.03 eV. It becomes 0.65 − (0.14) + (0.14) = 0.65 eV when fixed by the rival phases.

##### Its transition levels

Only charge −1 counts as a state of its own, so no level is found.

#### The Hg vacancy, on site Hg4

##### Charge +1, started with one Tl oxidised by two

VASP printed this energy after each step of the relaxation, in eV, and then these last iterations.

```
   1 F= -.21814753E+04 E0= -.21814753E+04  d E =-.109697E-14  mag=     0.9994
   1 F= -.21894487E+04 E0= -.21894487E+04  d E =-.218945E+04  mag=     0.9997
   2 F= -.21906682E+04 E0= -.21906682E+04  d E =-.219067E+04  mag=     0.9977
   3 F= -.21913656E+04 E0= -.21913656E+04  d E =-.219137E+04  mag=     1.0004
   4 F= -.21915879E+04 E0= -.21915879E+04  d E =-.219159E+04  mag=     0.9999
   5 F= -.21916816E+04 E0= -.21916815E+04  d E =-.219168E+04  mag=     0.9995
   6 F= -.21917569E+04 E0= -.21917568E+04  d E =-.219176E+04  mag=     0.9985
   7 F= -.21917985E+04 E0= -.21917985E+04  d E =-.219180E+04  mag=     0.9995
   8 F= -.21918516E+04 E0= -.21918516E+04  d E =-.219185E+04  mag=     0.9997
   9 F= -.21918943E+04 E0= -.21918943E+04  d E =-.219189E+04  mag=     0.9996
  10 F= -.21919485E+04 E0= -.21919485E+04  d E =-.219195E+04  mag=     0.9998
  11 F= -.21920425E+04 E0= -.21920425E+04  d E =-.219204E+04  mag=     0.9999
  12 F= -.21921338E+04 E0= -.21921338E+04  d E =-.219213E+04  mag=     0.9999
  13 F= -.21922191E+04 E0= -.21922190E+04  d E =-.219222E+04  mag=     0.9996
  14 F= -.21923536E+04 E0= -.21923536E+04  d E =-.219235E+04  mag=     0.9984
  15 F= -.21924255E+04 E0= -.21924254E+04  d E =-.219243E+04  mag=     0.9979
  16 F= -.21924597E+04 E0= -.21924596E+04  d E =-.219246E+04  mag=     0.9974
  17 F= -.21924830E+04 E0= -.21924830E+04  d E =-.219248E+04  mag=     0.9971
  18 F= -.21924944E+04 E0= -.21924943E+04  d E =-.219249E+04  mag=     0.9971
  19 F= -.21925004E+04 E0= -.21925003E+04  d E =-.219250E+04  mag=     0.9977
  20 F= -.21925098E+04 E0= -.21925097E+04  d E =-.219251E+04  mag=     0.9976
  21 F= -.21925156E+04 E0= -.21925155E+04  d E =-.219252E+04  mag=     0.9976
  22 F= -.21925188E+04 E0= -.21925187E+04  d E =-.219252E+04  mag=     0.9976
  23 F= -.21925223E+04 E0= -.21925222E+04  d E =-.219252E+04  mag=     0.9981
  24 F= -.21925248E+04 E0= -.21925248E+04  d E =-.219252E+04  mag=     0.9982
  25 F= -.21925276E+04 E0= -.21925276E+04  d E =-.219253E+04  mag=     0.9983
  26 F= -.21925295E+04 E0= -.21925295E+04  d E =-.219253E+04  mag=     0.9980
   1 F= -.21925309E+04 E0= -.21925308E+04  d E =-.990171E-04  mag=     0.9979

       N       E                     dE             d eps       ncg     rms          rms(c)
...
DAV:   3    -0.219253014928E+04    0.29982E-01   -0.18012E-01  2072   0.943E-01    0.969E-01
DAV:   4    -0.219253273888E+04   -0.25896E-02   -0.81230E-02  2136   0.575E-01    0.498E-01
DAV:   5    -0.219253149585E+04    0.12430E-02   -0.23863E-02  2192   0.301E-01    0.236E-01
DAV:   6    -0.219253118884E+04    0.30701E-03   -0.55789E-03  1896   0.147E-01    0.150E-01
DAV:   7    -0.219253092234E+04    0.26649E-03   -0.16304E-03  1648   0.866E-02    0.767E-02
DAV:   8    -0.219253085646E+04    0.65882E-04   -0.76015E-04  1368   0.563E-02
   1 F= -.21925309E+04 E0= -.21925308E+04  d E =-.990171E-04  mag=     0.9979

  free  energy   TOTEN  =     -2192.53085646 eV
  energy  without entropy=    -2192.53075744  energy(sigma->0) =    -2192.53080695
```

It started from the atoms of charge 0, with that cation's neighbours drawn in. In 28 steps F fell by 11.06 eV, E0 ended at −2192.5308 eV, and the largest force ended at 0.098 eV/Å. The cell's moment is 1.00 μB. The relaxation and the second sampling of k took 197 min of wall time on 16 CPU cores.

Its atoms are O 1 to 36, Na 37 to 50, K 51 to 64, Ag 65 to 78, Hg 79 to 93 and Tl 94 to 107. These are the relaxed atoms nearest to the defect, and any others that moved far or hold much spin, with the moments that VASP found in their spheres.

| Atom | From the defect (Å) | Offset x, y, z (Å) | Moved (Å) | Moment (μB) |
|---|---|---|---|---|
| Hg81 | 2.70 | 0.62 −1.48 2.17 | 0.26 | 0.02 |
| Ag68 | 2.83 | −2.66 −0.84 −0.47 | 0.18 | 0.01 |
| O11 | 2.93 | 0.60 0.51 −2.82 | 0.08 | 0.01 |
| K62 | 3.09 | 0.65 2.75 −1.25 | 0.22 | 0.00 |
| Tl106 | 3.13 | −1.79 0.74 −2.46 | 0.21 | 0.00 |
| O12 | 3.15 | 2.52 0.11 1.89 | 0.27 | 0.00 |
| Na40 | 3.28 | 1.05 1.80 2.54 | 0.07 | 0.00 |
| Hg91 | 3.41 | 2.93 −1.64 −0.54 | 0.08 | 0.00 |
| Tl98 | 3.44 | −2.01 0.75 2.69 | 0.15 | 0.00 |
| Hg87 | 3.49 | 3.19 1.35 0.45 | 0.09 | 0.00 |
| Hg84 | 3.51 | −1.00 −3.05 −1.43 | 0.07 | 0.03 |
| Ag69 | 3.66 | 0.94 −3.50 0.53 | 0.10 | 0.01 |
| Hg82 | 3.69 | 0.99 −1.43 −3.25 | 0.06 | 0.00 |
| O3 | 3.82 | −0.02 −0.16 3.81 | 0.12 | 0.02 |

VASP's levels round the last filled one were these, in eV.

```
 spin component 1
 k-point     1 :       0.1880   -0.1880   -0.2920
  band No.  band energies     occupation
    459       1.3380      1.00000
    460       1.4145      1.00000
    461       1.6699      1.00000
    462       1.7390      1.00000
    463       1.9516      1.00000
    464       2.0568      0.99896
    465       3.0350      0.00000
    466       3.2230      0.00000
    467       3.2758      0.00000
    468       3.4634      0.00000
    469       3.5404      0.00000
    470       3.5862      0.00000
 spin component 2
 k-point     1 :       0.1880   -0.1880   -0.2920
  band No.  band energies     occupation
    458       1.2961      1.00000
    459       1.3644      1.00000
    460       1.4359      1.00000
    461       1.7240      1.00000
    462       1.7776      1.00000
    463       2.0190      1.00000
    464       2.1438      0.00104
    465       3.0477      0.00000
    466       3.2409      0.00000
    467       3.2913      0.00000
    468       3.4804      0.00000
    469       3.5601      0.00000
```

The mean potential at the atoms differs from the perfect cell's so that +0.084 eV is added to each, and the perfect cell's highest filled level, 2.113 eV, is taken away. The shares are from VASP's projections on the atoms.

| Spin | Band | Level (eV) | Filling | Atoms spanned | Largest shares |
|---|---|---|---|---|---|
| up | 464 | 0.03 | 1.00 | 54.4 | Tl96 3%, Tl103 3%, Hg92 3% |
| up | 465 | 1.01 | 0.00 | 45.4 | Tl102 4%, Tl95 4%, Ag76 4% |
| down | 463 | −0.01 | 1.00 | 41.9 | Tl103 5%, O34 5%, Ag72 5% |
| down | 464 | 0.12 | 0.00 | 48.6 | Tl96 5%, O4 4%, O16 4% |

The orbital that holds the hole, or part of it, spans 48.6 atoms and lies near the valence band's edge, so the hole has gone to the band. From this start the defect doesn't localise that carrier, so this isn't counted as a charge state of its own. The carrier is taken as free, which leaves out any weaker binding.

##### Charge 0

VASP printed this energy after each step of the relaxation, in eV, and then these last iterations.

```
   1 F= -.21901026E+04 E0= -.21901026E+04  d E =-.169934E-12  mag=    -0.0001
   1 F= -.21903480E+04 E0= -.21903480E+04  d E =-.219035E+04  mag=     0.0000
   2 F= -.21903969E+04 E0= -.21903969E+04  d E =-.219040E+04  mag=    -0.0000
   3 F= -.21904091E+04 E0= -.21904091E+04  d E =-.219041E+04  mag=     0.0000
   4 F= -.21904153E+04 E0= -.21904153E+04  d E =-.219042E+04  mag=     0.0000
   5 F= -.21904188E+04 E0= -.21904188E+04  d E =-.219042E+04  mag=    -0.0000
   6 F= -.21904208E+04 E0= -.21904208E+04  d E =-.219042E+04  mag=    -0.0000
   7 F= -.21904219E+04 E0= -.21904219E+04  d E =-.219042E+04  mag=    -0.0000
   1 F= -.21904222E+04 E0= -.21904222E+04  d E =-.379736E-26  mag=    -0.0000

       N       E                     dE             d eps       ncg     rms          rms(c)
...
DAV:   3    -0.219042148091E+04    0.28198E-01   -0.11334E-01  2032   0.842E-01    0.842E-01
DAV:   4    -0.219042385779E+04   -0.23769E-02   -0.86400E-02  2112   0.581E-01    0.453E-01
DAV:   5    -0.219042220401E+04    0.16538E-02   -0.19973E-02  2208   0.280E-01    0.219E-01
DAV:   6    -0.219042246126E+04   -0.25725E-03   -0.77017E-03  1872   0.140E-01    0.143E-01
DAV:   7    -0.219042215829E+04    0.30298E-03   -0.82999E-04  1392   0.742E-02    0.944E-02
DAV:   8    -0.219042216743E+04   -0.91447E-05   -0.20537E-03  1584   0.768E-02
   1 F= -.21904222E+04 E0= -.21904222E+04  d E =-.379736E-26  mag=    -0.0000

  free  energy   TOTEN  =     -2190.42216743 eV
  energy  without entropy=    -2190.42216743  energy(sigma->0) =    -2190.42216743
```

It has 1 hole more than the nominal charges would give. It started from PET-MAD's structure, with the bonds round one or two ions bent to hold the extra charge, slightly shaken. In 9 steps F fell by 0.32 eV, E0 ended at −2190.4222 eV, and the largest force ended at 0.037 eV/Å. The cell's moment is 0.00 μB. The relaxation and the second sampling of k took 74 min of wall time on 16 CPU cores.

Its atoms are O 1 to 36, Na 37 to 50, K 51 to 64, Ag 65 to 78, Hg 79 to 93 and Tl 94 to 107. These are the relaxed atoms nearest to the defect, and any others that moved far or hold much spin, with the moments that VASP found in their spheres.

| Atom | From the defect (Å) | Offset x, y, z (Å) | Moved (Å) | Moment (μB) |
|---|---|---|---|---|
| Hg81 | 2.74 | 0.65 −1.49 2.20 | 0.20 | 0.00 |
| Ag68 | 2.85 | −2.68 −0.84 −0.51 | 0.14 | 0.00 |
| O11 | 2.96 | 0.60 0.53 −2.85 | 0.07 | 0.00 |
| K62 | 3.08 | 0.65 2.74 −1.25 | 0.25 | 0.00 |
| Tl106 | 3.15 | −1.80 0.75 −2.48 | 0.19 | 0.00 |
| O12 | 3.23 | 2.57 0.13 1.94 | 0.20 | 0.00 |
| Na40 | 3.33 | 1.08 1.80 2.58 | 0.01 | 0.00 |
| Hg91 | 3.38 | 2.91 −1.64 −0.54 | 0.05 | 0.00 |
| Hg84 | 3.46 | −0.95 −3.00 −1.42 | 0.08 | 0.00 |
| Tl98 | 3.48 | −1.99 0.76 2.75 | 0.07 | 0.00 |
| Hg87 | 3.52 | 3.22 1.35 0.48 | 0.05 | 0.00 |
| Ag69 | 3.68 | 0.94 −3.51 0.56 | 0.06 | 0.00 |
| Hg82 | 3.69 | 0.98 −1.42 −3.26 | 0.04 | 0.00 |
| O3 | 3.84 | 0.00 −0.14 3.84 | 0.08 | 0.00 |

VASP's levels round the last filled one were these, in eV. The second spin's were the same.

```
 spin component 1
 k-point     1 :       0.1880   -0.1880   -0.2920
  band No.  band energies     occupation
    459       1.3492      1.00000
    460       1.4338      1.00000
    461       1.7119      1.00000
    462       1.7682      1.00000
    463       1.9721      1.00000
    464       2.0740      1.00000
    465       3.0246      0.00000
    466       3.2127      0.00000
    467       3.2682      0.00000
    468       3.4509      0.00000
    469       3.5398      0.00000
    470       3.5960      0.00000
```

The mean potential at the atoms differs from the perfect cell's so that +0.071 eV is added to each, and the perfect cell's highest filled level, 2.113 eV, is taken away. The shares are from VASP's projections on the atoms.

| Band | Level (eV) | Filling | Atoms spanned | Largest shares |
|---|---|---|---|---|
| 464 | 0.03 | 1.00 | 52.8 | Tl96 4%, O4 4%, O16 4% |
| 465 | 0.98 | 0.00 | 46.9 | Tl102 4%, Tl95 4%, Ag76 4% |

E_defect − E_perfect = −2190.4222 − (−2239.5243) = 49.102 eV.

With the second sampling of k the same atoms gave this.

```
   1 F= -.21902753E+04 E0= -.21902753E+04  d E =-.112660E-25  mag=     0.0000
```

There the difference is −2190.2753 − (−2239.3991) = 49.124 eV. The error bar is √(0.022² + 0.001²), which is rounded to 0.02 eV.

Against the pure elements, with E_F = 0, E_f = 49.102 + (−49.056) = 0.05 ± 0.02 eV. It becomes 0.05 + (0.14) = 0.19 eV when fixed by the rival phases.

##### Charge −1

VASP printed this energy after each step of the relaxation, in eV, and then these last iterations.

```
   1 F= -.21872140E+04 E0= -.21872139E+04  d E =-.136347E-03  mag=     0.9969
   1 F= -.21873785E+04 E0= -.21873785E+04  d E =-.218738E+04  mag=     0.9991
   2 F= -.21874236E+04 E0= -.21874236E+04  d E =-.218742E+04  mag=     0.9995
   3 F= -.21874502E+04 E0= -.21874502E+04  d E =-.218745E+04  mag=     0.9997
   4 F= -.21874648E+04 E0= -.21874648E+04  d E =-.218746E+04  mag=     0.9997
   5 F= -.21874708E+04 E0= -.21874708E+04  d E =-.218747E+04  mag=     0.9999
   6 F= -.21874746E+04 E0= -.21874746E+04  d E =-.218747E+04  mag=     0.9998
   7 F= -.21874772E+04 E0= -.21874772E+04  d E =-.218748E+04  mag=     0.9997
   8 F= -.21874668E+04 E0= -.21874668E+04  d E =-.218747E+04  mag=     0.9998
   9 F= -.21874794E+04 E0= -.21874794E+04  d E =-.218748E+04  mag=     0.9998
  10 F= -.21874801E+04 E0= -.21874801E+04  d E =-.218748E+04  mag=     0.9999
  11 F= -.21874802E+04 E0= -.21874802E+04  d E =-.218748E+04  mag=     0.9999
  12 F= -.21874806E+04 E0= -.21874806E+04  d E =-.218748E+04  mag=     0.9998
   1 F= -.21874807E+04 E0= -.21874807E+04  d E =-.849488E-05  mag=     0.9999

       N       E                     dE             d eps       ncg     rms          rms(c)
...
DAV:   3    -0.218747903987E+04    0.31318E-01   -0.15491E-01  2048   0.951E-01    0.103E+00
DAV:   4    -0.218748223176E+04   -0.31919E-02   -0.98332E-02  2216   0.599E-01    0.508E-01
DAV:   5    -0.218748092869E+04    0.13031E-02   -0.26376E-02  2216   0.307E-01    0.241E-01
DAV:   6    -0.218748083097E+04    0.97727E-04   -0.55522E-03  1872   0.138E-01    0.149E-01
DAV:   7    -0.218748072826E+04    0.10270E-03   -0.22480E-03  1680   0.845E-02    0.886E-02
DAV:   8    -0.218748069813E+04    0.30130E-04   -0.61399E-04  1320   0.480E-02
   1 F= -.21874807E+04 E0= -.21874807E+04  d E =-.849488E-05  mag=     0.9999

  free  energy   TOTEN  =     -2187.48069813 eV
  energy  without entropy=    -2187.48068964  energy(sigma->0) =    -2187.48069389
```

It started from the perfect crystal's positions, slightly shaken. In 14 steps F fell by 0.27 eV, E0 ended at −2187.4807 eV, and the largest force ended at 0.057 eV/Å. The cell's moment is 1.00 μB. The relaxation and the second sampling of k took 85 min of wall time on 16 CPU cores.

Its atoms are O 1 to 36, Na 37 to 50, K 51 to 64, Ag 65 to 78, Hg 79 to 93 and Tl 94 to 107. These are the relaxed atoms nearest to the defect, and any others that moved far or hold much spin, with the moments that VASP found in their spheres.

| Atom | From the defect (Å) | Offset x, y, z (Å) | Moved (Å) | Moment (μB) |
|---|---|---|---|---|
| Hg81 | 2.77 | 0.68 −1.50 2.23 | 0.18 | 0.01 |
| Ag68 | 2.90 | −2.73 −0.83 −0.50 | 0.12 | 0.01 |
| O11 | 2.94 | 0.60 0.52 −2.83 | 0.06 | 0.00 |
| K62 | 3.07 | 0.65 2.73 −1.24 | 0.27 | 0.00 |
| Tl106 | 3.15 | −1.81 0.75 −2.47 | 0.18 | 0.01 |
| O12 | 3.21 | 2.53 0.13 1.97 | 0.22 | 0.03 |
| Na40 | 3.32 | 1.08 1.83 2.56 | 0.04 | 0.00 |
| Hg91 | 3.38 | 2.91 −1.62 −0.55 | 0.06 | 0.01 |
| Hg84 | 3.42 | −0.95 −2.96 −1.42 | 0.11 | 0.01 |
| Tl98 | 3.47 | −1.98 0.75 2.75 | 0.09 | 0.00 |
| Hg87 | 3.49 | 3.21 1.29 0.45 | 0.12 | 0.02 |
| Ag69 | 3.69 | 0.95 −3.52 0.56 | 0.06 | 0.02 |
| Hg82 | 3.69 | 0.98 −1.44 −3.26 | 0.03 | 0.00 |
| O3 | 3.86 | −0.02 −0.14 3.86 | 0.09 | 0.01 |

VASP's levels round the last filled one were these, in eV.

```
 spin component 1
 k-point     1 :       0.1880   -0.1880   -0.2920
  band No.  band energies     occupation
    460       1.4174      1.00000
    461       1.7009      1.00000
    462       1.7669      1.00000
    463       1.9589      1.00000
    464       2.0542      1.00000
    465       2.8619      0.99993
    466       3.1589      0.00000
    467       3.1880      0.00000
    468       3.4201      0.00000
    469       3.5044      0.00000
    470       3.5771      0.00000
    471       3.5822      0.00000
 spin component 2
 k-point     1 :       0.1880   -0.1880   -0.2920
  band No.  band energies     occupation
    459       1.3467      1.00000
    460       1.4281      1.00000
    461       1.7144      1.00000
    462       1.7802      1.00000
    463       1.9711      1.00000
    464       2.0667      1.00000
    465       2.9691      0.00007
    466       3.2055      0.00000
    467       3.2346      0.00000
    468       3.4448      0.00000
    469       3.5285      0.00000
    470       3.6028      0.00000
```

The mean potential at the atoms differs from the perfect cell's so that +0.064 eV is added to each, and the perfect cell's highest filled level, 2.113 eV, is taken away. The shares are from VASP's projections on the atoms.

| Spin | Band | Level (eV) | Filling | Atoms spanned | Largest shares |
|---|---|---|---|---|---|
| up | 465 | 0.81 | 1.00 | 40.1 | Tl102 5%, Hg80 5%, Ag78 5% |
| up | 466 | 1.11 | 0.00 | 53.9 | Hg91 5%, Ag71 4%, O8 3% |
| down | 464 | 0.02 | 1.00 | 52.2 | Tl96 4%, O16 4%, O4 4% |
| down | 465 | 0.92 | 0.00 | 43.7 | Tl102 5%, Hg80 4%, O30 4% |

The defect, or an ion beside it, has given up one or more of the electrons that its nominal charge would keep. The orbital that holds the electron, or part of it, spans 40.1 atoms and lies near the conduction band's edge, so the electron has gone to the band. From this start the defect doesn't localise that carrier, so this isn't counted as a charge state of its own. The carrier is taken as free, which leaves out any weaker binding.

##### Its transition levels

Only charge 0 counts as a state of its own, so no level is found.

#### The Hg interstitial, from void 2

##### Charge +2

VASP printed this energy after each step of the relaxation, in eV, and then these last iterations.

```
   1 F= -.22919721E+04 E0= -.22919714E+04  d E =-.142777E-02  mag=     0.0123
   1 F= -.22923404E+04 E0= -.22923404E+04  d E =-.229234E+04  mag=    -0.0000
   2 F= -.22924797E+04 E0= -.22924797E+04  d E =-.229248E+04  mag=    -0.0000
   3 F= -.22925546E+04 E0= -.22925546E+04  d E =-.229255E+04  mag=     0.0000
   4 F= -.22926089E+04 E0= -.22926089E+04  d E =-.229261E+04  mag=     0.0000
   5 F= -.22926647E+04 E0= -.22926647E+04  d E =-.229266E+04  mag=    -0.0000
   6 F= -.22926920E+04 E0= -.22926920E+04  d E =-.229269E+04  mag=    -0.0000
   7 F= -.22927195E+04 E0= -.22927195E+04  d E =-.229272E+04  mag=    -0.0000
   8 F= -.22927308E+04 E0= -.22927308E+04  d E =-.229273E+04  mag=     0.0000
   9 F= -.22927402E+04 E0= -.22927402E+04  d E =-.229274E+04  mag=    -0.0000
  10 F= -.22927456E+04 E0= -.22927456E+04  d E =-.229275E+04  mag=     0.0000
  11 F= -.22927489E+04 E0= -.22927489E+04  d E =-.229275E+04  mag=    -0.0000
  12 F= -.22927505E+04 E0= -.22927505E+04  d E =-.229275E+04  mag=    -0.0000
  13 F= -.22927540E+04 E0= -.22927540E+04  d E =-.229275E+04  mag=     0.0000
  14 F= -.22927547E+04 E0= -.22927547E+04  d E =-.229275E+04  mag=    -0.0000
  15 F= -.22927563E+04 E0= -.22927563E+04  d E =-.229276E+04  mag=    -0.0000
   1 F= -.22927561E+04 E0= -.22927561E+04  d E =-.333390E-18  mag=    -0.0000
   1 F= -.22926567E+04 E0= -.22926567E+04  d E =-.503899E-27  mag=    -0.0000
   1 F= -.22927544E+04 E0= -.22927544E+04  d E =-.817621E-20  mag=    -0.0000

       N       E                     dE             d eps       ncg     rms          rms(c)
...
DAV:   7    -0.229275666193E+04    0.17439E-01   -0.12035E-01  2480   0.739E-01    0.825E-01
DAV:   8    -0.229275850904E+04   -0.18471E-02   -0.88323E-02  2304   0.501E-01    0.589E-01
DAV:   9    -0.229275581095E+04    0.26981E-02   -0.13780E-02  2288   0.256E-01    0.325E-01
DAV:  10    -0.229275453988E+04    0.12711E-02   -0.15456E-02  2128   0.201E-01    0.146E-01
DAV:  11    -0.229275454764E+04   -0.77619E-05   -0.37747E-03  1952   0.103E-01    0.106E-01
DAV:  12    -0.229275438197E+04    0.16568E-03   -0.82111E-04  1520   0.604E-02
   1 F= -.22927544E+04 E0= -.22927544E+04  d E =-.817621E-20  mag=    -0.0000

  free  energy   TOTEN  =     -2292.75438197 eV
  energy  without entropy=    -2292.75438197  energy(sigma->0) =    -2292.75438197
```

It has 1 hole more than the nominal charges would give. It started from PET-MAD's structure, with the bonds round one or two ions bent to hold the extra charge, slightly shaken. In 19 steps F fell by 0.78 eV, E0 ended at −2292.7544 eV, and the largest force ended at 0.054 eV/Å. The cell's moment is 0.00 μB. The relaxation and the second sampling of k took 148 min of wall time on 16 CPU cores.

Its atoms are O 1 to 36, Na 37 to 50, K 51 to 64, Ag 65 to 78, Hg 79 to 95 and Tl 96 to 109. These are the relaxed atoms nearest to the defect, and any others that moved far or hold much spin, with the moments that VASP found in their spheres.

| Atom | From the defect (Å) | Offset x, y, z (Å) | Moved (Å) | Moment (μB) |
|---|---|---|---|---|
| Hg95 (the defect's) | 0.00 | 0.00 0.00 0.00 |  | 0.00 |
| O14 | 2.32 | −0.80 1.38 −1.68 | 0.20 | 0.00 |
| Ag70 | 2.73 | 2.58 −0.20 0.88 | 0.17 | 0.00 |
| Ag67 | 2.76 | 1.40 2.07 −1.17 | 1.58 | 0.00 |
| Tl102 | 2.83 | 1.19 −2.45 −0.78 | 0.21 | 0.00 |
| Na43 | 3.03 | −1.51 −0.71 −2.52 | 0.09 | 0.00 |
| Hg86 | 3.03 | −3.02 −0.19 0.24 | 0.07 | 0.00 |
| Na42 | 3.21 | −1.84 2.63 −0.16 | 0.07 | 0.00 |
| Tl103 | 3.36 | 0.58 −0.31 3.29 | 0.05 | 0.00 |
| K61 | 3.43 | −1.26 −2.69 1.72 | 0.12 | 0.00 |
| O4 | 3.45 | 0.41 −2.01 −2.77 | 0.04 | 0.00 |
| O2 | 3.51 | −2.78 −1.98 −0.81 | 0.04 | 0.00 |
| O7 | 3.68 | −3.04 1.55 1.40 | 0.06 | 0.00 |
| Ag73 | 3.92 | 2.08 1.94 2.69 | 0.06 | 0.00 |
| Hg81 | 4.45 | 3.84 2.25 0.00 | 0.46 | 0.00 |
| Hg82 | 5.54 | 2.94 3.85 −2.68 | 0.38 | 0.00 |

VASP's levels round the last filled one were these, in eV. The second spin's were the same.

```
 spin component 1
 k-point     1 :       0.1880   -0.1880   -0.2920
  band No.  band energies     occupation
    470       1.5574      1.00000
    471       1.5856      1.00000
    472       1.7164      1.00000
    473       1.8871      1.00000
    474       2.0861      1.00000
    475       2.1729      1.00000
    476       2.7563      0.00000
    477       3.1477      0.00000
    478       3.3162      0.00000
    479       3.3932      0.00000
    480       3.4975      0.00000
    481       3.5989      0.00000
```

The mean potential at the atoms differs from the perfect cell's so that −0.061 eV is added to each, and the perfect cell's highest filled level, 2.113 eV, is taken away. The shares are from VASP's projections on the atoms.

| Band | Level (eV) | Filling | Atoms spanned | Largest shares |
|---|---|---|---|---|
| 475 | 0.00 | 1.00 | 52.5 | Tl105 4%, Hg93 4%, O22 4% |
| 476 | 0.58 | 0.00 | 22.7 | Hg95 13%, Tl102 10%, O18 5% |

VASP's potentials at the atoms were these, in eV.

```
       1 -75.9700       2 -75.8872       3 -75.6052       4 -75.1740       5 -75.2855
       6 -75.0855       7 -75.7424       8 -76.2150       9 -75.3871      10 -76.5775
      11 -76.1500      12 -75.8744      13 -74.9185      14 -75.9480      15 -75.3163
      16 -75.0411      17 -75.6895      18 -75.8319      19 -76.0990      20 -75.9552
      21 -75.8428      22 -74.8988      23 -75.3344      24 -74.8263      25 -76.0464
      26 -76.2655      27 -75.4314      28 -76.5604      29 -76.0150      30 -75.7229
      31 -74.8906      32 -75.5891      33 -75.3375      34 -75.0088      35 -75.6467
      36 -75.4614      37 -50.0943      38 -50.4057      39 -50.2330      40 -50.0473
      41 -50.9000      42 -50.4670      43 -50.4223      44 -50.1029      45 -50.4018
      46 -50.1828      47 -50.1128      48 -50.9880      49 -50.4662      50 -50.1880
      51 -14.7781      52 -14.4405      53 -14.0683      54 -14.1088      55 -14.3460
      56 -13.9634      57 -14.9944      58 -14.8918      59 -14.3232      60 -13.9533
      61 -14.0763      62 -14.2612      63 -13.9041      64 -14.9543      65 -81.4317
      66 -81.2760      67 -81.6416      68 -81.5793      69 -81.8684      70 -81.4783
      71 -81.2171      72 -81.4288      73 -81.2541      74 -81.0319      75 -81.4145
      76 -81.8490      77 -81.3099      78 -81.2289      79 -46.9350      80 -46.5577
      81 -46.0495      82 -45.9503      83 -46.7823      84 -46.2912      85 -46.2821
      86 -46.2994      87 -46.9398      88 -46.4879      89 -46.0696      90 -45.9231
      91 -46.7520      92 -46.1878      93 -46.2304      94 -46.2534      95 -46.6563
      96 -92.2135      97 -92.6718      98 -92.2724      99 -91.9841     100 -92.1775
     101 -92.3989     102 -92.4077     103 -92.2389     104 -92.6216     105 -92.2241
     106 -92.0580     107 -92.0980     108 -92.4493     109 -92.0429
```

The point-charge model gives +0.412 eV for the images. Beyond 6.47 Å the 46 far atoms' potentials differ from the model's by −0.022 V, with a scatter of 0.046 V. So E_corr = 0.412 − (+2)(−0.022) = +0.455 eV.

E_defect − E_perfect = −2292.7544 − (−2239.5243) = −53.230 eV.

With the second sampling of k the same atoms gave this.

```
   1 F= -.22926488E+04 E0= -.22926488E+04  d E =-.200307E-11  mag=    -0.0000
```

There the difference is −2292.6488 − (−2239.3991) = −53.250 eV. The error bar is √(0.020² + 0.092² + 0.003²), which is rounded to 0.10 eV.

Against the pure elements, with E_F = 0, E_f = −53.230 + (0.455) − (−49.056) + (+2)(1.947) = 0.18 ± 0.10 eV. It becomes 0.18 − (0.14) = 0.04 eV when fixed by the rival phases.

##### Charge +1

VASP printed this energy after each step of the relaxation, in eV, and then these last iterations.

```
   1 F= -.22899984E+04 E0= -.22899984E+04  d E =-.155986E-08  mag=     0.9996
   1 F= -.22901357E+04 E0= -.22901357E+04  d E =-.229014E+04  mag=     1.0001
   2 F= -.22901826E+04 E0= -.22901826E+04  d E =-.229018E+04  mag=     0.9999
   3 F= -.22902137E+04 E0= -.22902137E+04  d E =-.229021E+04  mag=     1.0000
   4 F= -.22902335E+04 E0= -.22902335E+04  d E =-.229023E+04  mag=     1.0000
   5 F= -.22902473E+04 E0= -.22902473E+04  d E =-.229025E+04  mag=     1.0000
   6 F= -.22902607E+04 E0= -.22902607E+04  d E =-.229026E+04  mag=     1.0000
   7 F= -.22902677E+04 E0= -.22902677E+04  d E =-.229027E+04  mag=     1.0000
   8 F= -.22902710E+04 E0= -.22902710E+04  d E =-.229027E+04  mag=     1.0000
   9 F= -.22902729E+04 E0= -.22902729E+04  d E =-.229027E+04  mag=     1.0000
   1 F= -.22902742E+04 E0= -.22902742E+04  d E =-.398275E-12  mag=     1.0000

       N       E                     dE             d eps       ncg     rms          rms(c)
...
DAV:   3    -0.229027111830E+04    0.36465E-01   -0.17824E-01  2064   0.941E-01    0.955E-01
DAV:   4    -0.229027529910E+04   -0.41808E-02   -0.87188E-02  2168   0.526E-01    0.476E-01
DAV:   5    -0.229027456061E+04    0.73849E-03   -0.25018E-02  2272   0.287E-01    0.235E-01
DAV:   6    -0.229027437644E+04    0.18417E-03   -0.44130E-03  1896   0.120E-01    0.157E-01
DAV:   7    -0.229027424459E+04    0.13185E-03   -0.26977E-03  1664   0.807E-02    0.823E-02
DAV:   8    -0.229027420691E+04    0.37673E-04   -0.48811E-04  1256   0.424E-02
   1 F= -.22902742E+04 E0= -.22902742E+04  d E =-.398275E-12  mag=     1.0000

  free  energy   TOTEN  =     -2290.27420691 eV
  energy  without entropy=    -2290.27420691  energy(sigma->0) =    -2290.27420691
```

At this charge every ion could keep its nominal one. It started from PET-MAD's structure, slightly shaken. In 11 steps F fell by 0.28 eV, E0 ended at −2290.2742 eV, and the largest force ended at 0.034 eV/Å. The cell's moment is 1.00 μB. The relaxation and the second sampling of k took 78 min of wall time on 16 CPU cores.

Its atoms are O 1 to 36, Na 37 to 50, K 51 to 64, Ag 65 to 78, Hg 79 to 95 and Tl 96 to 109. These are the relaxed atoms nearest to the defect, and any others that moved far or hold much spin, with the moments that VASP found in their spheres.

| Atom | From the defect (Å) | Offset x, y, z (Å) | Moved (Å) | Moment (μB) |
|---|---|---|---|---|
| Hg95 (the defect's) | 0.00 | 0.00 0.00 0.00 |  | 0.10 |
| Ag67 | 2.75 | 1.48 1.71 −1.56 | 1.29 | 0.00 |
| O14 | 2.76 | −0.67 1.46 −2.25 | 0.14 | 0.03 |
| Ag70 | 2.84 | 2.80 −0.30 0.39 | 0.21 | 0.04 |
| Hg86 | 2.91 | −2.89 −0.27 −0.17 | 0.11 | 0.02 |
| Tl102 | 3.05 | 1.47 −2.43 −1.12 | 0.09 | 0.07 |
| Tl103 | 3.08 | 0.82 −0.35 2.95 | 0.08 | 0.01 |
| Na42 | 3.09 | −1.67 2.54 −0.57 | 0.09 | 0.00 |
| Na43 | 3.17 | −1.22 −0.73 −2.83 | 0.11 | 0.00 |
| K61 | 3.26 | −1.06 −2.78 1.34 | 0.13 | 0.00 |
| O7 | 3.45 | −2.94 1.50 1.02 | 0.16 | 0.04 |
| O2 | 3.57 | −2.63 −2.08 −1.23 | 0.06 | 0.02 |
| O31 | 3.60 | −1.41 −0.45 3.28 | 0.04 | 0.01 |
| Ag73 | 3.72 | 2.32 1.84 2.26 | 0.04 | 0.01 |
| Hg81 | 4.55 | 3.96 2.18 −0.46 | 0.39 | 0.01 |

VASP's levels round the last filled one were these, in eV.

```
 spin component 1
 k-point     1 :       0.1880   -0.1880   -0.2920
  band No.  band energies     occupation
    471       1.5741      1.00000
    472       1.6809      1.00000
    473       1.8957      1.00000
    474       2.0607      1.00000
    475       2.1558      1.00000
    476       2.3084      1.00000
    477       3.1425      0.00000
    478       3.2727      0.00000
    479       3.4098      0.00000
    480       3.5055      0.00000
    481       3.6146      0.00000
    482       3.6686      0.00000
 spin component 2
 k-point     1 :       0.1880   -0.1880   -0.2920
  band No.  band energies     occupation
    470       1.5145      1.00000
    471       1.5955      1.00000
    472       1.7462      1.00000
    473       1.9181      1.00000
    474       2.1019      1.00000
    475       2.1880      1.00000
    476       2.5049      0.00000
    477       3.1556      0.00000
    478       3.2929      0.00000
    479       3.4233      0.00000
    480       3.5319      0.00000
    481       3.6235      0.00000
```

The mean potential at the atoms differs from the perfect cell's so that −0.066 eV is added to each, and the perfect cell's highest filled level, 2.113 eV, is taken away. The shares are from VASP's projections on the atoms.

| Spin | Band | Level (eV) | Filling | Atoms spanned | Largest shares |
|---|---|---|---|---|---|
| up | 476 | 0.13 | 1.00 | 31.5 | Hg95 10%, Tl102 7%, Ag70 4% |
| up | 477 | 0.96 | 0.00 | 43.9 | Tl97 5%, Ag69 5%, Hg88 5% |
| down | 475 | 0.01 | 1.00 | 53.2 | O22 4%, Hg93 4%, Tl105 3% |
| down | 476 | 0.33 | 0.00 | 21.4 | Hg95 13%, Tl102 10%, Ag70 6% |

VASP's potentials at the atoms were these, in eV.

```
       1 -75.9879       2 -75.8192       3 -75.6567       4 -75.0403       5 -75.3136
       6 -74.9035       7 -75.6806       8 -76.2076       9 -75.4089      10 -76.5608
      11 -76.1103      12 -75.9359      13 -74.9286      14 -75.6746      15 -75.3301
      16 -75.0207      17 -75.7099      18 -75.6288      19 -76.0457      20 -75.9322
      21 -75.7864      22 -74.8897      23 -75.2940      24 -74.7747      25 -76.0058
      26 -76.2479      27 -75.4532      28 -76.5405      29 -76.0237      30 -75.7003
      31 -74.8887      32 -75.6007      33 -75.3849      34 -75.0244      35 -75.6763
      36 -75.4180      37 -50.1684      38 -50.4449      39 -50.2536      40 -50.0487
      41 -50.8722      42 -50.4677      43 -50.3585      44 -50.1074      45 -50.4277
      46 -50.1957      47 -50.0862      48 -51.0167      49 -50.5122      50 -50.2076
      51 -14.7796      52 -14.5368      53 -14.0033      54 -14.1555      55 -14.3367
      56 -14.0094      57 -15.0112      58 -14.8681      59 -14.3579      60 -13.9478
      61 -14.0726      62 -14.2419      63 -13.9166      64 -14.9818      65 -81.4507
      66 -81.2932      67 -81.5699      68 -81.5724      69 -81.9170      70 -81.4254
      71 -81.2436      72 -81.4391      73 -81.2824      74 -81.0427      75 -81.4486
      76 -81.8505      77 -81.3383      78 -81.2181      79 -46.9725      80 -46.5200
      81 -46.1395      82 -46.0163      83 -46.8033      84 -46.1978      85 -46.3316
      86 -46.2079      87 -46.9784      88 -46.5202      89 -46.0398      90 -45.9269
      91 -46.7797      92 -46.2273      93 -46.3069      94 -46.2682      95 -46.3948
      96 -92.2477      97 -92.6847      98 -92.2662      99 -92.0035     100 -92.1410
     101 -92.4302     102 -92.1389     103 -92.2701     104 -92.5749     105 -92.2369
     106 -92.0777     107 -92.1062     108 -92.4810     109 -92.0358
```

The point-charge model gives +0.103 eV for the images. Beyond 6.47 Å the 44 far atoms' potentials differ from the model's by −0.042 V, with a scatter of 0.051 V. So E_corr = 0.103 − (+1)(−0.042) = +0.145 eV.

E_defect − E_perfect = −2290.2742 − (−2239.5243) = −50.750 eV.

With the second sampling of k the same atoms gave this.

```
   1 F= -.22901785E+04 E0= -.22901785E+04  d E =-.216128E-19  mag=     1.0000
```

There the difference is −2290.1785 − (−2239.3991) = −50.779 eV. The error bar is √(0.030² + 0.051² + 0.001²), which is rounded to 0.06 eV.

Against the pure elements, with E_F = 0, E_f = −50.750 + (0.145) − (−49.056) + (+1)(1.947) = 0.40 ± 0.06 eV. It becomes 0.40 − (0.14) = 0.26 eV when fixed by the rival phases.

##### Charge 0

VASP printed this energy after each step of the relaxation, in eV, and then these last iterations.

```
   1 F= -.22874176E+04 E0= -.22874176E+04  d E =-.124860E-15  mag=     0.0000
   1 F= -.22877627E+04 E0= -.22877627E+04  d E =-.228776E+04  mag=    -0.0000
   2 F= -.22878358E+04 E0= -.22878358E+04  d E =-.228784E+04  mag=    -0.0000
   3 F= -.22878645E+04 E0= -.22878645E+04  d E =-.228786E+04  mag=    -0.0000
   4 F= -.22878770E+04 E0= -.22878770E+04  d E =-.228788E+04  mag=     0.0000
   5 F= -.22878872E+04 E0= -.22878872E+04  d E =-.228789E+04  mag=     0.0000
   6 F= -.22878936E+04 E0= -.22878936E+04  d E =-.228789E+04  mag=     0.0000
   7 F= -.22878977E+04 E0= -.22878977E+04  d E =-.228790E+04  mag=     0.0000
   8 F= -.22879008E+04 E0= -.22879008E+04  d E =-.228790E+04  mag=    -0.0000
   9 F= -.22879036E+04 E0= -.22879036E+04  d E =-.228790E+04  mag=     0.0000
  10 F= -.22879054E+04 E0= -.22879054E+04  d E =-.228791E+04  mag=     0.0000
   1 F= -.22879048E+04 E0= -.22879048E+04  d E =-.645558E-29  mag=     0.0000

       N       E                     dE             d eps       ncg     rms          rms(c)
...
DAV:   4    -0.228790937454E+04    0.24998E-03   -0.22165E-01  2144   0.928E-01    0.742E-01
DAV:   5    -0.228790570114E+04    0.36734E-02   -0.50218E-02  2336   0.447E-01    0.339E-01
DAV:   6    -0.228790532029E+04    0.38084E-03   -0.15271E-02  1984   0.215E-01    0.222E-01
DAV:   7    -0.228790497140E+04    0.34889E-03   -0.33897E-03  2144   0.117E-01    0.163E-01
DAV:   8    -0.228790486800E+04    0.10340E-03   -0.23195E-03  1808   0.859E-02    0.100E-01
DAV:   9    -0.228790478142E+04    0.86580E-04   -0.41933E-04  1184   0.540E-02
   1 F= -.22879048E+04 E0= -.22879048E+04  d E =-.645558E-29  mag=     0.0000

  free  energy   TOTEN  =     -2287.90478142 eV
  energy  without entropy=    -2287.90478142  energy(sigma->0) =    -2287.90478142
```

It has 1 electron more than the nominal charges would give. It started from PET-MAD's structure, with the bonds round one or two ions bent to hold the extra charge, slightly shaken. In 12 steps F fell by 0.49 eV, E0 ended at −2287.9048 eV, and the largest force ended at 0.036 eV/Å. The cell's moment is 0.00 μB. The relaxation and the second sampling of k took 82 min of wall time on 16 CPU cores.

Its atoms are O 1 to 36, Na 37 to 50, K 51 to 64, Ag 65 to 78, Hg 79 to 95 and Tl 96 to 109. These are the relaxed atoms nearest to the defect, and any others that moved far or hold much spin, with the moments that VASP found in their spheres.

| Atom | From the defect (Å) | Offset x, y, z (Å) | Moved (Å) | Moment (μB) |
|---|---|---|---|---|
| Hg95 (the defect's) | 0.00 | 0.00 0.00 0.00 |  | 0.00 |
| Ag67 | 2.75 | 1.49 1.47 −1.79 | 1.19 | 0.00 |
| Hg86 | 2.91 | −2.86 −0.40 −0.33 | 0.16 | 0.00 |
| O14 | 2.97 | −0.69 1.40 −2.52 | 0.25 | 0.00 |
| Ag70 | 2.97 | 2.92 −0.48 0.25 | 0.17 | 0.00 |
| Na42 | 2.98 | −1.61 2.40 −0.74 | 0.12 | 0.00 |
| Tl103 | 3.02 | 0.98 −0.47 2.82 | 0.12 | 0.00 |
| Tl102 | 3.23 | 1.62 −2.52 −1.21 | 0.08 | 0.00 |
| K61 | 3.25 | −0.93 −2.88 1.18 | 0.10 | 0.00 |
| Na43 | 3.25 | −1.12 −0.86 −2.93 | 0.13 | 0.00 |
| O7 | 3.36 | −2.93 1.39 0.86 | 0.25 | 0.00 |
| O31 | 3.41 | −1.28 −0.55 3.12 | 0.07 | 0.00 |
| Ag73 | 3.64 | 2.44 1.72 2.09 | 0.07 | 0.00 |
| O2 | 3.66 | −2.55 −2.22 −1.39 | 0.07 | 0.00 |
| Hg81 | 4.52 | 3.99 2.03 −0.63 | 0.32 | 0.00 |

VASP's levels round the last filled one were these, in eV. The second spin's were the same.

```
 spin component 1
 k-point     1 :       0.1880   -0.1880   -0.2920
  band No.  band energies     occupation
    471       1.6046      1.00000
    472       1.7342      1.00000
    473       1.9116      1.00000
    474       2.0704      1.00000
    475       2.1578      1.00000
    476       2.2680      1.00000
    477       3.1420      0.00000
    478       3.2616      0.00000
    479       3.4096      0.00000
    480       3.5268      0.00000
    481       3.5918      0.00000
    482       3.6841      0.00000
```

The mean potential at the atoms differs from the perfect cell's so that −0.073 eV is added to each, and the perfect cell's highest filled level, 2.113 eV, is taken away. The shares are from VASP's projections on the atoms.

| Band | Level (eV) | Filling | Atoms spanned | Largest shares |
|---|---|---|---|---|
| 476 | 0.08 | 1.00 | 33.9 | Hg95 8%, Tl102 7%, O4 5% |
| 477 | 0.96 | 0.00 | 48.3 | Ag69 4%, Hg88 4%, Tl97 4% |

E_defect − E_perfect = −2287.9048 − (−2239.5243) = −48.380 eV.

With the second sampling of k the same atoms gave this.

```
   1 F= -.22877893E+04 E0= -.22877893E+04  d E =-.103256E-22  mag=    -0.0000
```

There the difference is −2287.7893 − (−2239.3991) = −48.390 eV. The error bar is √(0.010² + 0.002²), which is rounded to 0.01 eV.

Against the pure elements, with E_F = 0, E_f = −48.380 − (−49.056) = 0.68 ± 0.01 eV. It becomes 0.68 − (0.14) = 0.54 eV when fixed by the rival phases.

##### Its transition levels

Its lowest states cross where E_F = (0.40 − (0.18))/1 = 0.22 eV, from +2 to +1 and E_F = (0.68 − (0.40))/1 = 0.28 eV, from +1 to 0.

#### The Hg-on-K antisite, on site K1

##### Charge 0

VASP printed this energy after each step of the relaxation, in eV, and then these last iterations.

```
   1 F= -.22809201E+04 E0= -.22809199E+04  d E =-.314509E-03  mag=     0.9914
   1 F= -.22809942E+04 E0= -.22809941E+04  d E =-.228099E+04  mag=     0.9934
   2 F= -.22810184E+04 E0= -.22810183E+04  d E =-.228102E+04  mag=     0.9934
   3 F= -.22810308E+04 E0= -.22810306E+04  d E =-.228103E+04  mag=     0.9940
   4 F= -.22810384E+04 E0= -.22810383E+04  d E =-.228104E+04  mag=     0.9942
   5 F= -.22810443E+04 E0= -.22810442E+04  d E =-.228104E+04  mag=     0.9937
   6 F= -.22810463E+04 E0= -.22810462E+04  d E =-.228105E+04  mag=     0.9930
   7 F= -.22810489E+04 E0= -.22810487E+04  d E =-.228105E+04  mag=     0.9929
   8 F= -.22810500E+04 E0= -.22810498E+04  d E =-.228105E+04  mag=     0.9930
   9 F= -.22810512E+04 E0= -.22810510E+04  d E =-.228105E+04  mag=     0.9930
   1 F= -.22810524E+04 E0= -.22810522E+04  d E =-.297613E-03  mag=     0.9930
   1 F= -.22809853E+04 E0= -.22809852E+04  d E =-.299874E-03  mag=     0.9929
   1 F= -.22810518E+04 E0= -.22810516E+04  d E =-.300453E-03  mag=     0.9930

       N       E                     dE             d eps       ncg     rms          rms(c)
...
DAV:   7    -0.228106069248E+04    0.26722E-02   -0.12293E-01  2288   0.675E-01    0.851E-01
DAV:   8    -0.228105255532E+04    0.81372E-02   -0.39391E-02  2408   0.432E-01    0.361E-01
DAV:   9    -0.228105183377E+04    0.72155E-03   -0.17370E-02  2120   0.249E-01    0.188E-01
DAV:  10    -0.228105186685E+04   -0.33077E-04   -0.51377E-03  2248   0.140E-01    0.145E-01
DAV:  11    -0.228105174802E+04    0.11883E-03   -0.21740E-03  1848   0.779E-02    0.959E-02
DAV:  12    -0.228105179545E+04   -0.47430E-04   -0.10830E-03  1520   0.653E-02
   1 F= -.22810518E+04 E0= -.22810516E+04  d E =-.300453E-03  mag=     0.9930

  free  energy   TOTEN  =     -2281.05179545 eV
  energy  without entropy=    -2281.05149500  energy(sigma->0) =    -2281.05164522
```

It started from PET-MAD's structure, slightly shaken. In 13 steps F fell by 0.13 eV, E0 ended at −2281.0516 eV, and the largest force ended at 0.054 eV/Å. The cell's moment is 0.99 μB. The relaxation and the second sampling of k took 66 min of wall time on 16 CPU cores.

Its atoms are O 1 to 36, Na 37 to 50, K 51 to 63, Ag 64 to 77, Hg 78 to 94 and Tl 95 to 108. These are the relaxed atoms nearest to the defect, and any others that moved far or hold much spin, with the moments that VASP found in their spheres.

| Atom | From the defect (Å) | Offset x, y, z (Å) | Moved (Å) | Moment (μB) |
|---|---|---|---|---|
| Hg78 (the defect's) | 0.00 | 0.00 0.00 0.00 | 0.31 | 0.01 |
| O16 | 2.66 | −0.42 −2.56 0.63 | 0.04 | 0.03 |
| Ag67 | 2.97 | 1.45 1.36 2.20 | 0.20 | 0.01 |
| O1 | 2.97 | −0.08 −0.01 −2.97 | 0.38 | 0.01 |
| Hg84 | 3.03 | −1.63 0.68 2.47 | 0.04 | 0.00 |
| Ag77 | 3.21 | −2.49 −1.75 1.03 | 0.08 | 0.01 |
| K51 | 3.37 | −1.06 −2.45 −2.06 | 0.05 | 0.00 |
| K55 | 3.39 | 2.39 0.67 −2.31 | 0.24 | 0.00 |
| O28 | 3.52 | −3.20 −1.00 −1.08 | 0.14 | 0.00 |
| K63 | 3.52 | −1.14 3.33 −0.17 | 0.13 | 0.00 |
| Na43 | 3.58 | 0.19 −2.08 2.90 | 0.10 | 0.00 |
| Tl97 | 3.61 | 1.67 −3.18 0.37 | 0.09 | 0.03 |
| Hg85 | 3.67 | 3.24 −0.81 1.53 | 0.12 | 0.01 |
| O14 | 3.72 | 0.72 −0.01 3.65 | 0.09 | 0.02 |

VASP's levels round the last filled one were these, in eV.

```
 spin component 1
 k-point     1 :       0.1880   -0.1880   -0.2920
  band No.  band energies     occupation
    468       1.5196      1.00000
    469       1.7113      1.00000
    470       1.8004      1.00000
    471       1.8843      1.00000
    472       2.0304      1.00000
    473       2.1529      0.99646
    474       3.1000      0.00000
    475       3.3211      0.00000
    476       3.4017      0.00000
    477       3.5390      0.00000
    478       3.5989      0.00000
    479       3.6636      0.00000
 spin component 2
 k-point     1 :       0.1880   -0.1880   -0.2920
  band No.  band energies     occupation
    467       1.4599      1.00000
    468       1.5448      1.00000
    469       1.7424      1.00000
    470       1.8479      1.00000
    471       1.9282      1.00000
    472       2.0923      1.00000
    473       2.2291      0.00354
    474       3.1134      0.00000
    475       3.3366      0.00000
    476       3.4193      0.00000
    477       3.5547      0.00000
    478       3.6210      0.00000
```

The mean potential at the atoms differs from the perfect cell's so that −0.018 eV is added to each, and the perfect cell's highest filled level, 2.113 eV, is taken away. The shares are from VASP's projections on the atoms.

| Spin | Band | Level (eV) | Filling | Atoms spanned | Largest shares |
|---|---|---|---|---|---|
| up | 473 | 0.02 | 1.00 | 59 | Tl97 3%, O4 3%, Hg93 3% |
| up | 474 | 0.97 | 0.00 | 49.8 | Tl103 4%, Tl96 4%, Ag75 4% |
| down | 472 | −0.04 | 1.00 | 49.5 | O34 4%, Tl97 3%, Ag71 3% |
| down | 473 | 0.10 | 0.00 | 56.6 | O4 4%, Tl97 4%, Ag64 3% |

The defect, or an ion beside it, has taken one or more electrons from the host, each of which leaves a hole. The orbital that holds the hole, or part of it, spans 56.6 atoms and lies near the valence band's edge, so the hole has gone to the band. From this start the defect doesn't localise that carrier, so this isn't counted as a charge state of its own. The carrier is taken as free, which leaves out any weaker binding.

##### Charge −1

VASP printed this energy after each step of the relaxation, in eV, and then these last iterations.

```
   1 F= -.22784765E+04 E0= -.22784765E+04  d E =-.450504E-28  mag=    -0.0000
   1 F= -.22787498E+04 E0= -.22787498E+04  d E =-.227875E+04  mag=    -0.0000
   2 F= -.22787967E+04 E0= -.22787967E+04  d E =-.227880E+04  mag=    -0.0000
   3 F= -.22788229E+04 E0= -.22788229E+04  d E =-.227882E+04  mag=     0.0000
   4 F= -.22788369E+04 E0= -.22788369E+04  d E =-.227884E+04  mag=    -0.0000
   5 F= -.22788448E+04 E0= -.22788448E+04  d E =-.227884E+04  mag=     0.0000
   6 F= -.22788486E+04 E0= -.22788486E+04  d E =-.227885E+04  mag=     0.0000
   7 F= -.22788503E+04 E0= -.22788503E+04  d E =-.227885E+04  mag=     0.0000
   8 F= -.22788511E+04 E0= -.22788511E+04  d E =-.227885E+04  mag=     0.0000
   9 F= -.22788533E+04 E0= -.22788533E+04  d E =-.227885E+04  mag=     0.0000
  10 F= -.22788540E+04 E0= -.22788540E+04  d E =-.227885E+04  mag=    -0.0000
   1 F= -.22788530E+04 E0= -.22788530E+04  d E =-.116778E-18  mag=     0.0000

       N       E                     dE             d eps       ncg     rms          rms(c)
...
DAV:   3    -0.227885138005E+04    0.10683E+00   -0.37586E-01  2056   0.141E+00    0.128E+00
DAV:   4    -0.227885563522E+04   -0.42552E-02   -0.24044E-01  2232   0.924E-01    0.682E-01
DAV:   5    -0.227885336011E+04    0.22751E-02   -0.51682E-02  2216   0.436E-01    0.374E-01
DAV:   6    -0.227885342043E+04   -0.60319E-04   -0.13907E-02  2000   0.200E-01    0.220E-01
DAV:   7    -0.227885295957E+04    0.46086E-03   -0.33564E-03  2032   0.120E-01    0.122E-01
DAV:   8    -0.227885298931E+04   -0.29735E-04   -0.17873E-03  1712   0.759E-02
   1 F= -.22788530E+04 E0= -.22788530E+04  d E =-.116778E-18  mag=     0.0000

  free  energy   TOTEN  =     -2278.85298931 eV
  energy  without entropy=    -2278.85298931  energy(sigma->0) =    -2278.85298931
```

It has 1 electron more than the nominal charges would give. It started from the perfect crystal's positions, with the bonds round one or two ions bent to hold the extra charge, slightly shaken. In 12 steps F fell by 0.38 eV, E0 ended at −2278.8530 eV, and the largest force ended at 0.036 eV/Å. The cell's moment is 0.00 μB. The relaxation and the second sampling of k took 44 min of wall time on 16 CPU cores.

Its atoms are O 1 to 36, Na 37 to 50, K 51 to 63, Ag 64 to 77, Hg 78 to 94 and Tl 95 to 108. These are the relaxed atoms nearest to the defect, and any others that moved far or hold much spin, with the moments that VASP found in their spheres.

| Atom | From the defect (Å) | Offset x, y, z (Å) | Moved (Å) | Moment (μB) |
|---|---|---|---|---|
| Hg78 (the defect's) | 0.00 | 0.00 0.00 0.00 | 0.34 | 0.00 |
| O16 | 2.67 | −0.40 −2.57 0.64 | 0.03 | 0.00 |
| Ag67 | 2.98 | 1.44 1.38 2.21 | 0.18 | 0.00 |
| O1 | 2.98 | −0.05 0.00 −2.98 | 0.37 | 0.00 |
| Hg84 | 3.02 | −1.61 0.66 2.47 | 0.04 | 0.00 |
| Ag77 | 3.22 | −2.48 −1.77 1.04 | 0.07 | 0.00 |
| K51 | 3.36 | −1.02 −2.45 −2.06 | 0.07 | 0.00 |
| K55 | 3.39 | 2.41 0.65 −2.30 | 0.24 | 0.00 |
| O28 | 3.51 | −3.18 −1.01 −1.08 | 0.14 | 0.00 |
| K63 | 3.51 | −1.12 3.32 −0.17 | 0.13 | 0.00 |
| Na43 | 3.61 | 0.23 −2.14 2.90 | 0.07 | 0.00 |
| Tl97 | 3.62 | 1.71 −3.17 0.37 | 0.09 | 0.00 |
| Hg85 | 3.68 | 3.27 −0.75 1.51 | 0.08 | 0.00 |
| Hg91 | 3.70 | −3.57 0.90 −0.39 | 0.09 | 0.00 |

VASP's levels round the last filled one were these, in eV. The second spin's were the same.

```
 spin component 1
 k-point     1 :       0.1880   -0.1880   -0.2920
  band No.  band energies     occupation
    468       1.5309      1.00000
    469       1.7194      1.00000
    470       1.8274      1.00000
    471       1.9096      1.00000
    472       2.0411      1.00000
    473       2.1644      1.00000
    474       3.0831      0.00000
    475       3.3068      0.00000
    476       3.3892      0.00000
    477       3.5309      0.00000
    478       3.5985      0.00000
    479       3.6587      0.00000
```

The mean potential at the atoms differs from the perfect cell's so that −0.029 eV is added to each, and the perfect cell's highest filled level, 2.113 eV, is taken away. The shares are from VASP's projections on the atoms.

| Band | Level (eV) | Filling | Atoms spanned | Largest shares |
|---|---|---|---|---|
| 473 | 0.02 | 1.00 | 57.4 | Tl97 4%, O4 3%, Ag64 3% |
| 474 | 0.94 | 0.00 | 50.6 | Tl103 4%, Tl96 4%, Ag75 4% |

VASP's potentials at the atoms were these, in eV.

```
       1 -76.0416       2 -75.9443       3 -75.8782       4 -74.9291       5 -75.2961
       6 -74.8311       7 -75.7758       8 -76.3176       9 -75.4140      10 -76.5978
      11 -76.0641      12 -75.7951      13 -74.9950      14 -75.5020      15 -75.3703
      16 -75.2215      17 -75.7154      18 -75.5267      19 -76.0577      20 -75.9745
      21 -75.7889      22 -74.9501      23 -75.2919      24 -74.8519      25 -75.7952
      26 -76.2863      27 -75.4489      28 -76.5402      29 -76.0550      30 -75.6621
      31 -74.9820      32 -75.5787      33 -75.3134      34 -75.0941      35 -75.6813
      36 -75.4935      37 -50.1897      38 -50.6051      39 -50.3767      40 -50.1915
      41 -50.9793      42 -50.4182      43 -50.2940      44 -50.1522      45 -50.5414
      46 -50.3584      47 -50.1226      48 -50.9983      49 -50.5741      50 -50.3668
      51 -14.3064      52 -14.0980      53 -14.2371      54 -14.4263      55 -13.9413
      56 -15.1416      57 -14.9562      58 -14.5636      59 -14.1207      60 -14.2666
      61 -14.4040      62 -14.0694      63 -14.8966      64 -81.4833      65 -81.3414
      66 -81.1167      67 -81.3689      68 -81.9093      69 -81.4227      70 -81.3242
      71 -81.4903      72 -81.3795      73 -81.1326      74 -81.4552      75 -81.9303
      76 -81.4000      77 -81.3017      78 -45.7758      79 -46.9335      80 -46.5512
      81 -46.1983      82 -46.0386      83 -46.8517      84 -46.2154      85 -46.3278
      86 -46.2508      87 -47.0463      88 -46.6127      89 -46.1555      90 -46.0183
      91 -46.8146      92 -46.2185      93 -46.4195      94 -46.3062      95 -92.3259
      96 -92.7526      97 -92.2924      98 -92.0780      99 -92.2309     100 -92.5508
     101 -92.1410     102 -92.3153     103 -92.7592     104 -92.2962     105 -92.0876
     106 -92.1217     107 -92.4368     108 -92.1196
```

The point-charge model gives +0.103 eV for the images. Beyond 6.47 Å the 43 far atoms' potentials differ from the model's by −0.041 V, with a scatter of 0.026 V. So E_corr = 0.103 − (−1)(−0.041) = +0.062 eV.

E_defect − E_perfect = −2278.8530 − (−2239.5243) = −39.329 eV.

With the second sampling of k the same atoms gave this.

```
   1 F= -.22786451E+04 E0= -.22786451E+04  d E =-.756506E-27  mag=    -0.0000
```

There the difference is −2278.6451 − (−2239.3991) = −39.246 eV. The error bar is √(0.083² + 0.026² + 0.003²), which is rounded to 0.09 eV.

Against the pure elements, with E_F = 0, E_f = −39.329 + (0.062) + (−5.710) − (−49.056) + (−1)(1.947) = 2.13 ± 0.09 eV. It becomes 2.13 + (−1.18) − (0.14) = 0.82 eV when fixed by the rival phases.

##### Its transition levels

Only charge −1 counts as a state of its own, so no level is found.

#### The Hg-on-Na antisite, on site Na6

##### Charge +1

VASP printed this energy after each step of the relaxation, in eV, and then these last iterations.

```
   1 F= -.22851079E+04 E0= -.22851079E+04  d E =-.584049E-25  mag=     0.0000
   1 F= -.22855893E+04 E0= -.22855893E+04  d E =-.228559E+04  mag=     0.0000
   2 F= -.22857177E+04 E0= -.22857177E+04  d E =-.228572E+04  mag=     0.0000
   3 F= -.22857548E+04 E0= -.22857548E+04  d E =-.228575E+04  mag=    -0.0000
   4 F= -.22857736E+04 E0= -.22857736E+04  d E =-.228577E+04  mag=    -0.0000
   5 F= -.22857851E+04 E0= -.22857851E+04  d E =-.228579E+04  mag=    -0.0000
   6 F= -.22857966E+04 E0= -.22857966E+04  d E =-.228580E+04  mag=    -0.0000
   7 F= -.22858019E+04 E0= -.22858019E+04  d E =-.228580E+04  mag=    -0.0000
   8 F= -.22858046E+04 E0= -.22858046E+04  d E =-.228580E+04  mag=     0.0000
   9 F= -.22858074E+04 E0= -.22858074E+04  d E =-.228581E+04  mag=     0.0000
  10 F= -.22858075E+04 E0= -.22858075E+04  d E =-.228581E+04  mag=     0.0000
  11 F= -.22858091E+04 E0= -.22858091E+04  d E =-.228581E+04  mag=     0.0000
   1 F= -.22858096E+04 E0= -.22858096E+04  d E =-.211513E-14  mag=     0.0000

       N       E                     dE             d eps       ncg     rms          rms(c)
...
DAV:   3    -0.228580833551E+04    0.28709E-01   -0.16524E-01  2236   0.918E-01    0.889E-01
DAV:   4    -0.228581118566E+04   -0.28502E-02   -0.73153E-02  2144   0.492E-01    0.487E-01
DAV:   5    -0.228580994672E+04    0.12389E-02   -0.25327E-02  2304   0.288E-01    0.210E-01
DAV:   6    -0.228580971765E+04    0.22907E-03   -0.41466E-03  1920   0.134E-01    0.141E-01
DAV:   7    -0.228580963759E+04    0.80063E-04   -0.26317E-03  1616   0.851E-02    0.801E-02
DAV:   8    -0.228580957506E+04    0.62533E-04   -0.51874E-04  1264   0.455E-02
   1 F= -.22858096E+04 E0= -.22858096E+04  d E =-.211513E-14  mag=     0.0000

  free  energy   TOTEN  =     -2285.80957506 eV
  energy  without entropy=    -2285.80957506  energy(sigma->0) =    -2285.80957506
```

It has 1 hole more than the nominal charges would give. It started from the perfect crystal's positions, with the bonds round one or two ions bent to hold the extra charge, slightly shaken. In 13 steps F fell by 0.70 eV, E0 ended at −2285.8096 eV, and the largest force ended at 0.035 eV/Å. The cell's moment is 0.00 μB. The relaxation and the second sampling of k took 118 min of wall time on 16 CPU cores.

Its atoms are O 1 to 36, Na 37 to 49, K 50 to 63, Ag 64 to 77, Hg 78 to 94 and Tl 95 to 108. These are the relaxed atoms nearest to the defect, and any others that moved far or hold much spin, with the moments that VASP found in their spheres.

| Atom | From the defect (Å) | Offset x, y, z (Å) | Moved (Å) | Moment (μB) |
|---|---|---|---|---|
| Hg78 (the defect's) | 0.00 | 0.00 0.00 0.00 | 0.54 | 0.00 |
| O14 | 2.32 | 0.37 −1.51 −1.72 | 0.14 | 0.00 |
| O7 | 2.33 | −1.48 −1.29 1.25 | 0.20 | 0.00 |
| O30 | 2.37 | −2.11 0.98 −0.47 | 0.15 | 0.00 |
| Tl99 | 2.71 | 2.06 1.66 0.59 | 0.23 | 0.00 |
| Ag66 | 3.27 | 2.19 −2.31 −0.76 | 0.12 | 0.00 |
| Na41 | 3.28 | −2.55 0.78 1.91 | 0.05 | 0.00 |
| Ag67 | 3.31 | 1.17 −0.05 −3.09 | 0.10 | 0.00 |
| K58 | 3.36 | 0.24 −0.38 3.33 | 0.09 | 0.00 |
| Hg80 | 3.41 | −1.64 2.23 −1.99 | 0.08 | 0.00 |
| Hg86 | 3.42 | −1.59 −3.03 0.09 | 0.11 | 0.00 |
| Hg84 | 3.55 | −1.92 −0.80 −2.88 | 0.07 | 0.00 |
| Hg87 | 3.81 | −0.63 2.88 2.42 | 0.08 | 0.00 |
| O19 | 3.87 | 1.29 2.41 2.74 | 0.13 | 0.00 |

VASP's levels round the last filled one were these, in eV. The second spin's were the same.

```
 spin component 1
 k-point     1 :       0.1880   -0.1880   -0.2920
  band No.  band energies     occupation
    467       1.5127      1.00000
    468       1.5421      1.00000
    469       1.7143      1.00000
    470       1.8609      1.00000
    471       2.0254      1.00000
    472       2.1226      1.00000
    473       3.0450      0.00000
    474       3.2093      0.00000
    475       3.3368      0.00000
    476       3.4967      0.00000
    477       3.5561      0.00000
    478       3.6557      0.00000
```

The mean potential at the atoms differs from the perfect cell's so that −0.008 eV is added to each, and the perfect cell's highest filled level, 2.113 eV, is taken away. The shares are from VASP's projections on the atoms.

| Band | Level (eV) | Filling | Atoms spanned | Largest shares |
|---|---|---|---|---|
| 472 | 0.00 | 1.00 | 45.4 | O34 5%, Tl104 5%, Ag71 4% |
| 473 | 0.92 | 0.00 | 55 | Tl99 5%, Hg78 3%, Ag75 3% |

VASP's potentials at the atoms were these, in eV.

```
       1 -76.0126       2 -75.9158       3 -76.0506       4 -74.9527       5 -75.3208
       6 -74.8378       7 -76.2196       8 -76.3083       9 -75.4364      10 -76.6385
      11 -76.1114      12 -75.7555      13 -74.9458      14 -76.1232      15 -75.3438
      16 -75.0501      17 -75.8005      18 -75.5222      19 -76.1978      20 -75.9315
      21 -75.8648      22 -75.0144      23 -75.2868      24 -75.2265      25 -75.7939
      26 -76.3486      27 -75.4103      28 -76.5523      29 -76.0738      30 -76.2283
      31 -74.9775      32 -75.5803      33 -75.3561      34 -74.9949      35 -75.7043
      36 -75.5048      37 -50.2056      38 -50.4789      39 -50.2735      40 -50.1115
      41 -51.0928      42 -50.3596      43 -50.2956      44 -50.4803      45 -50.2108
      46 -50.2565      47 -51.1017      48 -50.4920      49 -50.2204      50 -14.8728
      51 -14.4559      52 -14.0487      53 -14.1478      54 -14.3406      55 -13.9505
      56 -15.1098      57 -14.8343      58 -14.4351      59 -14.0990      60 -14.2022
      61 -14.3138      62 -14.0938      63 -15.0376      64 -81.4775      65 -81.3324
      66 -81.1331      67 -81.5703      68 -81.8922      69 -81.3824      70 -81.2851
      71 -81.4585      72 -81.3323      73 -81.1633      74 -81.4498      75 -81.9583
      76 -81.4117      77 -81.2766      78 -45.9977      79 -46.9722      80 -46.6596
      81 -46.1442      82 -46.0451      83 -46.8632      84 -46.1841      85 -46.3204
      86 -46.2304      87 -47.0662      88 -46.5436      89 -46.2588      90 -46.0329
      91 -46.8464      92 -46.1745      93 -46.3880      94 -46.2624      95 -92.2682
      96 -92.6927      97 -92.2902      98 -92.1627      99 -92.6482     100 -92.5007
     101 -92.1105     102 -92.2551     103 -92.6981     104 -92.2662     105 -92.0619
     106 -92.1382     107 -92.4877     108 -92.1972
```

The point-charge model gives +0.103 eV for the images. Beyond 6.47 Å the 49 far atoms' potentials differ from the model's by −0.005 V, with a scatter of 0.035 V. So E_corr = 0.103 − (+1)(−0.005) = +0.108 eV.

E_defect − E_perfect = −2285.8096 − (−2239.5243) = −46.285 eV.

With the second sampling of k the same atoms gave this.

```
   1 F= -.22856704E+04 E0= -.22856704E+04  d E =-.136735E-34  mag=     0.0000
```

There the difference is −2285.6704 − (−2239.3991) = −46.271 eV. The error bar is √(0.014² + 0.035² + 0.001²), which is rounded to 0.04 eV.

Against the pure elements, with E_F = 0, E_f = −46.285 + (0.108) + (−3.278) − (−49.056) + (+1)(1.947) = 1.55 ± 0.04 eV. It becomes 1.55 + (−1.31) − (0.14) = 0.10 eV when fixed by the rival phases.

##### Charge 0

VASP printed this energy after each step of the relaxation, in eV, and then these last iterations.

```
   1 F= -.22826707E+04 E0= -.22826705E+04  d E =-.594548E-03  mag=     0.9804
   1 F= -.22827612E+04 E0= -.22827611E+04  d E =-.228276E+04  mag=     0.9929
   2 F= -.22827901E+04 E0= -.22827900E+04  d E =-.228279E+04  mag=     0.9945
   3 F= -.22828056E+04 E0= -.22828055E+04  d E =-.228281E+04  mag=     0.9955
   4 F= -.22828145E+04 E0= -.22828144E+04  d E =-.228281E+04  mag=     0.9961
   5 F= -.22828190E+04 E0= -.22828189E+04  d E =-.228282E+04  mag=     0.9966
   6 F= -.22828259E+04 E0= -.22828258E+04  d E =-.228283E+04  mag=     0.9963
   7 F= -.22828206E+04 E0= -.22828204E+04  d E =-.228282E+04  mag=     0.9951
   8 F= -.22828290E+04 E0= -.22828289E+04  d E =-.228283E+04  mag=     0.9956
   9 F= -.22828279E+04 E0= -.22828278E+04  d E =-.228283E+04  mag=     0.9964
  10 F= -.22828316E+04 E0= -.22828316E+04  d E =-.228283E+04  mag=     0.9960
   1 F= -.22828322E+04 E0= -.22828322E+04  d E =-.183000E-03  mag=     0.9959
   1 F= -.22825986E+04 E0= -.22825985E+04  d E =-.159111E-03  mag=     0.9965
   1 F= -.22828318E+04 E0= -.22828317E+04  d E =-.181191E-03  mag=     0.9960

       N       E                     dE             d eps       ncg     rms          rms(c)
...
DAV:   9    -0.228283491011E+04    0.73852E-02   -0.93241E-02  2416   0.511E-01    0.574E-01
DAV:  10    -0.228283265297E+04    0.22571E-02   -0.30597E-02  2136   0.261E-01    0.293E-01
DAV:  11    -0.228283228675E+04    0.36622E-03   -0.14935E-02  2264   0.182E-01    0.173E-01
DAV:  12    -0.228283196687E+04    0.31988E-03   -0.26352E-03  1904   0.973E-02    0.110E-01
DAV:  13    -0.228283188238E+04    0.84494E-04   -0.25797E-03  1816   0.796E-02    0.692E-02
DAV:  14    -0.228283183636E+04    0.46019E-04   -0.36152E-04  1152   0.385E-02
   1 F= -.22828318E+04 E0= -.22828317E+04  d E =-.181191E-03  mag=     0.9960

  free  energy   TOTEN  =     -2282.83183636 eV
  energy  without entropy=    -2282.83165517  energy(sigma->0) =    -2282.83174577
```

It started from PET-MAD's structure, slightly shaken. In 14 steps F fell by 0.16 eV, E0 ended at −2282.8317 eV, and the largest force ended at 0.041 eV/Å. The cell's moment is 1.00 μB. The relaxation and the second sampling of k took 71 min of wall time on 16 CPU cores.

Its atoms are O 1 to 36, Na 37 to 49, K 50 to 63, Ag 64 to 77, Hg 78 to 94 and Tl 95 to 108. These are the relaxed atoms nearest to the defect, and any others that moved far or hold much spin, with the moments that VASP found in their spheres.

| Atom | From the defect (Å) | Offset x, y, z (Å) | Moved (Å) | Moment (μB) |
|---|---|---|---|---|
| Hg78 (the defect's) | 0.00 | 0.00 0.00 0.00 | 0.49 | 0.02 |
| O14 | 2.33 | 0.43 −1.53 −1.70 | 0.13 | 0.03 |
| O7 | 2.35 | −1.45 −1.30 1.32 | 0.16 | 0.02 |
| O30 | 2.37 | −2.11 1.01 −0.35 | 0.07 | 0.04 |
| Tl99 | 2.76 | 2.12 1.66 0.61 | 0.22 | 0.03 |
| Ag67 | 3.26 | 1.15 −0.01 −3.05 | 0.14 | 0.01 |
| Ag66 | 3.31 | 2.24 −2.32 −0.73 | 0.11 | 0.01 |
| Na41 | 3.33 | −2.51 0.80 2.04 | 0.06 | 0.00 |
| Hg80 | 3.36 | −1.62 2.21 −1.95 | 0.10 | 0.02 |
| K58 | 3.38 | 0.29 −0.38 3.35 | 0.07 | 0.00 |
| Hg86 | 3.41 | −1.54 −3.04 0.14 | 0.10 | 0.01 |
| Hg84 | 3.53 | −1.88 −0.77 −2.89 | 0.01 | 0.01 |
| Hg87 | 3.84 | −0.58 2.90 2.45 | 0.08 | 0.00 |
| O19 | 3.94 | 1.34 2.44 2.78 | 0.15 | 0.01 |

VASP's levels round the last filled one were these, in eV.

```
 spin component 1
 k-point     1 :       0.1880   -0.1880   -0.2920
  band No.  band energies     occupation
    468       1.5250      1.00000
    469       1.7209      1.00000
    470       1.8578      1.00000
    471       2.0065      1.00000
    472       2.0990      1.00000
    473       2.9149      0.99798
    474       3.1535      0.00000
    475       3.2695      0.00000
    476       3.4546      0.00000
    477       3.5316      0.00000
    478       3.6363      0.00000
    479       3.6502      0.00000
 spin component 2
 k-point     1 :       0.1880   -0.1880   -0.2920
  band No.  band energies     occupation
    467       1.4938      1.00000
    468       1.5351      1.00000
    469       1.7390      1.00000
    470       1.8701      1.00000
    471       2.0199      1.00000
    472       2.1141      1.00000
    473       2.9962      0.00202
    474       3.1908      0.00000
    475       3.3111      0.00000
    476       3.4787      0.00000
    477       3.5519      0.00000
    478       3.6556      0.00000
```

The mean potential at the atoms differs from the perfect cell's so that −0.016 eV is added to each, and the perfect cell's highest filled level, 2.113 eV, is taken away. The shares are from VASP's projections on the atoms.

| Spin | Band | Level (eV) | Filling | Atoms spanned | Largest shares |
|---|---|---|---|---|---|
| up | 473 | 0.79 | 1.00 | 50 | O30 4%, Tl99 4%, Hg80 4% |
| up | 474 | 1.02 | 0.00 | 54.9 | Hg84 4%, Hg78 4%, Tl99 3% |
| down | 472 | −0.02 | 1.00 | 44.2 | Tl104 5%, O34 5%, Ag71 4% |
| down | 473 | 0.87 | 0.00 | 52.5 | Tl99 4%, O30 4%, Ag75 4% |

The defect, or an ion beside it, has given up one or more of the electrons that its nominal charge would keep. The orbital that holds the electron, or part of it, spans 50 atoms and lies near the conduction band's edge, so the electron has gone to the band. From this start the defect doesn't localise that carrier, so this isn't counted as a charge state of its own. The carrier is taken as free, which leaves out any weaker binding.

##### Charge −1

VASP printed this energy after each step of the relaxation, in eV, and then these last iterations.

```
   1 F= -.22795334E+04 E0= -.22795334E+04  d E =-.877875E-16  mag=    -0.0000
   1 F= -.22797764E+04 E0= -.22797764E+04  d E =-.227978E+04  mag=     0.0000
   2 F= -.22798438E+04 E0= -.22798438E+04  d E =-.227984E+04  mag=    -0.0000
   3 F= -.22798875E+04 E0= -.22798875E+04  d E =-.227989E+04  mag=    -0.0000
   4 F= -.22799379E+04 E0= -.22799379E+04  d E =-.227994E+04  mag=    -0.0000
   5 F= -.22799610E+04 E0= -.22799610E+04  d E =-.227996E+04  mag=     0.0000
   6 F= -.22800421E+04 E0= -.22800421E+04  d E =-.228004E+04  mag=     0.0000
   7 F= -.22800982E+04 E0= -.22800982E+04  d E =-.228010E+04  mag=    -0.0000
   8 F= -.22801399E+04 E0= -.22801399E+04  d E =-.228014E+04  mag=     0.0000
   9 F= -.22801654E+04 E0= -.22801654E+04  d E =-.228017E+04  mag=     0.0000
  10 F= -.22801956E+04 E0= -.22801956E+04  d E =-.228020E+04  mag=    -0.0000
  11 F= -.22802222E+04 E0= -.22802222E+04  d E =-.228022E+04  mag=    -0.0000
  12 F= -.22802412E+04 E0= -.22802412E+04  d E =-.228024E+04  mag=    -0.0000
  13 F= -.22802568E+04 E0= -.22802568E+04  d E =-.228026E+04  mag=     0.0000
  14 F= -.22802716E+04 E0= -.22802716E+04  d E =-.228027E+04  mag=     0.0000
  15 F= -.22802815E+04 E0= -.22802815E+04  d E =-.228028E+04  mag=     0.0000
  16 F= -.22802886E+04 E0= -.22802886E+04  d E =-.228029E+04  mag=     0.0000
  17 F= -.22802947E+04 E0= -.22802947E+04  d E =-.228029E+04  mag=    -0.0000
  18 F= -.22802986E+04 E0= -.22802986E+04  d E =-.228030E+04  mag=    -0.0000
  19 F= -.22803011E+04 E0= -.22803011E+04  d E =-.228030E+04  mag=     0.0000
  20 F= -.22803049E+04 E0= -.22803049E+04  d E =-.228030E+04  mag=    -0.0000
  21 F= -.22803111E+04 E0= -.22803111E+04  d E =-.228031E+04  mag=     0.0000
  22 F= -.22803154E+04 E0= -.22803154E+04  d E =-.228032E+04  mag=    -0.0000
  23 F= -.22803180E+04 E0= -.22803180E+04  d E =-.228032E+04  mag=    -0.0000
  24 F= -.22803168E+04 E0= -.22803168E+04  d E =-.228032E+04  mag=    -0.0000
  25 F= -.22803232E+04 E0= -.22803232E+04  d E =-.228032E+04  mag=    -0.0000
  26 F= -.22803241E+04 E0= -.22803241E+04  d E =-.228032E+04  mag=     0.0000
  27 F= -.22803284E+04 E0= -.22803284E+04  d E =-.228033E+04  mag=     0.0000
  28 F= -.22803056E+04 E0= -.22803056E+04  d E =-.228031E+04  mag=     0.0000
  29 F= -.22803315E+04 E0= -.22803315E+04  d E =-.228033E+04  mag=     0.0000
   1 F= -.22803321E+04 E0= -.22803321E+04  d E =-.229570E-31  mag=    -0.0000

       N       E                     dE             d eps       ncg     rms          rms(c)
...
DAV:   3    -0.228032875429E+04    0.10795E+00   -0.30153E-01  2032   0.130E+00    0.122E+00
DAV:   4    -0.228033234349E+04   -0.35892E-02   -0.19761E-01  2096   0.761E-01    0.568E-01
DAV:   5    -0.228033204576E+04    0.29773E-03   -0.35626E-02  2208   0.350E-01    0.318E-01
DAV:   6    -0.228033234849E+04   -0.30273E-03   -0.71347E-03  1952   0.138E-01    0.199E-01
DAV:   7    -0.228033208322E+04    0.26526E-03   -0.20358E-03  1824   0.910E-02    0.109E-01
DAV:   8    -0.228033208773E+04   -0.45081E-05   -0.77851E-04  1392   0.512E-02
   1 F= -.22803321E+04 E0= -.22803321E+04  d E =-.229570E-31  mag=    -0.0000

  free  energy   TOTEN  =     -2280.33208773 eV
  energy  without entropy=    -2280.33208773  energy(sigma->0) =    -2280.33208773
```

It has 1 electron more than the nominal charges would give. It started from the perfect crystal's positions, with the bonds round one or two ions bent to hold the extra charge, slightly shaken. In 31 steps F fell by 0.80 eV, E0 ended at −2280.3321 eV, and the largest force ended at 0.047 eV/Å. The cell's moment is 0.00 μB. The relaxation and the second sampling of k took 106 min of wall time on 16 CPU cores.

Its atoms are O 1 to 36, Na 37 to 49, K 50 to 63, Ag 64 to 77, Hg 78 to 94 and Tl 95 to 108. These are the relaxed atoms nearest to the defect, and any others that moved far or hold much spin, with the moments that VASP found in their spheres.

| Atom | From the defect (Å) | Offset x, y, z (Å) | Moved (Å) | Moment (μB) |
|---|---|---|---|---|
| Hg78 (the defect's) | 0.00 | 0.00 0.00 0.00 | 0.52 | 0.00 |
| O30 | 2.54 | −1.85 1.73 −0.01 | 0.18 | 0.00 |
| O7 | 2.74 | −1.94 −0.69 1.81 | 0.49 | 0.00 |
| Ag66 | 2.86 | 2.35 −1.53 −0.57 | 0.03 | 0.00 |
| Hg86 | 2.96 | −1.64 −2.40 0.57 | 0.19 | 0.00 |
| Ag67 | 2.98 | 1.59 1.17 −2.23 | 0.74 | 0.00 |
| O14 | 3.07 | 1.37 −1.02 −2.55 | 1.30 | 0.00 |
| Hg84 | 3.20 | −1.95 −0.02 −2.53 | 0.19 | 0.00 |
| Tl99 | 3.30 | 2.22 2.42 0.37 | 0.30 | 0.00 |
| K58 | 3.38 | 0.22 0.20 3.36 | 0.26 | 0.00 |
| Hg80 | 3.58 | −1.34 2.92 −1.58 | 0.15 | 0.00 |
| Na42 | 3.64 | 0.12 −2.93 −2.15 | 0.09 | 0.00 |
| Na41 | 3.68 | −2.47 1.51 2.28 | 0.05 | 0.00 |
| Hg89 | 3.95 | −3.94 −0.02 0.31 | 0.10 | 0.00 |
| O19 | 4.07 | 1.37 2.84 2.57 | 0.44 | 0.00 |
| K50 | 5.03 | 0.23 −0.82 −4.95 | 0.34 | 0.00 |
| Hg82 | 5.30 | 4.48 1.52 −2.39 | 0.41 | 0.00 |
| K57 | 6.01 | 1.42 2.63 5.21 | 0.36 | 0.00 |

VASP's levels round the last filled one were these, in eV. The second spin's were the same.

```
 spin component 1
 k-point     1 :       0.1880   -0.1880   -0.2920
  band No.  band energies     occupation
    468       1.6077      1.00000
    469       1.7830      1.00000
    470       1.8890      1.00000
    471       2.0643      1.00000
    472       2.0884      1.00000
    473       2.2897      1.00000
    474       3.1208      0.00000
    475       3.3322      0.00000
    476       3.3818      0.00000
    477       3.4904      0.00000
    478       3.6081      0.00000
    479       3.6529      0.00000
```

The mean potential at the atoms differs from the perfect cell's so that −0.030 eV is added to each, and the perfect cell's highest filled level, 2.113 eV, is taken away. The shares are from VASP's projections on the atoms.

| Band | Level (eV) | Filling | Atoms spanned | Largest shares |
|---|---|---|---|---|
| 473 | 0.15 | 1.00 | 34.4 | O14 7%, Hg85 7%, Ag70 5% |
| 474 | 0.98 | 0.00 | 51.5 | Tl103 5%, Ag75 4%, O30 4% |

VASP's potentials at the atoms were these, in eV.

```
       1 -75.9884       2 -75.9600       3 -75.9009       4 -74.8729       5 -75.3734
       6 -74.8135       7 -75.7908       8 -76.3321       9 -75.4435      10 -76.2665
      11 -75.9964      12 -75.7255      13 -74.9913      14 -75.5008      15 -75.3891
      16 -74.9436      17 -75.6910      18 -75.3633      19 -76.2107      20 -75.8244
      21 -75.8358      22 -75.0435      23 -75.2500      24 -74.9636      25 -75.7416
      26 -76.2562      27 -75.4250      28 -76.6277      29 -76.1315      30 -75.9635
      31 -74.8873      32 -75.6435      33 -75.3339      34 -75.1143      35 -75.7259
      36 -75.5288      37 -50.2965      38 -50.4998      39 -50.2775      40 -50.2647
      41 -50.7734      42 -50.4439      43 -50.2174      44 -50.6355      45 -50.3900
      46 -50.2155      47 -50.9993      48 -50.4630      49 -50.3800      50 -14.5678
      51 -14.4658      52 -14.0786      53 -14.3158      54 -14.2698      55 -14.0112
      56 -15.0516      57 -15.0949      58 -14.3956      59 -14.1274      60 -14.1841
      61 -14.5097      62 -14.1055      63 -15.2279      64 -81.4499      65 -81.3801
      66 -81.0607      67 -81.1873      68 -81.8394      69 -81.3811      70 -81.2062
      71 -81.5075      72 -81.3589      73 -81.1560      74 -81.5843      75 -81.9754
      76 -81.4746      77 -81.2789      78 -45.7768      79 -47.0170      80 -46.5794
      81 -46.1437      82 -46.0476      83 -46.7400      84 -46.4197      85 -46.1224
      86 -46.2612      87 -46.9590      88 -46.6265      89 -46.1446      90 -46.1388
      91 -46.8901      92 -46.2632      93 -46.2995      94 -46.2420      95 -92.3393
      96 -92.6262      97 -92.2602      98 -92.0845      99 -92.3056     100 -92.5629
     101 -92.0966     102 -92.3199     103 -92.7350     104 -92.3746     105 -92.0552
     106 -92.2558     107 -92.4447     108 -92.2155
```

The point-charge model gives +0.103 eV for the images. Beyond 6.47 Å the 49 far atoms' potentials differ from the model's by −0.060 V, with a scatter of 0.061 V. So E_corr = 0.103 − (−1)(−0.060) = +0.043 eV.

E_defect − E_perfect = −2280.3321 − (−2239.5243) = −40.808 eV.

With the second sampling of k the same atoms gave this.

```
   1 F= -.22802077E+04 E0= -.22802077E+04  d E =-.206640E-11  mag=    -0.0000
```

There the difference is −2280.2077 − (−2239.3991) = −40.809 eV. The error bar is √(0.001² + 0.061² + 0.002²), which is rounded to 0.06 eV.

Against the pure elements, with E_F = 0, E_f = −40.808 + (0.043) + (−3.278) − (−49.056) + (−1)(1.947) = 3.07 ± 0.06 eV. It becomes 3.07 + (−1.31) − (0.14) = 1.62 eV when fixed by the rival phases.

##### Its transition levels

Its lowest states cross where E_F = (3.07 − (1.55))/2 = 0.76 eV, from +1 to −1.

#### The Hg-on-Tl antisite, on site Tl2

##### Charge 0

VASP printed this energy after each step of the relaxation, in eV, and then these last iterations.

```
   1 F= -.22348005E+04 E0= -.22348004E+04  d E =-.112764E-03  mag=     0.9957
   1 F= -.22348599E+04 E0= -.22348598E+04  d E =-.223486E+04  mag=     0.9988
   2 F= -.22348743E+04 E0= -.22348743E+04  d E =-.223487E+04  mag=     0.9988
   3 F= -.22348824E+04 E0= -.22348823E+04  d E =-.223488E+04  mag=     0.9989
   4 F= -.22348875E+04 E0= -.22348875E+04  d E =-.223489E+04  mag=     0.9991
   5 F= -.22348872E+04 E0= -.22348872E+04  d E =-.223489E+04  mag=     0.9993
   6 F= -.22348898E+04 E0= -.22348897E+04  d E =-.223489E+04  mag=     0.9993
   7 F= -.22348897E+04 E0= -.22348897E+04  d E =-.223489E+04  mag=     0.9992
   8 F= -.22348917E+04 E0= -.22348917E+04  d E =-.223489E+04  mag=     0.9993
   1 F= -.22348916E+04 E0= -.22348916E+04  d E =-.398692E-04  mag=     0.9992

       N       E                     dE             d eps       ncg     rms          rms(c)
...
DAV:   2    -0.223490115771E+04    0.16174E+00   -0.69879E-01  1968   0.174E+00    0.196E+00
DAV:   3    -0.223488644410E+04    0.14714E-01   -0.18510E-01  2096   0.928E-01    0.106E+00
DAV:   4    -0.223489239184E+04   -0.59477E-02   -0.69075E-02  2168   0.494E-01    0.496E-01
DAV:   5    -0.223489202957E+04    0.36228E-03   -0.24023E-02  2256   0.274E-01    0.232E-01
DAV:   6    -0.223489168358E+04    0.34598E-03   -0.42347E-03  2048   0.132E-01    0.145E-01
DAV:   7    -0.223489163867E+04    0.44916E-04   -0.20829E-03  1720   0.728E-02
   1 F= -.22348916E+04 E0= -.22348916E+04  d E =-.398692E-04  mag=     0.9992

  free  energy   TOTEN  =     -2234.89163867 eV
  energy  without entropy=    -2234.89159880  energy(sigma->0) =    -2234.89161873
```

It started from PET-MAD's structure, slightly shaken. In 10 steps F fell by 0.09 eV, E0 ended at −2234.8916 eV, and the largest force ended at 0.030 eV/Å. The cell's moment is 1.00 μB. The relaxation and the second sampling of k took 49 min of wall time on 16 CPU cores.

Its atoms are O 1 to 36, Na 37 to 50, K 51 to 64, Ag 65 to 78, Hg 79 to 95 and Tl 96 to 108. These are the relaxed atoms nearest to the defect, and any others that moved far or hold much spin, with the moments that VASP found in their spheres.

| Atom | From the defect (Å) | Offset x, y, z (Å) | Moved (Å) | Moment (μB) |
|---|---|---|---|---|
| Hg87 (the defect's) | 0.00 | 0.00 0.00 0.00 | 0.10 | 0.02 |
| O18 | 2.21 | −1.28 −1.26 1.29 | 0.07 | 0.03 |
| O26 | 2.39 | 0.63 −2.12 −0.91 | 0.15 | 0.00 |
| O20 | 2.63 | 1.85 0.43 1.82 | 0.18 | 0.03 |
| Ag71 | 2.66 | 0.38 1.97 −1.75 | 0.01 | 0.03 |
| Ag69 | 2.69 | −0.66 2.48 0.83 | 0.19 | 0.02 |
| Na38 | 3.05 | 0.02 −0.52 3.01 | 0.10 | 0.00 |
| Na46 | 3.10 | 1.71 −0.91 −2.43 | 0.07 | 0.00 |
| K55 | 3.21 | −2.31 −1.79 −1.32 | 0.05 | 0.00 |
| Na50 | 3.40 | 2.99 1.61 0.10 | 0.05 | 0.00 |
| Hg80 | 3.40 | 0.09 −3.34 0.63 | 0.08 | 0.00 |
| K60 | 3.54 | 3.14 −1.60 0.40 | 0.13 | 0.00 |
| O34 | 3.56 | 2.46 1.25 −2.26 | 0.05 | 0.07 |
| Tl101 | 3.56 | −3.03 0.03 1.87 | 0.07 | 0.00 |

VASP's levels round the last filled one were these, in eV.

```
 spin component 1
 k-point     1 :       0.1880   -0.1880   -0.2920
  band No.  band energies     occupation
    465       1.3903      1.00000
    466       1.4794      1.00000
    467       1.7227      1.00000
    468       1.7728      1.00000
    469       1.9468      1.00000
    470       2.0625      0.99961
    471       3.0932      0.00000
    472       3.2179      0.00000
    473       3.3280      0.00000
    474       3.4362      0.00000
    475       3.5047      0.00000
    476       3.5563      0.00000
 spin component 2
 k-point     1 :       0.1880   -0.1880   -0.2920
  band No.  band energies     occupation
    464       1.3793      1.00000
    465       1.4121      1.00000
    466       1.5233      1.00000
    467       1.7586      1.00000
    468       1.8112      1.00000
    469       2.0154      1.00000
    470       2.1575      0.00039
    471       3.1072      0.00000
    472       3.2345      0.00000
    473       3.3467      0.00000
    474       3.4550      0.00000
    475       3.5265      0.00000
```

The mean potential at the atoms differs from the perfect cell's so that +0.072 eV is added to each, and the perfect cell's highest filled level, 2.113 eV, is taken away. The shares are from VASP's projections on the atoms.

| Spin | Band | Level (eV) | Filling | Atoms spanned | Largest shares |
|---|---|---|---|---|---|
| up | 470 | 0.02 | 1.00 | 50.2 | Hg85 5%, O34 4%, Tl97 3% |
| up | 471 | 1.05 | 0.00 | 44.3 | Tl103 6%, Ag76 6%, Ag78 5% |
| down | 469 | −0.03 | 1.00 | 48.2 | Tl104 4%, O4 3%, O34 3% |
| down | 470 | 0.12 | 0.00 | 43.7 | O34 6%, Hg85 5%, Ag71 4% |

The defect, or an ion beside it, has taken one or more electrons from the host, each of which leaves a hole. The orbital that holds the hole, or part of it, spans 43.7 atoms and lies near the valence band's edge, so the hole has gone to the band. From this start the defect doesn't localise that carrier, so this isn't counted as a charge state of its own. The carrier is taken as free, which leaves out any weaker binding.

##### Charge −1

VASP printed this energy after each step of the relaxation, in eV, and then these last iterations.

```
   1 F= -.22325621E+04 E0= -.22325621E+04  d E =-.705584E-24  mag=    -0.0000
   1 F= -.22327140E+04 E0= -.22327140E+04  d E =-.223271E+04  mag=    -0.0000
   2 F= -.22327468E+04 E0= -.22327468E+04  d E =-.223275E+04  mag=     0.0000
   3 F= -.22327628E+04 E0= -.22327628E+04  d E =-.223276E+04  mag=    -0.0000
   4 F= -.22327685E+04 E0= -.22327685E+04  d E =-.223277E+04  mag=     0.0000
   5 F= -.22327726E+04 E0= -.22327726E+04  d E =-.223277E+04  mag=     0.0000
   6 F= -.22327728E+04 E0= -.22327728E+04  d E =-.223277E+04  mag=     0.0000
   7 F= -.22327759E+04 E0= -.22327759E+04  d E =-.223278E+04  mag=    -0.0000
   8 F= -.22327760E+04 E0= -.22327760E+04  d E =-.223278E+04  mag=    -0.0000
   1 F= -.22327760E+04 E0= -.22327760E+04  d E =-.506307E-11  mag=     0.0000
   1 F= -.22326826E+04 E0= -.22326826E+04  d E =-.145322E-19  mag=     0.0000
   1 F= -.22327751E+04 E0= -.22327751E+04  d E =-.422900E-12  mag=     0.0000

       N       E                     dE             d eps       ncg     rms          rms(c)
...
DAV:   7    -0.223277806737E+04    0.15399E-01   -0.12886E-01  2512   0.708E-01    0.979E-01
DAV:   8    -0.223277850755E+04   -0.44018E-03   -0.73310E-02  2368   0.478E-01    0.592E-01
DAV:   9    -0.223277620352E+04    0.23040E-02   -0.16112E-02  2288   0.254E-01    0.294E-01
DAV:  10    -0.223277541889E+04    0.78463E-03   -0.11128E-02  2112   0.168E-01    0.168E-01
DAV:  11    -0.223277528290E+04    0.13599E-03   -0.36017E-03  1856   0.965E-02    0.111E-01
DAV:  12    -0.223277512581E+04    0.15709E-03   -0.13685E-03  1664   0.707E-02
   1 F= -.22327751E+04 E0= -.22327751E+04  d E =-.422900E-12  mag=     0.0000

  free  energy   TOTEN  =     -2232.77512581 eV
  energy  without entropy=    -2232.77512581  energy(sigma->0) =    -2232.77512581
```

It has 1 electron more than the nominal charges would give. It started from the perfect crystal's positions, with the bonds round one or two ions bent to hold the extra charge, slightly shaken. In 12 steps F fell by 0.21 eV, E0 ended at −2232.7751 eV, and the largest force ended at 0.045 eV/Å. The cell's moment is 0.00 μB. The relaxation and the second sampling of k took 56 min of wall time on 16 CPU cores.

Its atoms are O 1 to 36, Na 37 to 50, K 51 to 64, Ag 65 to 78, Hg 79 to 95 and Tl 96 to 108. These are the relaxed atoms nearest to the defect, and any others that moved far or hold much spin, with the moments that VASP found in their spheres.

| Atom | From the defect (Å) | Offset x, y, z (Å) | Moved (Å) | Moment (μB) |
|---|---|---|---|---|
| Hg87 (the defect's) | 0.00 | 0.00 0.00 0.00 | 0.14 | 0.00 |
| O18 | 2.22 | −1.26 −1.28 1.31 | 0.10 | 0.00 |
| O26 | 2.40 | 0.67 −2.12 −0.90 | 0.16 | 0.00 |
| Ag71 | 2.66 | 0.45 1.98 −1.71 | 0.04 | 0.00 |
| Ag69 | 2.69 | −0.65 2.48 0.82 | 0.16 | 0.00 |
| O20 | 2.69 | 1.91 0.41 1.85 | 0.19 | 0.00 |
| Na38 | 3.06 | 0.07 −0.52 3.01 | 0.12 | 0.00 |
| Na46 | 3.12 | 1.78 −0.88 −2.41 | 0.07 | 0.00 |
| K55 | 3.20 | −2.30 −1.83 −1.28 | 0.05 | 0.00 |
| Hg80 | 3.40 | 0.15 −3.33 0.64 | 0.07 | 0.00 |
| Na50 | 3.43 | 3.03 1.59 0.12 | 0.05 | 0.00 |
| Tl101 | 3.54 | −3.00 0.02 1.89 | 0.07 | 0.00 |
| K60 | 3.57 | 3.16 −1.60 0.42 | 0.14 | 0.00 |
| O34 | 3.61 | 2.53 1.26 −2.25 | 0.07 | 0.00 |

VASP's levels round the last filled one were these, in eV. The second spin's were the same.

```
 spin component 1
 k-point     1 :       0.1880   -0.1880   -0.2920
  band No.  band energies     occupation
    465       1.4079      1.00000
    466       1.5071      1.00000
    467       1.7498      1.00000
    468       1.7949      1.00000
    469       1.9705      1.00000
    470       2.0745      1.00000
    471       3.0683      0.00000
    472       3.1905      0.00000
    473       3.3091      0.00000
    474       3.4201      0.00000
    475       3.5052      0.00000
    476       3.5649      0.00000
```

The mean potential at the atoms differs from the perfect cell's so that +0.061 eV is added to each, and the perfect cell's highest filled level, 2.113 eV, is taken away. The shares are from VASP's projections on the atoms.

| Band | Level (eV) | Filling | Atoms spanned | Largest shares |
|---|---|---|---|---|
| 470 | 0.02 | 1.00 | 48.1 | O34 6%, Hg85 4%, Tl104 4% |
| 471 | 1.02 | 0.00 | 43.6 | Tl103 6%, Ag76 6%, Ag78 5% |

VASP's potentials at the atoms were these, in eV.

```
       1 -76.1739       2 -76.0668       3 -75.9356       4 -75.0372       5 -75.4203
       6 -74.8885       7 -75.9146       8 -76.4263       9 -75.5434      10 -76.6611
      11 -76.1964      12 -75.8336      13 -75.0833      14 -75.7115      15 -75.4795
      16 -75.1702      17 -75.8205      18 -75.3383      19 -76.1587      20 -75.5439
      21 -75.9408      22 -75.0540      23 -75.3297      24 -74.9630      25 -75.8134
      26 -76.0362      27 -75.5553      28 -76.7226      29 -76.2246      30 -75.7854
      31 -75.0705      32 -75.6781      33 -75.4821      34 -75.1162      35 -75.8752
      36 -75.6272      37 -50.3885      38 -50.5165      39 -50.4251      40 -50.2959
      41 -51.1678      42 -50.6300      43 -50.4249      44 -50.3347      45 -50.6696
      46 -50.3465      47 -50.1493      48 -51.0944      49 -50.6015      50 -50.2972
      51 -15.0394      52 -14.6196      53 -14.2154      54 -14.1980      55 -14.3445
      56 -14.1403      57 -15.2425      58 -15.0248      59 -14.6158      60 -14.1424
      61 -14.3693      62 -14.5203      63 -14.1895      64 -15.0989      65 -81.5590
      66 -81.4529      67 -81.2051      68 -81.5862      69 -81.7657      70 -81.4761
      71 -81.1911      72 -81.6112      73 -81.4702      74 -81.2116      75 -81.6460
      76 -82.0569      77 -81.5211      78 -81.4465      79 -47.1694      80 -46.5326
      81 -46.2371      82 -46.1796      83 -47.0070      84 -46.3919      85 -46.4165
      86 -46.4196      87 -45.8837      88 -47.1301      89 -46.7127      90 -46.2779
      91 -46.1737      92 -47.0121      93 -46.3193      94 -46.5235      95 -46.2402
      96 -92.4273      97 -92.4037      98 -92.2138      99 -92.3209     100 -92.6623
     101 -92.1754     102 -92.4173     103 -92.8710     104 -92.3975     105 -92.1948
     106 -92.3199     107 -92.6405     108 -92.2288
```

The point-charge model gives +0.103 eV for the images. Beyond 6.47 Å the 48 far atoms' potentials differ from the model's by +0.065 V, with a scatter of 0.022 V. So E_corr = 0.103 − (−1)(0.065) = +0.168 eV.

E_defect − E_perfect = −2232.7751 − (−2239.5243) = 6.749 eV.

With the second sampling of k the same atoms gave this.

```
   1 F= -.22326575E+04 E0= -.22326575E+04  d E =-.878280E-34  mag=    -0.0000
```

There the difference is −2232.6575 − (−2239.3991) = 6.742 eV. The error bar is √(0.008² + 0.022² + 0.002²), which is rounded to 0.03 eV.

Against the pure elements, with E_F = 0, E_f = 6.749 + (0.168) + (−52.815) − (−49.056) + (−1)(1.947) = 1.21 ± 0.03 eV. It becomes 1.21 + (−0.25) − (0.14) = 0.82 eV when fixed by the rival phases.

##### Its transition levels

Only charge −1 counts as a state of its own, so no level is found.

#### The Hg-on-Ag antisite, on site Ag3

##### Charge +2, started with one Tl oxidised by two

VASP printed this energy after each step of the relaxation, in eV, and then these last iterations.

```
   1 F= -.22717389E+04 E0= -.22717389E+04  d E =-.454730E-04  mag=     0.9993
   1 F= -.22720747E+04 E0= -.22720747E+04  d E =-.227207E+04  mag=     0.9998
   2 F= -.22721529E+04 E0= -.22721529E+04  d E =-.227215E+04  mag=     0.9999
   3 F= -.22721772E+04 E0= -.22721772E+04  d E =-.227218E+04  mag=     0.9999
   4 F= -.22721870E+04 E0= -.22721870E+04  d E =-.227219E+04  mag=     0.9999
   5 F= -.22721917E+04 E0= -.22721917E+04  d E =-.227219E+04  mag=     0.9999
   6 F= -.22721951E+04 E0= -.22721951E+04  d E =-.227220E+04  mag=     0.9999
   7 F= -.22721961E+04 E0= -.22721961E+04  d E =-.227220E+04  mag=     0.9999
   8 F= -.22721982E+04 E0= -.22721982E+04  d E =-.227220E+04  mag=     0.9999
   9 F= -.22721986E+04 E0= -.22721986E+04  d E =-.227220E+04  mag=     0.9999
   1 F= -.22721987E+04 E0= -.22721987E+04  d E =-.498809E-05  mag=     0.9999
   1 F= -.22720117E+04 E0= -.22720117E+04  d E =-.705101E-05  mag=     0.9999
   1 F= -.22721965E+04 E0= -.22721965E+04  d E =-.493033E-05  mag=     0.9999

       N       E                     dE             d eps       ncg     rms          rms(c)
...
DAV:   7    -0.227220107116E+04    0.21410E-01   -0.34406E-01  2232   0.111E+00    0.117E+00
DAV:   8    -0.227219866338E+04    0.24078E-02   -0.11761E-01  2192   0.624E-01    0.614E-01
DAV:   9    -0.227219686563E+04    0.17978E-02   -0.21618E-02  2256   0.285E-01    0.286E-01
DAV:  10    -0.227219682294E+04    0.42688E-04   -0.11534E-02  2112   0.174E-01    0.189E-01
DAV:  11    -0.227219670529E+04    0.11765E-03   -0.35213E-03  1976   0.104E-01    0.133E-01
DAV:  12    -0.227219653974E+04    0.16555E-03   -0.20694E-03  1736   0.775E-02
   1 F= -.22721965E+04 E0= -.22721965E+04  d E =-.493033E-05  mag=     0.9999

  free  energy   TOTEN  =     -2272.19653974 eV
  energy  without entropy=    -2272.19653480  energy(sigma->0) =    -2272.19653727
```

It started from the atoms of charge 0, with that cation's neighbours drawn in. In 13 steps F fell by 0.46 eV, E0 ended at −2272.1965 eV, and the largest force ended at 0.063 eV/Å. The cell's moment is 1.00 μB. The relaxation and the second sampling of k took 48 min of wall time on 16 CPU cores.

Its atoms are O 1 to 36, Na 37 to 50, K 51 to 64, Ag 65 to 77, Hg 78 to 94 and Tl 95 to 108. These are the relaxed atoms nearest to the defect, and any others that moved far or hold much spin, with the moments that VASP found in their spheres.

| Atom | From the defect (Å) | Offset x, y, z (Å) | Moved (Å) | Moment (μB) |
|---|---|---|---|---|
| Hg78 (the defect's) | 0.00 | 0.00 0.00 0.00 | 0.21 | 0.00 |
| O14 | 2.13 | −1.62 0.85 −1.09 | 0.06 | 0.00 |
| Ag69 | 2.62 | 1.88 −0.89 1.59 | 0.06 | 0.01 |
| Tl101 | 2.97 | 0.52 −2.93 0.01 | 0.08 | 0.01 |
| Na43 | 3.14 | −2.25 −1.29 −1.77 | 0.06 | 0.00 |
| Ag68 | 3.17 | 2.92 −0.21 −1.21 | 0.15 | 0.00 |
| O4 | 3.24 | −0.30 −2.53 −2.01 | 0.10 | 0.02 |
| Hg85 | 3.28 | 0.92 0.11 −3.15 | 0.03 | 0.01 |
| Na42 | 3.33 | −2.55 2.08 0.51 | 0.07 | 0.00 |
| Hg81 | 3.37 | 2.85 1.66 0.64 | 0.20 | 0.01 |
| Ag67 | 3.45 | −0.84 2.37 −2.37 | 0.03 | 0.00 |
| Ag72 | 3.89 | 1.39 1.33 3.38 | 0.02 | 0.01 |
| Hg86 | 3.92 | −3.74 −0.72 0.90 | 0.02 | 0.01 |
| Tl99 | 4.04 | −0.02 3.91 1.01 | 0.09 | 0.00 |

VASP's levels round the last filled one were these, in eV.

```
 spin component 1
 k-point     1 :       0.1880   -0.1880   -0.2920
  band No.  band energies     occupation
    465       1.4246      1.00000
    466       1.4440      1.00000
    467       1.7047      1.00000
    468       1.7650      1.00000
    469       1.9522      1.00000
    470       2.0493      0.99996
    471       2.9174      0.00000
    472       3.0629      0.00000
    473       3.2851      0.00000
    474       3.3997      0.00000
    475       3.4970      0.00000
    476       3.5582      0.00000
 spin component 2
 k-point     1 :       0.1880   -0.1880   -0.2920
  band No.  band energies     occupation
    464       1.3481      1.00000
    465       1.4488      1.00000
    466       1.4648      1.00000
    467       1.7424      1.00000
    468       1.8082      1.00000
    469       1.9964      1.00000
    470       2.1606      0.00004
    471       2.9348      0.00000
    472       3.0758      0.00000
    473       3.2998      0.00000
    474       3.4221      0.00000
    475       3.5193      0.00000
```

The mean potential at the atoms differs from the perfect cell's so that +0.043 eV is added to each, and the perfect cell's highest filled level, 2.113 eV, is taken away. The shares are from VASP's projections on the atoms.

| Spin | Band | Level (eV) | Filling | Atoms spanned | Largest shares |
|---|---|---|---|---|---|
| up | 470 | −0.02 | 1.00 | 51.7 | Hg93 4%, Tl104 4%, O22 3% |
| up | 471 | 0.85 | 0.00 | 24.9 | Hg78 11%, Tl101 10%, Ag69 7% |
| down | 469 | −0.07 | 1.00 | 36 | O16 6%, Tl97 6%, Ag65 5% |
| down | 470 | 0.09 | 0.00 | 37.7 | Tl104 6%, Hg93 5%, Ag71 5% |
| down | 471 | 0.86 | 0.00 | 25.4 | Hg78 11%, Tl101 10%, Ag69 7% |

The orbital that holds the hole, or part of it, spans 37.7 atoms and lies near the valence band's edge, so the hole has gone to the band. From this start the defect doesn't localise that carrier, so this isn't counted as a charge state of its own. The carrier is taken as free, which leaves out any weaker binding.

##### Charge +1

VASP printed this energy after each step of the relaxation, in eV, and then these last iterations.

```
   1 F= -.22696235E+04 E0= -.22696235E+04  d E =-.157738E-27  mag=     0.0000
   1 F= -.22699146E+04 E0= -.22699146E+04  d E =-.226991E+04  mag=     0.0000
   2 F= -.22700318E+04 E0= -.22700318E+04  d E =-.227003E+04  mag=     0.0000
   3 F= -.22700567E+04 E0= -.22700567E+04  d E =-.227006E+04  mag=    -0.0000
   4 F= -.22700708E+04 E0= -.22700708E+04  d E =-.227007E+04  mag=     0.0000
   5 F= -.22700787E+04 E0= -.22700787E+04  d E =-.227008E+04  mag=    -0.0000
   6 F= -.22700820E+04 E0= -.22700820E+04  d E =-.227008E+04  mag=    -0.0000
   7 F= -.22700849E+04 E0= -.22700849E+04  d E =-.227008E+04  mag=    -0.0000
   8 F= -.22700870E+04 E0= -.22700870E+04  d E =-.227009E+04  mag=    -0.0000
   1 F= -.22700866E+04 E0= -.22700866E+04  d E =-.476376E-17  mag=     0.0000

       N       E                     dE             d eps       ncg     rms          rms(c)
...
DAV:   3    -0.227009111514E+04    0.50077E-01   -0.26487E-01  2048   0.120E+00    0.144E+00
DAV:   4    -0.227008866840E+04    0.24467E-02   -0.15952E-01  2128   0.928E-01    0.627E-01
DAV:   5    -0.227008756274E+04    0.11057E-02   -0.37233E-02  2192   0.412E-01    0.317E-01
DAV:   6    -0.227008706565E+04    0.49708E-03   -0.12084E-02  1920   0.194E-01    0.195E-01
DAV:   7    -0.227008670192E+04    0.36373E-03   -0.20413E-03  2032   0.104E-01    0.133E-01
DAV:   8    -0.227008657713E+04    0.12479E-03   -0.19066E-03  1648   0.856E-02
   1 F= -.22700866E+04 E0= -.22700866E+04  d E =-.476376E-17  mag=     0.0000

  free  energy   TOTEN  =     -2270.08657713 eV
  energy  without entropy=    -2270.08657713  energy(sigma->0) =    -2270.08657713
```

It has 1 hole more than the nominal charges would give. It started from the perfect crystal's positions, with the bonds round one or two ions bent to hold the extra charge, slightly shaken. In 10 steps F fell by 0.46 eV, E0 ended at −2270.0866 eV, and the largest force ended at 0.049 eV/Å. The cell's moment is 0.00 μB. The relaxation and the second sampling of k took 44 min of wall time on 16 CPU cores.

Its atoms are O 1 to 36, Na 37 to 50, K 51 to 64, Ag 65 to 77, Hg 78 to 94 and Tl 95 to 108. These are the relaxed atoms nearest to the defect, and any others that moved far or hold much spin, with the moments that VASP found in their spheres.

| Atom | From the defect (Å) | Offset x, y, z (Å) | Moved (Å) | Moment (μB) |
|---|---|---|---|---|
| Hg78 (the defect's) | 0.00 | 0.00 0.00 0.00 | 0.16 | 0.00 |
| O14 | 2.13 | −1.64 0.85 −1.07 | 0.06 | 0.00 |
| Ag69 | 2.63 | 1.86 −0.90 1.63 | 0.06 | 0.00 |
| Tl101 | 2.97 | 0.49 −2.93 0.06 | 0.08 | 0.00 |
| Ag68 | 3.09 | 2.85 −0.22 −1.16 | 0.13 | 0.00 |
| Na43 | 3.14 | −2.28 −1.29 −1.73 | 0.06 | 0.00 |
| O4 | 3.24 | −0.35 −2.55 −1.96 | 0.08 | 0.00 |
| Hg85 | 3.27 | 0.90 0.12 −3.14 | 0.05 | 0.00 |
| Na42 | 3.34 | −2.56 2.07 0.55 | 0.04 | 0.00 |
| Hg81 | 3.36 | 2.84 1.66 0.68 | 0.22 | 0.00 |
| Ag67 | 3.46 | −0.88 2.38 −2.35 | 0.04 | 0.00 |
| Ag72 | 3.89 | 1.36 1.33 3.39 | 0.03 | 0.00 |
| Hg86 | 3.95 | −3.77 −0.72 0.93 | 0.01 | 0.00 |
| Hg82 | 4.03 | 1.90 3.10 −1.73 | 0.11 | 0.00 |

VASP's levels round the last filled one were these, in eV. The second spin's were the same.

```
 spin component 1
 k-point     1 :       0.1880   -0.1880   -0.2920
  band No.  band energies     occupation
    465       1.4383      1.00000
    466       1.4603      1.00000
    467       1.7192      1.00000
    468       1.8007      1.00000
    469       1.9632      1.00000
    470       2.0699      1.00000
    471       2.9052      0.00000
    472       3.0537      0.00000
    473       3.2812      0.00000
    474       3.3967      0.00000
    475       3.5011      0.00000
    476       3.5442      0.00000
```

The mean potential at the atoms differs from the perfect cell's so that +0.031 eV is added to each, and the perfect cell's highest filled level, 2.113 eV, is taken away. The shares are from VASP's projections on the atoms.

| Band | Level (eV) | Filling | Atoms spanned | Largest shares |
|---|---|---|---|---|
| 470 | −0.01 | 1.00 | 44.4 | Tl104 5%, O34 4%, Hg93 4% |
| 471 | 0.82 | 0.00 | 25.6 | Hg78 11%, Tl101 10%, Ag69 6% |

VASP's potentials at the atoms were these, in eV.

```
       1 -76.1012       2 -75.9742       3 -75.8468       4 -75.1583       5 -75.3525
       6 -75.1358       7 -75.8313       8 -76.3515       9 -75.4958      10 -76.6472
      11 -76.1280      12 -75.8422      13 -75.0252      14 -76.1778      15 -75.4367
      16 -75.1349      17 -75.7745      18 -75.7566      19 -76.0748      20 -76.0089
      21 -75.9309      22 -74.9791      23 -75.4767      24 -74.8708      25 -75.8797
      26 -76.3328      27 -75.4928      28 -76.6643      29 -76.1371      30 -75.8213
      31 -75.0102      32 -75.6524      33 -75.4279      34 -75.0902      35 -75.7704
      36 -75.5445      37 -50.2108      38 -50.5776      39 -50.3352      40 -50.1473
      41 -51.0355      42 -50.6061      43 -50.4481      44 -50.2440      45 -50.5269
      46 -50.2857      47 -50.2460      48 -51.0597      49 -50.5011      50 -50.3010
      51 -14.9359      52 -14.5374      53 -14.1598      54 -14.2425      55 -14.4780
      56 -14.0361      57 -15.0685      58 -14.9183      59 -14.4830      60 -14.0766
      61 -14.2592      62 -14.3695      63 -14.0118      64 -15.1240      65 -81.5463
      66 -81.3962      67 -81.5936      68 -81.9837      69 -81.7798      70 -81.3370
      71 -81.5119      72 -81.3687      73 -81.1341      74 -81.5395      75 -81.9567
      76 -81.4311      77 -81.3460      78 -46.6251      79 -47.0509      80 -46.6476
      81 -46.1112      82 -46.0633      83 -46.8793      84 -46.3551      85 -46.4660
      86 -46.3195      87 -47.0438      88 -46.6050      89 -46.2028      90 -46.0977
      91 -46.8905      92 -46.2842      93 -46.3731      94 -46.3061      95 -92.3380
      96 -92.7726      97 -92.3754      98 -92.1133      99 -92.1998     100 -92.5364
     101 -92.3924     102 -92.3394     103 -92.7444     104 -92.2985     105 -92.1318
     106 -92.2617     107 -92.5591     108 -92.1369
```

The point-charge model gives +0.103 eV for the images. Beyond 6.47 Å the 45 far atoms' potentials differ from the model's by +0.040 V, with a scatter of 0.024 V. So E_corr = 0.103 − (+1)(0.040) = +0.063 eV.

E_defect − E_perfect = −2270.0866 − (−2239.5243) = −30.562 eV.

With the second sampling of k the same atoms gave this.

```
   1 F= -.22699518E+04 E0= -.22699518E+04  d E =-.494020E-25  mag=    -0.0000
```

There the difference is −2269.9518 − (−2239.3991) = −30.553 eV. The error bar is √(0.010² + 0.024² + 0.002²), which is rounded to 0.03 eV.

Against the pure elements, with E_F = 0, E_f = −30.562 + (0.063) + (−21.035) − (−49.056) + (+1)(1.947) = −0.53 ± 0.03 eV. It becomes −0.53 + (0.14) − (0.14) = −0.53 eV when fixed by the rival phases.

##### Charge 0

VASP printed this energy after each step of the relaxation, in eV, and then these last iterations.

```
   1 F= -.22671859E+04 E0= -.22671859E+04  d E =-.705636E-07  mag=     0.9997
   1 F= -.22672761E+04 E0= -.22672761E+04  d E =-.226728E+04  mag=     1.0000
   2 F= -.22673075E+04 E0= -.22673075E+04  d E =-.226731E+04  mag=     1.0000
   3 F= -.22673205E+04 E0= -.22673205E+04  d E =-.226732E+04  mag=     1.0000
   4 F= -.22673282E+04 E0= -.22673282E+04  d E =-.226733E+04  mag=     1.0000
   5 F= -.22673321E+04 E0= -.22673321E+04  d E =-.226733E+04  mag=     1.0000
   6 F= -.22673338E+04 E0= -.22673338E+04  d E =-.226733E+04  mag=     1.0000
   7 F= -.22673355E+04 E0= -.22673355E+04  d E =-.226734E+04  mag=     1.0000
   8 F= -.22673299E+04 E0= -.22673299E+04  d E =-.226733E+04  mag=     1.0000
   9 F= -.22673365E+04 E0= -.22673365E+04  d E =-.226734E+04  mag=     1.0000
   1 F= -.22673372E+04 E0= -.22673372E+04  d E =-.102782E-10  mag=     1.0000
   1 F= -.22671097E+04 E0= -.22671097E+04  d E =-.954873E-10  mag=     1.0000
   1 F= -.22673357E+04 E0= -.22673357E+04  d E =-.124131E-10  mag=     1.0005

       N       E                     dE             d eps       ncg     rms          rms(c)
...
DAV:  12    -0.226734101015E+04    0.84581E-02   -0.22473E-02  2488   0.317E-01    0.336E-01
DAV:  13    -0.226733877616E+04    0.22340E-02   -0.94719E-03  2096   0.176E-01    0.236E-01
DAV:  14    -0.226733729199E+04    0.14842E-02   -0.23728E-03  2048   0.104E-01    0.166E-01
DAV:  15    -0.226733612233E+04    0.11697E-02   -0.31345E-03  2136   0.127E-01    0.123E-01
DAV:  16    -0.226733582078E+04    0.30154E-03   -0.16710E-03  1920   0.766E-02    0.862E-02
DAV:  17    -0.226733571269E+04    0.10809E-03   -0.70809E-04  1416   0.503E-02
   1 F= -.22673357E+04 E0= -.22673357E+04  d E =-.124131E-10  mag=     1.0005

  free  energy   TOTEN  =     -2267.33571269 eV
  energy  without entropy=    -2267.33571269  energy(sigma->0) =    -2267.33571269
```

At this charge every ion could keep its nominal one. It started from PET-MAD's structure, slightly shaken. In 13 steps F fell by 0.15 eV, E0 ended at −2267.3357 eV, and the largest force ended at 0.058 eV/Å. The cell's moment is 1.00 μB. The relaxation and the second sampling of k took 87 min of wall time on 16 CPU cores.

Its atoms are O 1 to 36, Na 37 to 50, K 51 to 64, Ag 65 to 77, Hg 78 to 94 and Tl 95 to 108. These are the relaxed atoms nearest to the defect, and any others that moved far or hold much spin, with the moments that VASP found in their spheres.

| Atom | From the defect (Å) | Offset x, y, z (Å) | Moved (Å) | Moment (μB) |
|---|---|---|---|---|
| Hg78 (the defect's) | 0.00 | 0.00 0.00 0.00 | 0.29 | 0.10 |
| O14 | 2.26 | −1.78 0.68 −1.23 | 0.23 | 0.10 |
| Ag69 | 2.69 | 1.86 −1.09 1.60 | 0.12 | 0.06 |
| Na42 | 3.16 | −2.51 1.84 0.53 | 0.08 | 0.00 |
| Na43 | 3.19 | −2.19 −1.53 −1.74 | 0.05 | 0.00 |
| Tl101 | 3.22 | 0.57 −3.16 0.08 | 0.07 | 0.07 |
| Ag68 | 3.22 | 2.96 −0.50 −1.16 | 0.11 | 0.01 |
| Hg85 | 3.27 | 0.99 −0.10 −3.11 | 0.02 | 0.00 |
| Ag67 | 3.34 | −0.82 2.17 −2.40 | 0.09 | 0.01 |
| Hg81 | 3.39 | 3.01 1.42 0.64 | 0.31 | 0.02 |
| O4 | 3.45 | −0.27 −2.80 −1.99 | 0.07 | 0.04 |
| Tl99 | 3.81 | 0.03 3.66 1.08 | 0.07 | 0.01 |
| Ag72 | 3.81 | 1.44 1.11 3.36 | 0.07 | 0.01 |
| Hg82 | 3.86 | 1.94 2.87 −1.72 | 0.08 | 0.00 |

VASP's levels round the last filled one were these, in eV.

```
 spin component 1
 k-point     1 :       0.1880   -0.1880   -0.2920
  band No.  band energies     occupation
    466       1.4555      1.00000
    467       1.7070      1.00000
    468       1.7878      1.00000
    469       1.9308      1.00000
    470       2.0387      1.00000
    471       2.5802      1.00000
    472       3.0276      0.00000
    473       3.2629      0.00000
    474       3.3749      0.00000
    475       3.4830      0.00000
    476       3.5156      0.00000
    477       3.6280      0.00000
 spin component 2
 k-point     1 :       0.1880   -0.1880   -0.2920
  band No.  band energies     occupation
    465       1.4484      1.00000
    466       1.4727      1.00000
    467       1.7699      1.00000
    468       1.8074      1.00000
    469       1.9611      1.00000
    470       2.0652      1.00000
    471       2.7622      0.00000
    472       3.0440      0.00000
    473       3.2792      0.00000
    474       3.3940      0.00000
    475       3.5041      0.00000
    476       3.5362      0.00000
```

The mean potential at the atoms differs from the perfect cell's so that +0.026 eV is added to each, and the perfect cell's highest filled level, 2.113 eV, is taken away. The shares are from VASP's projections on the atoms.

| Spin | Band | Level (eV) | Filling | Atoms spanned | Largest shares |
|---|---|---|---|---|---|
| up | 471 | 0.49 | 1.00 | 20.8 | Hg78 13%, Tl101 9%, Ag69 8% |
| up | 472 | 0.94 | 0.00 | 46.7 | Tl96 5%, Ag68 5%, Ag70 4% |
| down | 470 | −0.02 | 1.00 | 47.8 | Tl104 5%, Hg93 4%, O34 4% |
| down | 471 | 0.68 | 0.00 | 20.9 | Hg78 12%, Tl101 10%, O14 8% |

E_defect − E_perfect = −2267.3357 − (−2239.5243) = −27.811 eV.

With the second sampling of k the same atoms gave this.

```
   1 F= -.22672116E+04 E0= -.22672116E+04  d E =-.114129E-23  mag=     1.0000
```

There the difference is −2267.2116 − (−2239.3991) = −27.813 eV. The error bar is √(0.001² + 0.003²), which is rounded to 0.01 eV.

Against the pure elements, with E_F = 0, E_f = −27.811 + (−21.035) − (−49.056) = 0.21 ± 0.01 eV. It becomes 0.21 + (0.14) − (0.14) = 0.21 eV when fixed by the rival phases.

##### Charge −1

VASP printed this energy after each step of the relaxation, in eV, and then these last iterations.

```
   1 F= -.22642014E+04 E0= -.22642014E+04  d E =-.122281E-11  mag=    -0.0001
   1 F= -.22645381E+04 E0= -.22645381E+04  d E =-.226454E+04  mag=    -0.0000
   2 F= -.22646562E+04 E0= -.22646562E+04  d E =-.226466E+04  mag=     0.0000
   3 F= -.22647137E+04 E0= -.22647137E+04  d E =-.226471E+04  mag=    -0.0000
   4 F= -.22647505E+04 E0= -.22647505E+04  d E =-.226475E+04  mag=    -0.0000
   5 F= -.22647760E+04 E0= -.22647760E+04  d E =-.226478E+04  mag=    -0.0000
   6 F= -.22647925E+04 E0= -.22647925E+04  d E =-.226479E+04  mag=     0.0000
   7 F= -.22648030E+04 E0= -.22648030E+04  d E =-.226480E+04  mag=    -0.0000
   8 F= -.22648189E+04 E0= -.22648189E+04  d E =-.226482E+04  mag=    -0.0000
   9 F= -.22648271E+04 E0= -.22648271E+04  d E =-.226483E+04  mag=     0.0000
  10 F= -.22648331E+04 E0= -.22648331E+04  d E =-.226483E+04  mag=     0.0000
  11 F= -.22648178E+04 E0= -.22648178E+04  d E =-.226482E+04  mag=    -0.0000
  12 F= -.22648401E+04 E0= -.22648401E+04  d E =-.226484E+04  mag=    -0.0000
  13 F= -.22648409E+04 E0= -.22648409E+04  d E =-.226484E+04  mag=    -0.0000
  14 F= -.22648435E+04 E0= -.22648435E+04  d E =-.226484E+04  mag=     0.0000
   1 F= -.22648447E+04 E0= -.22648447E+04  d E =-.724797E-12  mag=     0.0000

       N       E                     dE             d eps       ncg     rms          rms(c)
...
DAV:   3    -0.226484161742E+04    0.65050E-01   -0.35174E-01  2080   0.131E+00    0.132E+00
DAV:   4    -0.226484682446E+04   -0.52070E-02   -0.15885E-01  2176   0.735E-01    0.646E-01
DAV:   5    -0.226484539091E+04    0.14335E-02   -0.39831E-02  2208   0.348E-01    0.317E-01
DAV:   6    -0.226484500788E+04    0.38303E-03   -0.84068E-03  2048   0.166E-01    0.207E-01
DAV:   7    -0.226484474642E+04    0.26146E-03   -0.28948E-03  1840   0.101E-01    0.104E-01
DAV:   8    -0.226484465919E+04    0.87228E-04   -0.10012E-03  1472   0.618E-02
   1 F= -.22648447E+04 E0= -.22648447E+04  d E =-.724797E-12  mag=     0.0000

  free  energy   TOTEN  =     -2264.84465919 eV
  energy  without entropy=    -2264.84465919  energy(sigma->0) =    -2264.84465919
```

It has 1 electron more than the nominal charges would give. It started from the perfect crystal's positions, with the bonds round one or two ions bent to hold the extra charge, slightly shaken. In 16 steps F fell by 0.64 eV, E0 ended at −2264.8447 eV, and the largest force ended at 0.049 eV/Å. The cell's moment is 0.00 μB. The relaxation and the second sampling of k took 96 min of wall time on 16 CPU cores.

Its atoms are O 1 to 36, Na 37 to 50, K 51 to 64, Ag 65 to 77, Hg 78 to 94 and Tl 95 to 108. These are the relaxed atoms nearest to the defect, and any others that moved far or hold much spin, with the moments that VASP found in their spheres.

| Atom | From the defect (Å) | Offset x, y, z (Å) | Moved (Å) | Moment (μB) |
|---|---|---|---|---|
| Hg78 (the defect's) | 0.00 | 0.00 0.00 0.00 | 0.64 | 0.00 |
| Ag69 | 2.89 | 2.04 −1.47 1.43 | 0.07 | 0.00 |
| O14 | 2.96 | −2.19 0.57 −1.91 | 0.89 | 0.00 |
| Na42 | 2.96 | −2.56 1.48 0.13 | 0.25 | 0.00 |
| Ag67 | 3.19 | −0.64 1.87 −2.51 | 0.15 | 0.00 |
| Hg81 | 3.28 | 3.06 1.09 0.43 | 0.31 | 0.00 |
| Na43 | 3.34 | −2.10 −1.73 −1.94 | 0.12 | 0.00 |
| Hg85 | 3.40 | 1.03 −0.47 −3.21 | 0.13 | 0.00 |
| Ag68 | 3.42 | 3.03 −0.89 −1.31 | 0.11 | 0.00 |
| Tl101 | 3.45 | 0.68 −3.38 −0.14 | 0.08 | 0.00 |
| Tl99 | 3.52 | 0.03 3.41 0.87 | 0.02 | 0.00 |
| Ag72 | 3.52 | 1.49 0.80 3.09 | 0.10 | 0.00 |
| O4 | 3.76 | −0.20 −3.04 −2.21 | 0.12 | 0.00 |
| O3 | 3.80 | 2.09 2.53 1.91 | 0.08 | 0.00 |
| Hg84 | 5.13 | −4.32 1.10 −2.53 | 0.40 | 0.00 |

VASP's levels round the last filled one were these, in eV. The second spin's were the same.

```
 spin component 1
 k-point     1 :       0.1880   -0.1880   -0.2920
  band No.  band energies     occupation
    466       1.5874      1.00000
    467       1.7441      1.00000
    468       1.7776      1.00000
    469       1.9693      1.00000
    470       2.0206      1.00000
    471       2.2363      1.00000
    472       3.0294      0.00000
    473       3.2620      0.00000
    474       3.4266      0.00000
    475       3.4799      0.00000
    476       3.5220      0.00000
    477       3.6056      0.00000
```

The mean potential at the atoms differs from the perfect cell's so that +0.021 eV is added to each, and the perfect cell's highest filled level, 2.113 eV, is taken away. The shares are from VASP's projections on the atoms.

| Band | Level (eV) | Filling | Atoms spanned | Largest shares |
|---|---|---|---|---|
| 471 | 0.14 | 1.00 | 25.8 | Hg78 10%, O14 9%, Ag69 6% |
| 472 | 0.94 | 0.00 | 47.6 | Tl96 5%, Ag68 5%, Hg88 4% |

VASP's potentials at the atoms were these, in eV.

```
       1 -76.0138       2 -76.0419       3 -75.8459       4 -75.0057       5 -75.3904
       6 -74.7976       7 -75.8920       8 -76.3920       9 -75.4913      10 -76.7255
      11 -76.1759      12 -75.8676      13 -75.0383      14 -75.3495      15 -75.3978
      16 -75.0954      17 -75.8166      18 -75.4961      19 -76.1490      20 -75.9604
      21 -75.8469      22 -74.9890      23 -75.2891      24 -74.9301      25 -75.8167
      26 -76.3420      27 -75.5071      28 -76.5155      29 -76.0152      30 -75.7771
      31 -75.0229      32 -75.7203      33 -75.4263      34 -75.1267      35 -75.7510
      36 -75.5420      37 -50.2296      38 -50.6450      39 -50.3274      40 -50.2227
      41 -51.0791      42 -50.5375      43 -50.3887      44 -50.3123      45 -50.6153
      46 -50.3753      47 -50.1179      48 -51.1018      49 -50.5467      50 -50.4283
      51 -14.7420      52 -14.5591      53 -14.1307      54 -14.2802      55 -14.4556
      56 -14.0703      57 -15.1161      58 -14.9763      59 -14.6294      60 -14.1824
      61 -14.2459      62 -14.5075      63 -14.1433      64 -15.2411      65 -81.5652
      66 -81.4240      67 -81.4501      68 -81.9306      69 -81.3190      70 -81.3707
      71 -81.5179      72 -81.4051      73 -81.2181      74 -81.5834      75 -81.9785
      76 -81.4920      77 -81.3259      78 -45.8442      79 -47.0584      80 -46.5792
      81 -46.0906      82 -46.1715      83 -46.9873      84 -46.1203      85 -46.3889
      86 -46.3919      87 -47.1470      88 -46.6772      89 -46.2071      90 -46.1016
      91 -46.7606      92 -46.3319      93 -46.4500      94 -46.3001      95 -92.3826
      96 -92.8020      97 -92.3887      98 -92.2022      99 -92.2855     100 -92.5513
     101 -92.0360     102 -92.3884     103 -92.7985     104 -92.3452     105 -92.1116
     106 -92.2249     107 -92.5243     108 -92.1894
```

The point-charge model gives +0.103 eV for the images. Beyond 6.47 Å the 43 far atoms' potentials differ from the model's by −0.010 V, with a scatter of 0.058 V. So E_corr = 0.103 − (−1)(−0.010) = +0.093 eV.

E_defect − E_perfect = −2264.8447 − (−2239.5243) = −25.320 eV.

With the second sampling of k the same atoms gave this.

```
   1 F= -.22647164E+04 E0= -.22647164E+04  d E =-.444991E-21  mag=    -0.0000
```

There the difference is −2264.7164 − (−2239.3991) = −25.317 eV. The error bar is √(0.003² + 0.058² + 0.002²), which is rounded to 0.06 eV.

Against the pure elements, with E_F = 0, E_f = −25.320 + (0.093) + (−21.035) − (−49.056) + (−1)(1.947) = 0.85 ± 0.06 eV. It becomes 0.85 + (0.14) − (0.14) = 0.85 eV when fixed by the rival phases.

##### Its transition levels

Its lowest states cross where E_F = (0.85 − (−0.53))/2 = 0.69 eV, from +1 to −1.

#### The O vacancy, on site O10

##### Charge +2

VASP printed this energy after each step of the relaxation, in eV, and then these last iterations.

```
   1 F= -.22356293E+04 E0= -.22356293E+04  d E =-.996983E-05
   1 F= -.22362194E+04 E0= -.22362194E+04  d E =-.223622E+04
   2 F= -.22363155E+04 E0= -.22363155E+04  d E =-.223632E+04
   3 F= -.22364325E+04 E0= -.22364325E+04  d E =-.223643E+04
   4 F= -.22364739E+04 E0= -.22364739E+04  d E =-.223647E+04
   5 F= -.22365227E+04 E0= -.22365227E+04  d E =-.223652E+04
   6 F= -.22365567E+04 E0= -.22365567E+04  d E =-.223656E+04
   7 F= -.22365815E+04 E0= -.22365815E+04  d E =-.223658E+04
   8 F= -.22365934E+04 E0= -.22365934E+04  d E =-.223659E+04
   9 F= -.22366051E+04 E0= -.22366051E+04  d E =-.223661E+04
  10 F= -.22366099E+04 E0= -.22366099E+04  d E =-.223661E+04
  11 F= -.22366149E+04 E0= -.22366149E+04  d E =-.223661E+04
  12 F= -.22366232E+04 E0= -.22366232E+04  d E =-.223662E+04
  13 F= -.22366267E+04 E0= -.22366267E+04  d E =-.223663E+04
  14 F= -.22366283E+04 E0= -.22366283E+04  d E =-.223663E+04
  15 F= -.22366297E+04 E0= -.22366297E+04  d E =-.223663E+04
   1 F= -.22366285E+04 E0= -.22366285E+04  d E =-.389383E-20

       N       E                     dE             d eps       ncg     rms          rms(c)
...
DAV:   4    -0.223663397638E+04   -0.19333E-01   -0.41106E-01  1056   0.117E+00    0.115E+00
DAV:   5    -0.223662872499E+04    0.52514E-02   -0.11445E-01  1152   0.650E-01    0.510E-01
DAV:   6    -0.223662907356E+04   -0.34858E-03   -0.25518E-02   992   0.280E-01    0.335E-01
DAV:   7    -0.223662857855E+04    0.49501E-03   -0.72088E-03  1008   0.153E-01    0.175E-01
DAV:   8    -0.223662854596E+04    0.32594E-04   -0.30327E-03   928   0.969E-02    0.107E-01
DAV:   9    -0.223662848810E+04    0.57856E-04   -0.41365E-04   608   0.464E-02
   1 F= -.22366285E+04 E0= -.22366285E+04  d E =-.389383E-20

  free  energy   TOTEN  =     -2236.62848810 eV
  energy  without entropy=    -2236.62848810  energy(sigma->0) =    -2236.62848810
```

It started from the perfect crystal's positions, slightly shaken. In 17 steps F fell by 1.00 eV, E0 ended at −2236.6285 eV, and the largest force ended at 0.042 eV/Å. Its electrons are even in number, and this run had no unpaired spins. The relaxation and the second sampling of k took 40 min of wall time on 16 CPU cores.

Its atoms are O 1 to 35, Na 36 to 49, K 50 to 63, Ag 64 to 77, Hg 78 to 93 and Tl 94 to 107. These are the relaxed atoms nearest to the defect, and any others that moved far.

| Atom | From the defect (Å) | Offset x, y, z (Å) | Moved (Å) |
|---|---|---|---|
| Hg82 | 2.00 | −0.66 1.49 1.16 | 0.60 |
| Ag64 | 2.03 | −1.54 −1.25 0.42 | 0.30 |
| Ag70 | 2.27 | 0.69 −0.73 2.04 | 0.14 |
| Hg86 | 2.71 | 1.09 1.66 −1.85 | 0.17 |
| K58 | 2.94 | 2.21 −1.53 −1.20 | 0.22 |
| Na40 | 2.95 | −0.81 −0.40 −2.81 | 0.44 |
| O16 | 3.21 | −0.79 2.01 −2.37 | 0.25 |
| O33 | 3.48 | 2.71 −1.51 1.58 | 0.09 |
| Tl97 | 3.60 | −0.48 −3.40 −1.09 | 0.23 |
| O18 | 3.62 | 3.01 1.28 −1.53 | 0.17 |
| K57 | 3.73 | 3.51 0.84 0.95 | 0.20 |
| Hg84 | 3.85 | −2.54 −0.24 2.89 | 0.57 |
| O7 | 3.88 | 0.28 −2.41 −3.03 | 0.14 |
| O10 | 3.89 | −0.98 3.61 1.09 | 0.23 |
| O29 | 5.04 | −0.35 −0.16 −5.02 | 0.35 |
| O4 | 5.50 | −3.54 −2.24 3.56 | 0.32 |
| Hg88 | 5.59 | −2.69 −1.86 −4.53 | 0.43 |

VASP's levels round the last filled one were these, in eV.

```
 k-point     1 :       0.1880   -0.1880   -0.2920
  band No.  band energies     occupation
    461       1.4390      2.00000
    462       1.4982      2.00000
    463       1.5497      2.00000
    464       1.7469      2.00000
    465       1.8582      2.00000
    466       2.0172      2.00000
    467       2.2949      0.00000
    468       3.0606      0.00000
    469       3.2778      0.00000
    470       3.3545      0.00000
    471       3.4839      0.00000
    472       3.5595      0.00000
```

The mean potential at the atoms differs from the perfect cell's so that +0.046 eV is added to each, and the perfect cell's highest filled level, 2.113 eV, is taken away. The shares are from VASP's projections on the atoms.

| Band | Level (eV) | Filling | Atoms spanned | Largest shares |
|---|---|---|---|---|
| 466 | −0.05 | 1.00 | 43.7 | O21 6%, Tl103 5%, Hg92 4% |
| 467 | 0.23 | 0.00 | 27.4 | Hg84 13%, O4 5%, O13 5% |

The defect, or an ion beside it, has taken one or more electrons from the host, each of which leaves a hole. The orbital that holds the hole, or part of it, spans 27.4 atoms and lies near the valence band's edge, so the hole has gone to the band. From this start the defect doesn't localise that carrier, so this isn't counted as a charge state of its own. The carrier is taken as free, which leaves out any weaker binding.

##### Charge +1

VASP printed this energy after each step of the relaxation, in eV, and then these last iterations.

```
   1 F= -.22335603E+04 E0= -.22335603E+04  d E =-.178636E-04  mag=     0.9997
   1 F= -.22341019E+04 E0= -.22341019E+04  d E =-.223410E+04  mag=     0.9988
   2 F= -.22341596E+04 E0= -.22341596E+04  d E =-.223416E+04  mag=     0.9983
   3 F= -.22342816E+04 E0= -.22342816E+04  d E =-.223428E+04  mag=     0.9995
   4 F= -.22343150E+04 E0= -.22343150E+04  d E =-.223431E+04  mag=     0.9991
   5 F= -.22343497E+04 E0= -.22343497E+04  d E =-.223435E+04  mag=     0.9999
   6 F= -.22343688E+04 E0= -.22343688E+04  d E =-.223437E+04  mag=     0.9995
   7 F= -.22343887E+04 E0= -.22343887E+04  d E =-.223439E+04  mag=     0.9998
   8 F= -.22343994E+04 E0= -.22343994E+04  d E =-.223440E+04  mag=     0.9998
   9 F= -.22344076E+04 E0= -.22344076E+04  d E =-.223441E+04  mag=     1.0002
  10 F= -.22344149E+04 E0= -.22344149E+04  d E =-.223441E+04  mag=     1.0000
  11 F= -.22344177E+04 E0= -.22344177E+04  d E =-.223442E+04  mag=     1.0002
  12 F= -.22344159E+04 E0= -.22344159E+04  d E =-.223442E+04  mag=     1.0000
  13 F= -.22344190E+04 E0= -.22344190E+04  d E =-.223442E+04  mag=     0.9999
  14 F= -.22344191E+04 E0= -.22344191E+04  d E =-.223442E+04  mag=     1.0001
   1 F= -.22344209E+04 E0= -.22344209E+04  d E =-.962002E-06  mag=     1.0000
   1 F= -.22342073E+04 E0= -.22342073E+04  d E =-.578479E-06  mag=     0.9998
   1 F= -.22344185E+04 E0= -.22344185E+04  d E =-.717402E-06  mag=     0.9992

       N       E                     dE             d eps       ncg     rms          rms(c)
...
DAV:  11    -0.223442824717E+04    0.13195E-01   -0.38405E-02  2168   0.340E-01    0.611E-01
DAV:  12    -0.223442379135E+04    0.44558E-02   -0.10900E-02  2320   0.186E-01    0.429E-01
DAV:  13    -0.223442128000E+04    0.25113E-02   -0.51601E-03  2112   0.162E-01    0.315E-01
DAV:  14    -0.223441857807E+04    0.27019E-02   -0.70221E-03  2216   0.196E-01    0.137E-01
DAV:  15    -0.223441860766E+04   -0.29589E-04   -0.50241E-03  2152   0.105E-01    0.100E-01
DAV:  16    -0.223441849449E+04    0.11317E-03   -0.45048E-04  1256   0.421E-02
   1 F= -.22344185E+04 E0= -.22344185E+04  d E =-.717402E-06  mag=     0.9992

  free  energy   TOTEN  =     -2234.41849449 eV
  energy  without entropy=    -2234.41849377  energy(sigma->0) =    -2234.41849413
```

It started from the perfect crystal's positions, slightly shaken. In 18 steps F fell by 0.86 eV, E0 ended at −2234.4185 eV, and the largest force ended at 0.060 eV/Å. The cell's moment is 1.00 μB. The relaxation and the second sampling of k took 120 min of wall time on 16 CPU cores.

Its atoms are O 1 to 35, Na 36 to 49, K 50 to 63, Ag 64 to 77, Hg 78 to 93 and Tl 94 to 107. These are the relaxed atoms nearest to the defect, and any others that moved far or hold much spin, with the moments that VASP found in their spheres.

| Atom | From the defect (Å) | Offset x, y, z (Å) | Moved (Å) | Moment (μB) |
|---|---|---|---|---|
| Hg82 | 1.90 | −0.61 1.48 1.02 | 0.50 | 0.03 |
| Ag64 | 1.99 | −1.49 −1.24 0.44 | 0.34 | 0.02 |
| Ag70 | 2.26 | 0.72 −0.70 2.02 | 0.19 | 0.01 |
| Hg86 | 2.73 | 1.09 1.67 −1.86 | 0.15 | 0.00 |
| Na40 | 2.90 | −0.82 −0.39 −2.76 | 0.39 | 0.00 |
| K58 | 2.92 | 2.19 −1.54 −1.17 | 0.19 | 0.00 |
| O16 | 3.23 | −0.79 2.04 −2.38 | 0.24 | 0.01 |
| O33 | 3.51 | 2.74 −1.52 1.60 | 0.08 | 0.01 |
| O18 | 3.61 | 3.01 1.27 −1.54 | 0.16 | 0.00 |
| Tl97 | 3.64 | −0.50 −3.44 −1.06 | 0.18 | 0.03 |
| K57 | 3.73 | 3.50 0.85 0.96 | 0.20 | 0.00 |
| O7 | 3.86 | 0.25 −2.42 −2.99 | 0.10 | 0.01 |
| Hg84 | 3.90 | −2.64 −0.07 2.87 | 0.46 | 0.09 |
| O10 | 3.90 | −0.99 3.61 1.08 | 0.22 | 0.01 |
| O29 | 5.00 | −0.35 −0.13 −4.98 | 0.30 | 0.00 |
| Hg88 | 5.55 | −2.67 −1.86 −4.50 | 0.40 | 0.01 |

VASP's levels round the last filled one were these, in eV.

```
 spin component 1
 k-point     1 :       0.1880   -0.1880   -0.2920
  band No.  band energies     occupation
    462       1.4917      1.00000
    463       1.5240      1.00000
    464       1.7426      1.00000
    465       1.8302      1.00000
    466       1.9793      1.00000
    467       2.1409      0.99999
    468       3.0503      0.00000
    469       3.2417      0.00000
    470       3.3361      0.00000
    471       3.4664      0.00000
    472       3.5201      0.00000
    473       3.6327      0.00000
 spin component 2
 k-point     1 :       0.1880   -0.1880   -0.2920
  band No.  band energies     occupation
    461       1.4465      1.00000
    462       1.5135      1.00000
    463       1.5589      1.00000
    464       1.7723      1.00000
    465       1.8623      1.00000
    466       2.0235      1.00000
    467       2.2653      0.00001
    468       3.0693      0.00000
    469       3.2554      0.00000
    470       3.3528      0.00000
    471       3.4825      0.00000
    472       3.5337      0.00000
```

The mean potential at the atoms differs from the perfect cell's so that +0.034 eV is added to each, and the perfect cell's highest filled level, 2.113 eV, is taken away. The shares are from VASP's projections on the atoms.

| Spin | Band | Level (eV) | Filling | Atoms spanned | Largest shares |
|---|---|---|---|---|---|
| up | 467 | 0.06 | 1.00 | 38.4 | Hg84 9%, O13 4%, O4 4% |
| up | 468 | 0.97 | 0.00 | 49.5 | O11 4%, Ag68 4%, Hg87 4% |
| down | 466 | −0.06 | 1.00 | 41.4 | Tl103 6%, O21 5%, Ag71 5% |
| down | 467 | 0.19 | 0.00 | 30.3 | Hg84 11%, O13 5%, O4 5% |

The defect, or an ion beside it, has taken one or more electrons from the host, each of which leaves a hole. The orbital that holds the hole, or part of it, spans 30.3 atoms and lies near the valence band's edge, so the hole has gone to the band. From this start the defect doesn't localise that carrier, so this isn't counted as a charge state of its own. The carrier is taken as free, which leaves out any weaker binding.

##### Charge 0

VASP printed this energy after each step of the relaxation, in eV, and then these last iterations.

```
   1 F= -.22320435E+04 E0= -.22320435E+04  d E =-.562655E-28
   1 F= -.22321411E+04 E0= -.22321411E+04  d E =-.223214E+04
   2 F= -.22321727E+04 E0= -.22321727E+04  d E =-.223217E+04
   3 F= -.22321873E+04 E0= -.22321873E+04  d E =-.223219E+04
   4 F= -.22321993E+04 E0= -.22321993E+04  d E =-.223220E+04
   5 F= -.22322084E+04 E0= -.22322084E+04  d E =-.223221E+04
   6 F= -.22322144E+04 E0= -.22322144E+04  d E =-.223221E+04
   7 F= -.22322150E+04 E0= -.22322150E+04  d E =-.223222E+04
   8 F= -.22322245E+04 E0= -.22322245E+04  d E =-.223222E+04
   9 F= -.22322252E+04 E0= -.22322252E+04  d E =-.223223E+04
  10 F= -.22322296E+04 E0= -.22322296E+04  d E =-.223223E+04
  11 F= -.22322304E+04 E0= -.22322304E+04  d E =-.223223E+04
  12 F= -.22322314E+04 E0= -.22322314E+04  d E =-.223223E+04
   1 F= -.22322313E+04 E0= -.22322313E+04  d E =-.523329E-17

       N       E                     dE             d eps       ncg     rms          rms(c)
...
DAV:   3    -0.223222835814E+04    0.53894E-01   -0.23976E-01  1024   0.116E+00    0.121E+00
DAV:   4    -0.223223352283E+04   -0.51647E-02   -0.15830E-01  1040   0.751E-01    0.608E-01
DAV:   5    -0.223223141599E+04    0.21068E-02   -0.37335E-02  1112   0.370E-01    0.301E-01
DAV:   6    -0.223223162658E+04   -0.21059E-03   -0.10609E-02   984   0.164E-01    0.179E-01
DAV:   7    -0.223223134051E+04    0.28607E-03   -0.16776E-03   896   0.891E-02    0.103E-01
DAV:   8    -0.223223133149E+04    0.90246E-05   -0.13356E-03   776   0.624E-02
   1 F= -.22322313E+04 E0= -.22322313E+04  d E =-.523329E-17

  free  energy   TOTEN  =     -2232.23133149 eV
  energy  without entropy=    -2232.23133149  energy(sigma->0) =    -2232.23133149
```

It has 2 electrons more than the nominal charges would give. It started from PET-MAD's structure, slightly shaken. In 14 steps F fell by 0.19 eV, E0 ended at −2232.2313 eV, and the largest force ended at 0.030 eV/Å. Its electrons are even in number, and this run had no unpaired spins. The relaxation and the second sampling of k took 54 min of wall time on 16 CPU cores.

Its atoms are O 1 to 35, Na 36 to 49, K 50 to 63, Ag 64 to 77, Hg 78 to 93 and Tl 94 to 107. These are the relaxed atoms nearest to the defect, and any others that moved far.

| Atom | From the defect (Å) | Offset x, y, z (Å) | Moved (Å) |
|---|---|---|---|
| Hg82 | 1.83 | −0.58 1.46 0.94 | 0.46 |
| Ag64 | 1.95 | −1.45 −1.23 0.42 | 0.36 |
| Ag70 | 2.26 | 0.74 −0.69 2.02 | 0.20 |
| Hg86 | 2.74 | 1.10 1.67 −1.88 | 0.14 |
| Na40 | 2.88 | −0.83 −0.39 −2.73 | 0.36 |
| K58 | 2.91 | 2.17 −1.56 −1.15 | 0.16 |
| O16 | 3.25 | −0.78 2.07 −2.38 | 0.20 |
| O33 | 3.54 | 2.74 −1.55 1.61 | 0.06 |
| O18 | 3.61 | 3.01 1.24 −1.55 | 0.15 |
| Tl97 | 3.67 | −0.51 −3.48 −1.04 | 0.15 |
| K57 | 3.72 | 3.50 0.83 0.96 | 0.19 |
| O7 | 3.84 | 0.24 −2.42 −2.97 | 0.09 |
| O10 | 3.89 | −1.01 3.59 1.09 | 0.24 |
| Hg84 | 3.89 | −2.66 0.11 2.84 | 0.35 |
| Hg88 | 5.51 | −2.65 −1.87 −4.46 | 0.38 |

VASP's levels round the last filled one were these, in eV.

```
 k-point     1 :       0.1880   -0.1880   -0.2920
  band No.  band energies     occupation
    462       1.5125      2.00000
    463       1.5369      2.00000
    464       1.7752      2.00000
    465       1.8409      2.00000
    466       1.9945      2.00000
    467       2.1287      2.00000
    468       3.0386      0.00000
    469       3.2222      0.00000
    470       3.3301      0.00000
    471       3.4643      0.00000
    472       3.5068      0.00000
    473       3.6302      0.00000
```

The mean potential at the atoms differs from the perfect cell's so that +0.022 eV is added to each, and the perfect cell's highest filled level, 2.113 eV, is taken away. The shares are from VASP's projections on the atoms.

| Band | Level (eV) | Filling | Atoms spanned | Largest shares |
|---|---|---|---|---|
| 467 | 0.04 | 1.00 | 43 | Hg84 8%, O13 4%, O4 3% |
| 468 | 0.95 | 0.00 | 50.7 | O11 4%, Ag68 4%, Hg87 4% |

E_defect − E_perfect = −2232.2313 − (−2239.5243) = 7.293 eV.

With the second sampling of k the same atoms gave this.

```
   1 F= -.22321819E+04 E0= -.22321819E+04  d E =-.807614E-15
```

There the difference is −2232.1819 − (−2239.3991) = 7.217 eV. The error bar is √(0.076² + 0.001²), which is rounded to 0.08 eV.

Against the pure elements, with E_F = 0, E_f = 7.293 + (−5.676) = 1.62 ± 0.08 eV. It becomes 1.62 + (−1.56) = 0.05 eV when fixed by the rival phases.

##### Its transition levels

Only charge 0 counts as a state of its own, so no level is found.

#### The O interstitial, from void 7

##### Charge 0

VASP printed this energy after each step of the relaxation, in eV, and then these last iterations.

```
   1 F= -.22456804E+04 E0= -.22456804E+04  d E =-.735361E-17  mag=    -0.0003
   1 F= -.22460518E+04 E0= -.22460518E+04  d E =-.224605E+04  mag=     0.0000
   2 F= -.22461391E+04 E0= -.22461391E+04  d E =-.224614E+04  mag=    -0.0000
   3 F= -.22461567E+04 E0= -.22461567E+04  d E =-.224616E+04  mag=    -0.0000
   4 F= -.22461642E+04 E0= -.22461642E+04  d E =-.224616E+04  mag=    -0.0000
   5 F= -.22461696E+04 E0= -.22461696E+04  d E =-.224617E+04  mag=    -0.0000
   6 F= -.22461730E+04 E0= -.22461730E+04  d E =-.224617E+04  mag=    -0.0000
   7 F= -.22461753E+04 E0= -.22461753E+04  d E =-.224618E+04  mag=    -0.0000
   8 F= -.22461769E+04 E0= -.22461769E+04  d E =-.224618E+04  mag=    -0.0000
   9 F= -.22461776E+04 E0= -.22461776E+04  d E =-.224618E+04  mag=    -0.0000
   1 F= -.22461770E+04 E0= -.22461770E+04  d E =-.294190E-27  mag=     0.0000
   1 F= -.22461413E+04 E0= -.22461413E+04  d E =-.835487E-30  mag=    -0.0000
   1 F= -.22461768E+04 E0= -.22461768E+04  d E =-.796590E-28  mag=    -0.0000

       N       E                     dE             d eps       ncg     rms          rms(c)
...
DAV:   5    -0.224617009236E+04    0.14628E-01   -0.79889E-01  1984   0.152E+00    0.146E+00
DAV:   6    -0.224617921088E+04   -0.91185E-02   -0.26646E-01  2272   0.877E-01    0.989E-01
DAV:   7    -0.224618007697E+04   -0.86609E-03   -0.48827E-02  2224   0.385E-01    0.616E-01
DAV:   8    -0.224617672076E+04    0.33562E-02   -0.15126E-02  2128   0.251E-01    0.244E-01
DAV:   9    -0.224617681605E+04   -0.95288E-04   -0.93565E-03  2032   0.143E-01    0.107E-01
DAV:  10    -0.224617678916E+04    0.26894E-04   -0.13561E-03  1680   0.666E-02
   1 F= -.22461768E+04 E0= -.22461768E+04  d E =-.796590E-28  mag=    -0.0000

  free  energy   TOTEN  =     -2246.17678916 eV
  energy  without entropy=    -2246.17678916  energy(sigma->0) =    -2246.17678916
```

It has 2 holes more than the nominal charges would give. It started from PET-MAD's structure, with the bonds round one or two ions bent to hold the extra charge, slightly shaken. In 13 steps F fell by 0.50 eV, E0 ended at −2246.1768 eV, and the largest force ended at 0.046 eV/Å. The cell's moment is 0.00 μB. The relaxation and the second sampling of k took 89 min of wall time on 16 CPU cores.

Its atoms are O 1 to 37, Na 38 to 51, K 52 to 65, Ag 66 to 79, Hg 80 to 95 and Tl 96 to 109. These are the relaxed atoms nearest to the defect, and any others that moved far or hold much spin, with the moments that VASP found in their spheres.

| Atom | From the defect (Å) | Offset x, y, z (Å) | Moved (Å) | Moment (μB) |
|---|---|---|---|---|
| O37 (the defect's) | 0.00 | 0.00 0.00 0.00 |  | 0.00 |
| Tl98 | 2.16 | −0.59 −1.45 1.49 | 0.23 | 0.00 |
| Ag66 | 2.25 | 2.08 −0.82 0.17 | 0.15 | 0.00 |
| Ag67 | 2.36 | −0.05 −1.30 −1.97 | 0.21 | 0.00 |
| K52 | 2.65 | −2.00 1.58 0.72 | 0.08 | 0.00 |
| K57 | 2.79 | 0.37 2.36 −1.44 | 0.23 | 0.00 |
| Hg86 | 2.88 | 1.19 1.08 2.39 | 0.08 | 0.00 |
| O16 | 3.23 | −2.67 −0.80 1.63 | 0.18 | 0.00 |
| O21 | 3.28 | 0.63 0.45 −3.19 | 0.18 | 0.00 |
| K53 | 3.48 | −3.20 −0.69 −1.17 | 0.07 | 0.00 |
| O1 | 3.55 | −2.22 2.04 −1.86 | 0.07 | 0.00 |
| Na42 | 3.83 | 2.83 0.41 −2.54 | 0.03 | 0.00 |
| O10 | 3.88 | 3.78 0.85 −0.13 | 0.19 | 0.00 |
| O9 | 3.92 | −1.01 −3.61 1.14 | 0.10 | 0.00 |

VASP's levels round the last filled one were these, in eV. The second spin's were the same.

```
 spin component 1
 k-point     1 :       0.1880   -0.1880   -0.2920
  band No.  band energies     occupation
    468       1.4941      1.00000
    469       1.5666      1.00000
    470       1.6408      1.00000
    471       1.8352      1.00000
    472       1.8935      1.00000
    473       2.0917      1.00000
    474       3.0922      0.00000
    475       3.1529      0.00000
    476       3.3205      0.00000
    477       3.4264      0.00000
    478       3.5892      0.00000
    479       3.6552      0.00000
```

The mean potential at the atoms differs from the perfect cell's so that −0.015 eV is added to each, and the perfect cell's highest filled level, 2.113 eV, is taken away. The shares are from VASP's projections on the atoms.

| Band | Level (eV) | Filling | Atoms spanned | Largest shares |
|---|---|---|---|---|
| 473 | −0.04 | 1.00 | 32.4 | O34 7%, Tl105 6%, Ag73 6% |
| 474 | 0.96 | 0.00 | 30.2 | O37 10%, Tl98 10%, O4 5% |

E_defect − E_perfect = −2246.1768 − (−2239.5243) = −6.653 eV.

With the second sampling of k the same atoms gave this.

```
   1 F= -.22461196E+04 E0= -.22461196E+04  d E =-.444413E-26  mag=    -0.0000
```

There the difference is −2246.1196 − (−2239.3991) = −6.720 eV. The error bar is √(0.068² + 0.002²), which is rounded to 0.07 eV.

Against the pure elements, with E_F = 0, E_f = −6.653 − (−5.676) = −0.98 ± 0.07 eV. It becomes −0.98 − (−1.56) = 0.59 eV when fixed by the rival phases.

Another start, from the atoms of charge −1, ended at nearly the same energy, in 70 min of wall time on 16 CPU cores.

```
1 F= -.22461755E+04 E0= -.22461755E+04  d E =-.114795E-26
```

##### Charge −1

VASP printed this energy after each step of the relaxation, in eV, and then these last iterations.

```
   1 F= -.22427745E+04 E0= -.22427729E+04  d E =-.311357E-02  mag=     0.9993
   1 F= -.22431011E+04 E0= -.22431011E+04  d E =-.224310E+04  mag=     1.0001
   2 F= -.22432087E+04 E0= -.22432087E+04  d E =-.224321E+04  mag=     1.0001
   3 F= -.22432511E+04 E0= -.22432511E+04  d E =-.224325E+04  mag=     1.0000
   4 F= -.22432665E+04 E0= -.22432665E+04  d E =-.224327E+04  mag=     1.0000
   5 F= -.22432731E+04 E0= -.22432731E+04  d E =-.224327E+04  mag=     1.0000
   6 F= -.22432783E+04 E0= -.22432783E+04  d E =-.224328E+04  mag=     1.0000
   7 F= -.22432838E+04 E0= -.22432838E+04  d E =-.224328E+04  mag=     1.0000
   8 F= -.22432879E+04 E0= -.22432879E+04  d E =-.224329E+04  mag=     1.0000
   9 F= -.22432902E+04 E0= -.22432902E+04  d E =-.224329E+04  mag=     1.0000
  10 F= -.22432888E+04 E0= -.22432888E+04  d E =-.224329E+04  mag=     1.0000
  11 F= -.22433037E+04 E0= -.22433037E+04  d E =-.224330E+04  mag=     1.0000
  12 F= -.22433134E+04 E0= -.22433134E+04  d E =-.224331E+04  mag=     1.0000
  13 F= -.22433225E+04 E0= -.22433225E+04  d E =-.224332E+04  mag=     1.0001
  14 F= -.22433298E+04 E0= -.22433298E+04  d E =-.224333E+04  mag=     1.0000
  15 F= -.22432961E+04 E0= -.22432961E+04  d E =-.224330E+04  mag=     1.0000
  16 F= -.22433364E+04 E0= -.22433364E+04  d E =-.224334E+04  mag=     0.9999
  17 F= -.22433246E+04 E0= -.22433246E+04  d E =-.224332E+04  mag=     1.0000
  18 F= -.22433398E+04 E0= -.22433398E+04  d E =-.224334E+04  mag=     1.0000
   1 F= -.22433415E+04 E0= -.22433415E+04  d E =-.645770E-18  mag=     1.0000
   1 F= -.22432312E+04 E0= -.22432312E+04  d E =-.768130E-13  mag=     1.0000
   1 F= -.22433424E+04 E0= -.22433424E+04  d E =-.128081E-19  mag=     1.0000

       N       E                     dE             d eps       ncg     rms          rms(c)
...
DAV:   8    -0.224335586263E+04   -0.36686E-02   -0.27249E-01  2152   0.859E-01    0.102E+00
DAV:   9    -0.224334797769E+04    0.78849E-02   -0.49790E-02  2480   0.446E-01    0.662E-01
DAV:  10    -0.224334347776E+04    0.44999E-02   -0.56191E-02  2224   0.367E-01    0.323E-01
DAV:  11    -0.224334329439E+04    0.18336E-03   -0.12611E-02  2240   0.195E-01    0.256E-01
DAV:  12    -0.224334248693E+04    0.80746E-03   -0.67620E-03  2144   0.140E-01    0.107E-01
DAV:  13    -0.224334242159E+04    0.65342E-04   -0.20929E-03  1808   0.722E-02
   1 F= -.22433424E+04 E0= -.22433424E+04  d E =-.128081E-19  mag=     1.0000

  free  energy   TOTEN  =     -2243.34242159 eV
  energy  without entropy=    -2243.34242159  energy(sigma->0) =    -2243.34242159
```

It has 1 hole more than the nominal charges would give. It started from PET-MAD's structure, with the bonds round one or two ions bent to hold the extra charge, slightly shaken. In 22 steps F fell by 0.57 eV, E0 ended at −2243.3424 eV, and the largest force ended at 0.036 eV/Å. The cell's moment is 1.00 μB. The relaxation and the second sampling of k took 94 min of wall time on 16 CPU cores.

Its atoms are O 1 to 37, Na 38 to 51, K 52 to 65, Ag 66 to 79, Hg 80 to 95 and Tl 96 to 109. These are the relaxed atoms nearest to the defect, and any others that moved far or hold much spin, with the moments that VASP found in their spheres.

| Atom | From the defect (Å) | Offset x, y, z (Å) | Moved (Å) | Moment (μB) |
|---|---|---|---|---|
| O37 (the defect's) | 0.00 | 0.00 0.00 0.00 |  | 0.18 |
| Ag66 | 2.19 | 1.45 −1.60 −0.38 | 0.17 | 0.05 |
| Hg86 | 2.23 | 0.74 0.29 2.09 | 0.18 | 0.00 |
| K52 | 2.58 | −2.43 0.82 0.23 | 0.07 | 0.00 |
| Tl98 | 2.61 | −1.01 −2.26 0.83 | 0.04 | 0.13 |
| K57 | 2.66 | −0.18 1.67 −2.06 | 0.04 | 0.01 |
| Hg84 | 3.12 | 2.55 1.80 0.01 | 0.08 | 0.00 |
| Ag67 | 3.24 | −0.56 −2.17 −2.34 | 0.12 | 0.01 |
| O10 | 3.32 | 3.26 −0.01 −0.67 | 0.20 | 0.00 |
| O21 | 3.59 | 0.06 −0.44 −3.57 | 0.09 | 0.01 |
| O16 | 3.64 | −3.10 −1.59 1.03 | 0.03 | 0.08 |
| Na42 | 3.77 | 2.27 −0.39 −2.98 | 0.06 | 0.00 |
| O1 | 3.84 | −2.76 1.23 −2.36 | 0.10 | 0.00 |
| Ag69 | 3.88 | −1.19 2.44 2.77 | 0.05 | 0.00 |

VASP's levels round the last filled one were these, in eV.

```
 spin component 1
 k-point     1 :       0.1880   -0.1880   -0.2920
  band No.  band energies     occupation
    469       1.5086      1.00000
    470       1.7188      1.00000
    471       1.8364      1.00000
    472       1.9760      1.00000
    473       2.2091      1.00000
    474       2.4077      1.00000
    475       3.1477      0.00000
    476       3.2969      0.00000
    477       3.4076      0.00000
    478       3.5655      0.00000
    479       3.6345      0.00000
    480       3.7772      0.00000
 spin component 2
 k-point     1 :       0.1880   -0.1880   -0.2920
  band No.  band energies     occupation
    468       1.4775      1.00000
    469       1.5350      1.00000
    470       1.7406      1.00000
    471       1.8541      1.00000
    472       2.0083      1.00000
    473       2.2317      1.00000
    474       2.7175      0.00000
    475       3.1591      0.00000
    476       3.3075      0.00000
    477       3.4172      0.00000
    478       3.5861      0.00000
    479       3.6529      0.00000
```

The mean potential at the atoms differs from the perfect cell's so that −0.018 eV is added to each, and the perfect cell's highest filled level, 2.113 eV, is taken away. The shares are from VASP's projections on the atoms.

| Spin | Band | Level (eV) | Filling | Atoms spanned | Largest shares |
|---|---|---|---|---|---|
| up | 474 | 0.28 | 1.00 | 17.4 | Tl98 16%, O37 10%, Ag66 8% |
| up | 475 | 1.02 | 0.00 | 41 | Tl104 6%, Ag77 5%, Ag79 5% |
| down | 473 | 0.10 | 1.00 | 27.3 | Hg86 10%, O37 7%, O34 6% |
| down | 474 | 0.59 | 0.00 | 15.4 | Tl98 16%, O37 14%, Ag66 7% |

VASP's potentials at the atoms were these, in eV.

```
       1 -76.0386       2 -76.0212       3 -75.8036       4 -75.0567       5 -75.4490
       6 -74.8384       7 -75.8805       8 -76.3712       9 -75.4440      10 -76.3724
      11 -76.0665      12 -75.7449      13 -75.0120      14 -75.5705      15 -75.3965
      16 -75.1893      17 -75.7242      18 -75.4731      19 -76.0556      20 -75.8635
      21 -75.8442      22 -74.9810      23 -75.2892      24 -74.8703      25 -75.7432
      26 -76.2653      27 -75.4446      28 -76.6373      29 -76.1402      30 -75.8109
      31 -75.0622      32 -75.6181      33 -75.4017      34 -75.0039      35 -75.7404
      36 -75.5667      37 -75.6174      38 -50.2332      39 -50.5206      40 -50.3995
      41 -50.1870      42 -51.0947      43 -50.5663      44 -50.3973      45 -50.2863
      46 -50.6548      47 -50.3246      48 -50.1729      49 -51.0638      50 -50.5082
      51 -50.3089      52 -14.4113      53 -14.5802      54 -14.1416      55 -14.2506
      56 -14.4121      57 -13.5223      58 -15.1784      59 -14.9299      60 -14.5303
      61 -14.1403      62 -14.2287      63 -14.4712      64 -14.0308      65 -15.1648
      66 -81.3214      67 -81.3459      68 -80.9975      69 -81.4898      70 -81.7739
      71 -81.3894      72 -81.2008      73 -81.5349      74 -81.3940      75 -81.1620
      76 -81.5553      77 -81.9778      78 -81.4655      79 -81.3944      80 -47.0511
      81 -46.6191      82 -46.0535      83 -46.0113      84 -46.7364      85 -46.2429
      86 -46.0221      87 -46.3574      88 -46.9983      89 -46.6183      90 -46.1964
      91 -46.0773      92 -46.9130      93 -46.2369      94 -46.4430      95 -46.2246
      96 -92.3732      97 -92.6554      98 -92.2060      99 -92.2205     100 -92.2211
     101 -92.5745     102 -92.1664     103 -92.3777     104 -92.8160     105 -92.3286
     106 -92.1093     107 -92.2035     108 -92.5104     109 -92.1800
```

The point-charge model gives +0.103 eV for the images. Beyond 6.47 Å the 51 far atoms' potentials differ from the model's by −0.030 V, with a scatter of 0.047 V. So E_corr = 0.103 − (−1)(−0.030) = +0.073 eV.

E_defect − E_perfect = −2243.3424 − (−2239.5243) = −3.818 eV.

With the second sampling of k the same atoms gave this.

```
   1 F= -.22432667E+04 E0= -.22432667E+04  d E =-.127974E-24  mag=     1.0000
```

There the difference is −2243.2667 − (−2239.3991) = −3.868 eV. The error bar is √(0.049² + 0.047² + 0.001²), which is rounded to 0.07 eV.

Against the pure elements, with E_F = 0, E_f = −3.818 + (0.073) − (−5.676) + (−1)(1.947) = −0.02 ± 0.07 eV. It becomes −0.02 − (−1.56) = 1.55 eV when fixed by the rival phases.

##### Charge −1, another start, from the atoms of charge 0

VASP printed this energy after each step of the relaxation, in eV, and then these last iterations.

```
   1 F= -.22430765E+04 E0= -.22430746E+04  d E =-.381352E-02  mag=     0.9991
   1 F= -.22431656E+04 E0= -.22431656E+04  d E =-.224317E+04  mag=     1.0000
   2 F= -.22432099E+04 E0= -.22432099E+04  d E =-.224321E+04  mag=     1.0000
   3 F= -.22432361E+04 E0= -.22432361E+04  d E =-.224324E+04  mag=     1.0000
   4 F= -.22432452E+04 E0= -.22432452E+04  d E =-.224325E+04  mag=     1.0000
   5 F= -.22432487E+04 E0= -.22432487E+04  d E =-.224325E+04  mag=     1.0000
   6 F= -.22432505E+04 E0= -.22432505E+04  d E =-.224325E+04  mag=     1.0000
   1 F= -.22432517E+04 E0= -.22432517E+04  d E =-.136765E-21  mag=     1.0000
   1 F= -.22431233E+04 E0= -.22431233E+04  d E =-.163506E-24  mag=     1.0019
   1 F= -.22432524E+04 E0= -.22432524E+04  d E =-.129825E-21  mag=     1.0000
   1 F= -.22432539E+04 E0= -.22432539E+04  d E =-.529099E-22  mag=     1.0000
   1 F= -.22432542E+04 E0= -.22432542E+04  d E =-.362265E-24  mag=     1.0000
   1 F= -.22432571E+04 E0= -.22432571E+04  d E =-.359633E-25  mag=     1.0000
   1 F= -.22432571E+04 E0= -.22432571E+04  d E =-.336102E-34  mag=     1.0000

       N       E                     dE             d eps       ncg     rms          rms(c)
...
DAV:   6    -0.224327507960E+04    0.12710E-01   -0.29634E-01  2264   0.921E-01    0.908E-01
DAV:   7    -0.224326325806E+04    0.11822E-01   -0.43610E-02  2264   0.449E-01    0.485E-01
DAV:   8    -0.224325900708E+04    0.42510E-02   -0.33057E-02  2360   0.372E-01    0.280E-01
DAV:   9    -0.224325764938E+04    0.13577E-02   -0.97133E-03  2248   0.223E-01    0.204E-01
DAV:  10    -0.224325707899E+04    0.57039E-03   -0.40935E-03  2008   0.114E-01    0.135E-01
DAV:  11    -0.224325706077E+04    0.18223E-04   -0.20327E-03  1784   0.738E-02
   1 F= -.22432571E+04 E0= -.22432571E+04  d E =-.336102E-34  mag=     1.0000

  free  energy   TOTEN  =     -2243.25706077 eV
  energy  without entropy=    -2243.25706077  energy(sigma->0) =    -2243.25706077
```

It has 1 hole more than the nominal charges would give. It started from an earlier relaxed structure of charge 0, whose atoms had ended in other places. In 14 steps F fell by 0.18 eV, E0 ended at −2243.2571 eV, and the largest force ended at 0.080 eV/Å. The cell's moment is 1.00 μB. The relaxation and the second sampling of k took 96 min of wall time on 16 CPU cores.

Its atoms are O 1 to 37, Na 38 to 51, K 52 to 65, Ag 66 to 79, Hg 80 to 95 and Tl 96 to 109. These are the relaxed atoms nearest to the defect, and any others that moved far or hold much spin, with the moments that VASP found in their spheres.

| Atom | From the defect (Å) | Offset x, y, z (Å) | Moved (Å) | Moment (μB) |
|---|---|---|---|---|
| O37 (the defect's) | 0.00 | 0.00 0.00 0.00 |  | 0.24 |
| Ag66 | 2.25 | 1.90 −1.18 0.25 | 0.15 | 0.02 |
| Ag67 | 2.36 | −0.19 −1.52 −1.79 | 0.18 | 0.00 |
| Tl98 | 2.37 | −0.66 −1.75 1.46 | 0.14 | 0.12 |
| K52 | 2.59 | −2.13 1.30 0.69 | 0.08 | 0.00 |
| Hg86 | 2.67 | 1.01 0.77 2.35 | 0.12 | 0.00 |
| K57 | 2.67 | 0.19 2.17 −1.55 | 0.08 | 0.01 |
| O21 | 3.22 | 0.45 0.17 −3.19 | 0.21 | 0.01 |
| O16 | 3.38 | −2.77 −1.08 1.60 | 0.10 | 0.03 |
| O1 | 3.53 | −2.40 1.77 −1.88 | 0.12 | 0.00 |
| Na42 | 3.59 | 2.62 0.14 −2.46 | 0.11 | 0.00 |
| O10 | 3.66 | 3.62 0.53 −0.14 | 0.17 | 0.00 |
| K53 | 3.69 | −3.36 −0.98 −1.16 | 0.08 | 0.00 |
| Hg84 | 3.83 | 2.97 2.35 0.54 | 0.04 | 0.00 |

VASP's levels round the last filled one were these, in eV.

```
 spin component 1
 k-point     1 :       0.1880   -0.1880   -0.2920
  band No.  band energies     occupation
    469       1.5185      1.00000
    470       1.6151      1.00000
    471       1.8313      1.00000
    472       1.8944      1.00000
    473       2.0827      1.00000
    474       2.6591      1.00000
    475       3.1342      0.00000
    476       3.2786      0.00000
    477       3.3808      0.00000
    478       3.5341      0.00000
    479       3.6165      0.00000
    480       3.7421      0.00000
 spin component 2
 k-point     1 :       0.1880   -0.1880   -0.2920
  band No.  band energies     occupation
    468       1.4918      1.00000
    469       1.5848      1.00000
    470       1.6757      1.00000
    471       1.8496      1.00000
    472       1.9321      1.00000
    473       2.0951      1.00000
    474       3.0248      0.00000
    475       3.1455      0.00000
    476       3.2943      0.00000
    477       3.3993      0.00000
    478       3.5706      0.00000
    479       3.6431      0.00000
```

The mean potential at the atoms differs from the perfect cell's so that −0.021 eV is added to each, and the perfect cell's highest filled level, 2.113 eV, is taken away. The shares are from VASP's projections on the atoms.

| Spin | Band | Level (eV) | Filling | Atoms spanned | Largest shares |
|---|---|---|---|---|---|
| up | 474 | 0.53 | 1.00 | 15 | Tl98 17%, O37 14%, O4 8% |
| up | 475 | 1.00 | 0.00 | 44.1 | Tl104 6%, Ag79 5%, Ag77 4% |
| down | 473 | −0.04 | 1.00 | 33.4 | O34 8%, Tl105 6%, Ag73 5% |
| down | 474 | 0.89 | 0.00 | 17.2 | O37 18%, Tl98 12%, O4 6% |

VASP's potentials at the atoms were these, in eV.

```
       1 -76.0121       2 -75.9679       3 -75.8332       4 -75.0639       5 -75.3892
       6 -74.8288       7 -75.8289       8 -76.3752       9 -75.5515      10 -76.4435
      11 -76.1171      12 -75.7896      13 -74.9902      14 -75.5823      15 -75.3901
      16 -75.0423      17 -75.7091      18 -75.4864      19 -76.0423      20 -75.9408
      21 -75.7096      22 -74.9668      23 -75.3277      24 -74.8515      25 -75.8167
      26 -76.2757      27 -75.4519      28 -76.6614      29 -76.1665      30 -75.7274
      31 -75.0225      32 -75.6536      33 -75.3885      34 -75.0586      35 -75.7477
      36 -75.5182      37 -75.5856      38 -50.2421      39 -50.5768      40 -50.3516
      41 -50.1788      42 -51.0863      43 -50.5201      44 -50.3282      45 -50.2465
      46 -50.5829      47 -50.3366      48 -50.0543      49 -51.0664      50 -50.5378
      51 -50.3465      52 -14.4361      53 -14.6031      54 -14.1107      55 -14.2524
      56 -14.4479      57 -13.5700      58 -15.2218      59 -14.9281      60 -14.5737
      61 -14.1629      62 -14.1745      63 -14.4391      64 -14.0120      65 -15.1956
      66 -81.1294      67 -81.0083      68 -81.0487      69 -81.5182      70 -81.8335
      71 -81.4279      72 -81.2618      73 -81.5338      74 -81.3893      75 -81.1580
      76 -81.5525      77 -81.9623      78 -81.4163      79 -81.3585      80 -47.0443
      81 -46.5972      82 -46.1563      83 -46.0708      84 -46.8673      85 -46.2515
      86 -46.2009      87 -46.3194      88 -46.9930      89 -46.6334      90 -46.1721
      91 -46.0842      92 -46.9578      93 -46.2575      94 -46.4297      95 -46.2929
      96 -92.3523      97 -92.7183      98 -92.0987      99 -92.1431     100 -92.2199
     101 -92.5896     102 -92.1202     103 -92.3477     104 -92.7934     105 -92.3286
     106 -92.1340     107 -92.1439     108 -92.5527     109 -92.1573
```

The point-charge model gives +0.103 eV for the images. Beyond 6.47 Å the 49 far atoms' potentials differ from the model's by −0.026 V, with a scatter of 0.030 V. So E_corr = 0.103 − (−1)(−0.026) = +0.077 eV.

E_defect − E_perfect = −2243.2571 − (−2239.5243) = −3.733 eV.

With the second sampling of k the same atoms gave this.

```
   1 F= -.22431809E+04 E0= -.22431809E+04  d E =-.970122E-18  mag=     1.0000
```

There the difference is −2243.1809 − (−2239.3991) = −3.782 eV. The error bar is √(0.049² + 0.030² + 0.004²), which is rounded to 0.06 eV.

Against the pure elements, with E_F = 0, E_f = −3.733 + (0.077) − (−5.676) + (−1)(1.947) = 0.07 ± 0.06 eV. It becomes 0.07 − (−1.56) = 1.64 eV when fixed by the rival phases. The first start shown for this charge has a formation energy lower by 0.090 eV, and that one counts.

##### Charge −2

VASP printed this energy after each step of the relaxation, in eV, and then these last iterations.

```
   1 F= -.22397488E+04 E0= -.22397405E+04  d E =-.165991E-01
   1 F= -.22400645E+04 E0= -.22400615E+04  d E =-.224006E+04
   2 F= -.22402728E+04 E0= -.22402728E+04  d E =-.224027E+04
   3 F= -.22404027E+04 E0= -.22404027E+04  d E =-.224040E+04
   4 F= -.22405114E+04 E0= -.22405114E+04  d E =-.224051E+04
   5 F= -.22405978E+04 E0= -.22405978E+04  d E =-.224060E+04
   6 F= -.22406548E+04 E0= -.22406548E+04  d E =-.224065E+04
   7 F= -.22407269E+04 E0= -.22407269E+04  d E =-.224073E+04
   8 F= -.22407970E+04 E0= -.22407970E+04  d E =-.224080E+04
   9 F= -.22408734E+04 E0= -.22408734E+04  d E =-.224087E+04
  10 F= -.22409122E+04 E0= -.22409122E+04  d E =-.224091E+04
  11 F= -.22409124E+04 E0= -.22409124E+04  d E =-.224091E+04
  12 F= -.22409582E+04 E0= -.22409582E+04  d E =-.224096E+04
  13 F= -.22409668E+04 E0= -.22409668E+04  d E =-.224097E+04
  14 F= -.22409762E+04 E0= -.22409762E+04  d E =-.224098E+04
  15 F= -.22409823E+04 E0= -.22409823E+04  d E =-.224098E+04
  16 F= -.22409836E+04 E0= -.22409836E+04  d E =-.224098E+04
  17 F= -.22409882E+04 E0= -.22409882E+04  d E =-.224099E+04
  18 F= -.22409891E+04 E0= -.22409891E+04  d E =-.224099E+04
   1 F= -.22409900E+04 E0= -.22409900E+04  d E =-.117613E-27
   1 F= -.22409406E+04 E0= -.22409406E+04  d E =-.728023E-29
   1 F= -.22409906E+04 E0= -.22409906E+04  d E =-.566250E-28

       N       E                     dE             d eps       ncg     rms          rms(c)
...
DAV:   6    -0.224100999070E+04   -0.24095E-01   -0.61737E-01  1104   0.119E+00    0.152E+00
DAV:   7    -0.224099566998E+04    0.14321E-01   -0.98320E-02  1200   0.604E-01    0.838E-01
DAV:   8    -0.224099175168E+04    0.39183E-02   -0.64002E-02  1112   0.479E-01    0.409E-01
DAV:   9    -0.224099081463E+04    0.93704E-03   -0.13614E-02  1144   0.228E-01    0.194E-01
DAV:  10    -0.224099058701E+04    0.22762E-03   -0.48685E-03  1016   0.114E-01    0.121E-01
DAV:  11    -0.224099056271E+04    0.24299E-04   -0.19319E-03   856   0.710E-02
   1 F= -.22409906E+04 E0= -.22409906E+04  d E =-.566250E-28

  free  energy   TOTEN  =     -2240.99056271 eV
  energy  without entropy=    -2240.99056271  energy(sigma->0) =    -2240.99056271
```

At this charge every ion could keep its nominal one. It started from PET-MAD's structure, slightly shaken. In 22 steps F fell by 1.24 eV, E0 ended at −2240.9906 eV, and the largest force ended at 0.021 eV/Å. Its electrons are even in number, and this run had no unpaired spins. The relaxation and the second sampling of k took 44 min of wall time on 16 CPU cores.

Its atoms are O 1 to 37, Na 38 to 51, K 52 to 65, Ag 66 to 79, Hg 80 to 95 and Tl 96 to 109. These are the relaxed atoms nearest to the defect, and any others that moved far.

| Atom | From the defect (Å) | Offset x, y, z (Å) | Moved (Å) |
|---|---|---|---|
| O37 (the defect's) | 0.00 | 0.00 0.00 0.00 |  |
| Hg86 | 2.19 | 0.32 −0.36 2.14 | 0.21 |
| Ag66 | 2.29 | 0.96 −2.06 −0.34 | 0.26 |
| Hg84 | 2.43 | 2.11 1.20 0.01 | 0.13 |
| K57 | 2.56 | −0.63 1.14 −2.20 | 0.21 |
| K52 | 2.63 | −2.62 0.09 0.23 | 0.31 |
| O10 | 3.09 | 2.97 −0.60 −0.62 | 0.37 |
| Tl98 | 3.41 | −1.40 −2.98 0.89 | 0.06 |
| Tl108 | 3.48 | −0.70 3.31 0.81 | 0.09 |
| Na42 | 3.57 | 1.80 −0.99 −2.93 | 0.13 |
| O11 | 3.62 | 1.67 3.17 0.49 | 0.08 |
| O21 | 3.69 | −0.41 −1.12 −3.49 | 0.07 |
| Ag69 | 3.73 | −1.62 1.79 2.85 | 0.08 |
| Ag67 | 3.78 | −0.99 −2.86 −2.27 | 0.08 |

VASP's levels round the last filled one were these, in eV.

```
 k-point     1 :       0.1880   -0.1880   -0.2920
  band No.  band energies     occupation
    469       1.5269      2.00000
    470       1.7567      2.00000
    471       1.8384      2.00000
    472       1.9900      2.00000
    473       2.2527      2.00000
    474       2.3061      2.00000
    475       3.1223      0.00000
    476       3.2865      0.00000
    477       3.3819      0.00000
    478       3.5754      0.00000
    479       3.6204      0.00000
    480       3.7399      0.00000
```

The mean potential at the atoms differs from the perfect cell's so that −0.028 eV is added to each, and the perfect cell's highest filled level, 2.113 eV, is taken away. The shares are from VASP's projections on the atoms.

| Band | Level (eV) | Filling | Atoms spanned | Largest shares |
|---|---|---|---|---|
| 473 | 0.11 | 1.00 | 28.6 | Hg86 9%, O37 8%, Ag70 5% |
| 474 | 0.17 | 1.00 | 22.5 | O37 10%, Tl98 10%, Ag66 10% |
| 475 | 0.98 | 0.00 | 42.5 | Tl104 6%, Ag79 5%, Ag77 5% |

VASP's potentials at the atoms were these, in eV.

```
       1 -76.0804       2 -76.0154       3 -75.8322       4 -74.8896       5 -75.3637
       6 -74.8087       7 -75.8624       8 -76.3514       9 -75.3910      10 -76.0870
      11 -75.8810      12 -75.7727      13 -75.0424      14 -75.6164      15 -75.4061
      16 -74.9462      17 -75.7132      18 -75.4776      19 -76.0554      20 -75.8779
      21 -75.8505      22 -74.9734      23 -75.2890      24 -74.8961      25 -75.7576
      26 -76.2913      27 -75.3735      28 -76.5881      29 -76.1187      30 -75.8341
      31 -74.9918      32 -75.6210      33 -75.4125      34 -75.0034      35 -75.7708
      36 -75.5685      37 -75.1721      38 -50.2592      39 -50.5208      40 -50.3977
      41 -50.2608      42 -51.1187      43 -50.6182      44 -50.3770      45 -50.3717
      46 -50.6781      47 -50.3459      48 -50.2798      49 -51.0962      50 -50.5367
      51 -50.3142      52 -14.4233      53 -14.5630      54 -14.0903      55 -14.2926
      56 -14.4386      57 -13.2783      58 -15.0643      59 -14.8198      60 -14.5015
      61 -14.1989      62 -14.4124      63 -14.4389      64 -14.0989      65 -15.2208
      66 -81.0276      67 -81.3559      68 -81.0105      69 -81.5268      70 -81.8045
      71 -81.3896      72 -81.2020      73 -81.5441      74 -81.4278      75 -81.1785
      76 -81.5933      77 -81.9733      78 -81.4692      79 -81.3251      80 -47.0904
      81 -46.6771      82 -46.0836      83 -46.1152      84 -46.2277      85 -46.2606
      86 -46.0672      87 -46.3617      88 -46.9600      89 -46.6642      90 -46.2048
      91 -46.1075      92 -46.8916      93 -46.2715      94 -46.4673      95 -46.2412
      96 -92.3830      97 -92.7070      98 -92.0568      99 -92.1633     100 -92.2560
     101 -92.5919     102 -92.1417     103 -92.3783     104 -92.8219     105 -92.3286
     106 -92.1362     107 -92.2604     108 -92.4446     109 -92.1997
```

The point-charge model gives +0.412 eV for the images. Beyond 6.47 Å the 49 far atoms' potentials differ from the model's by −0.047 V, with a scatter of 0.045 V. So E_corr = 0.412 − (−2)(−0.047) = +0.317 eV.

E_defect − E_perfect = −2240.9906 − (−2239.5243) = −1.466 eV.

With the second sampling of k the same atoms gave this.

```
   1 F= -.22408798E+04 E0= -.22408798E+04  d E =-.908963E-21
```

There the difference is −2240.8798 − (−2239.3991) = −1.481 eV. The error bar is √(0.014² + 0.091² + 0.001²), which is rounded to 0.09 eV.

Against the pure elements, with E_F = 0, E_f = −1.466 + (0.317) − (−5.676) + (−2)(1.947) = 0.63 ± 0.09 eV. It becomes 0.63 − (−1.56) = 2.20 eV when fixed by the rival phases.

##### Its transition levels

Its lowest states cross where E_F = (0.63 − (−0.98))/2 = 0.80 eV, from 0 to −2.

### All the formation energies

| Defect | Charge | fixed by the rival phases (eV) | Error bar (eV) |
|---|---|---|---|
| K vacancy | −1 | 1.06 | 0.03 |
| K interstitial | +1 | −0.17 | 0.07 |
| K interstitial | 0 | 0.70 | 0.01 |
| K interstitial | −1 | 1.60 | 0.22 |
| K-on-Na antisite | +2 | 0.59 | 0.28 |
| K-on-Na antisite | 0 | 0.28 | 0.02 |
| K-on-Tl antisite | 0 | 0.13 | 0.01 |
| K-on-Ag antisite | +2 | 0.16 | 0.18 |
| K-on-Ag antisite | 0 | −0.08 | 0.02 |
| K-on-Hg antisite | +1 | −0.47 | 0.04 |
| Na vacancy | −1 | 1.34 | 0.05 |
| Na interstitial | +1 | −0.15 | 0.05 |
| Na-on-K antisite | +2 | 0.18 | 0.28 |
| Na-on-K antisite | 0 | −0.05 | 0.01 |
| Na-on-Tl antisite | 0 | 0.36 | 0.01 |
| Na-on-Ag antisite | +2 | 0.36 | 0.14 |
| Na-on-Ag antisite | 0 | −0.07 | 0.01 |
| Na-on-Hg antisite | +2 | 0.31 | 0.28 |
| Na-on-Hg antisite | +1 | −0.13 | 0.07 |
| Na-on-Hg antisite | 0 | 0.31 | 0.01 |
| Na-on-Hg antisite | −1 | 0.91 | 0.05 |
| Tl vacancy | −1 | 1.22 | 0.06 |
| Tl interstitial | +1 | 0.32 | 0.06 |
| Tl-on-K antisite | 0 | 0.08 | 0.08 |
| Tl-on-Na antisite | 0 | 0.60 | 0.01 |
| Tl-on-Ag antisite | +2 | −0.20 | 0.11 |
| Tl-on-Ag antisite | 0 | 0.20 | 0.01 |
| Tl-on-Hg antisite | +1 | −0.41 | 0.03 |
| Ag vacancy | +1 | 1.21 | 0.11 |
| Ag vacancy | −1 | 0.53 | 0.04 |
| Ag interstitial | +1 | 0.03 | 0.04 |
| Ag-on-K antisite | 0 | 0.47 | 0.01 |
| Ag-on-Na antisite | 0 | 0.69 | 0.02 |
| Ag-on-Tl antisite | 0 | 0.94 | 0.08 |
| Ag-on-Tl antisite | −1 | 1.73 | 0.07 |
| Ag-on-Tl antisite | −2 | 2.66 | 0.10 |
| Ag-on-Hg antisite | −1 | 0.65 | 0.03 |
| Hg vacancy | 0 | 0.19 | 0.02 |
| Hg interstitial | +2 | 0.04 | 0.10 |
| Hg interstitial | +1 | 0.26 | 0.06 |
| Hg interstitial | 0 | 0.54 | 0.01 |
| Hg-on-K antisite | −1 | 0.82 | 0.09 |
| Hg-on-Na antisite | +1 | 0.10 | 0.04 |
| Hg-on-Na antisite | −1 | 1.62 | 0.06 |
| Hg-on-Tl antisite | −1 | 0.82 | 0.03 |
| Hg-on-Ag antisite | +1 | −0.53 | 0.03 |
| Hg-on-Ag antisite | 0 | 0.21 | 0.01 |
| Hg-on-Ag antisite | −1 | 0.85 | 0.06 |
| O vacancy | 0 | 0.05 | 0.08 |
| O interstitial | 0 | 0.59 | 0.07 |
| O interstitial | −1 | 1.55 | 0.07 |
| O interstitial | −2 | 2.20 | 0.09 |

These are for a Fermi level at the valence band's top, and each grows by its charge times the Fermi level.

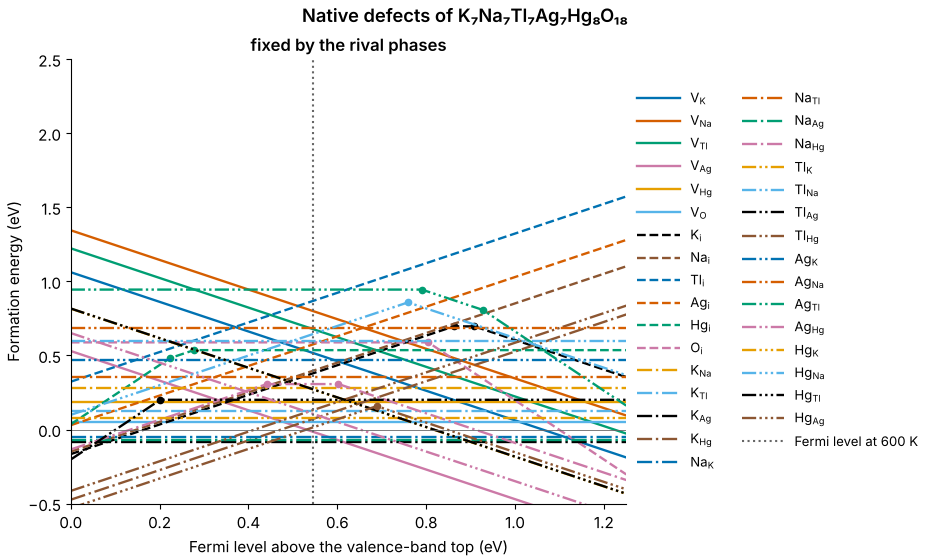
Each defect's formation energy against the Fermi level, in the lowest of the charge states that gave an energy, at the chemical potentials that the neighbouring phases fix. A line's slope is the charge, and a dot is a transition level. Vacancies (V) are solid, interstitials (i) dashed and antisites dash-dotted. The dotted line is the Fermi level at which the undoped crystal is neutral at 600 K. Lines above 2.5 eV or below −0.5 eV are cut off.

| Defect | Transition levels (eV above the valence band's top) |
|---|---|
| K vacancy | −1 throughout, of the charges tried |
| K interstitial | (+1/0) at 0.86 ± 0.07; (0/−1) at 0.91 ± 0.21 |
| K-on-Na antisite | 0 throughout, of the charges tried |
| K-on-Tl antisite | 0 throughout, of the charges tried |
| K-on-Ag antisite | 0 throughout, of the charges tried |
| K-on-Hg antisite | +1 throughout, of the charges tried |
| Na vacancy | −1 throughout, of the charges tried |
| Na interstitial | +1 throughout, of the charges tried |
| Na-on-K antisite | 0 throughout, of the charges tried |
| Na-on-Tl antisite | 0 throughout, of the charges tried |
| Na-on-Ag antisite | 0 throughout, of the charges tried |
| Na-on-Hg antisite | (+1/0) at 0.44 ± 0.07; (0/−1) at 0.60 ± 0.05 |
| Tl vacancy | −1 throughout, of the charges tried |
| Tl interstitial | +1 throughout, of the charges tried |
| Tl-on-K antisite | 0 throughout, of the charges tried |
| Tl-on-Na antisite | 0 throughout, of the charges tried |
| Tl-on-Ag antisite | (+2/0) at 0.20 ± 0.06 |
| Tl-on-Hg antisite | +1 throughout, of the charges tried |
| Ag vacancy | −1 throughout, of the charges tried |
| Ag interstitial | +1 throughout, of the charges tried |
| Ag-on-K antisite | 0 throughout, of the charges tried |
| Ag-on-Na antisite | 0 throughout, of the charges tried |
| Ag-on-Tl antisite | (0/−1) at 0.79 ± 0.03; (−1/−2) at 0.93 ± 0.09 |
| Ag-on-Hg antisite | −1 throughout, of the charges tried |
| Hg vacancy | 0 throughout, of the charges tried |
| Hg interstitial | (+2/+1) at 0.22 ± 0.11; (+1/0) at 0.28 ± 0.06 |
| Hg-on-K antisite | −1 throughout, of the charges tried |
| Hg-on-Na antisite | (+1/−1) at 0.76 ± 0.04 |
| Hg-on-Tl antisite | −1 throughout, of the charges tried |
| Hg-on-Ag antisite | (+1/−1) at 0.69 ± 0.03 |
| O vacancy | 0 throughout, of the charges tried |
| O interstitial | (0/−2) at 0.80 ± 0.05 |

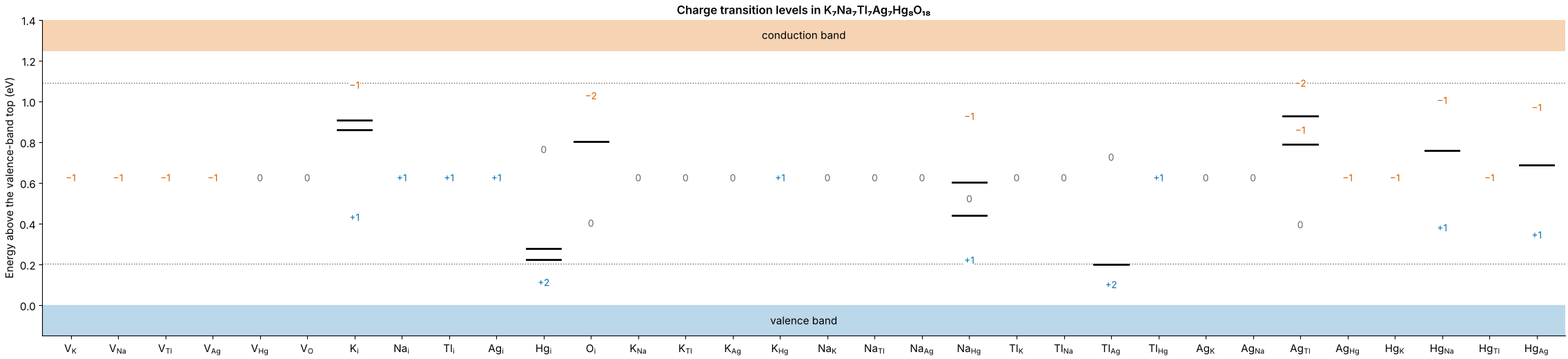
Each defect's transition levels in the gap, as black bars, with the charge that it takes for a Fermi level between them. Only some charges were tried, so a level can be missing, most of all for a dear defect. A defect without a bar keeps one of those charges across the gap, and a range too narrow for a label has none. The band edges are HSE06's, and the dotted lines are those of r²SCAN+rVV10.

### Disorder that keeps the composition

A set of defects that changes neither the composition nor the charge has an energy that depends on no chemical potential or band edge. Its members are far apart, and take the cheapest of their calculated charges that cancel, one for each kind. Where a charge gave no energy, that can force unlikely ones, and the sum is only an upper bound. In its error bar their changes with k add with their signs.

| Set | Defects | Their E_f against the pure elements (eV) | Sum (eV) | For each defect (eV) |
|---|---|---|---|---|
| Ag–Hg exchange | Ag-on-Hg antisite at −1, Hg-on-Ag antisite at +1 | (0.65) + (−0.53) | 0.12 ± 0.04 | 0.06 |
| K–Tl exchange | K-on-Tl antisite at 0, Tl-on-K antisite at 0 | (−0.80) + (1.00) | 0.21 ± 0.09 | 0.10 |
| K–Na exchange | K-on-Na antisite at 0, Na-on-K antisite at 0 | (0.42) + (−0.18) | 0.24 ± 0.02 | 0.12 |
| K–Hg exchange | K-on-Hg antisite at +1, Hg-on-K antisite at −1 | (−1.79) + (2.13) | 0.34 ± 0.12 | 0.17 |
| K–Ag exchange | K-on-Ag antisite at 0, Ag-on-K antisite at 0 | (−1.40) + (1.79) | 0.39 ± 0.03 | 0.19 |
| Tl–Hg exchange | Tl-on-Hg antisite at +1, Hg-on-Tl antisite at −1 | (−0.81) + (1.21) | 0.40 ± 0.04 | 0.20 |
| Ag Frenkel pair | Ag vacancy at −1, Ag interstitial at +1 | (0.39) + (0.17) | 0.56 ± 0.06 | 0.28 |
| Na–Ag exchange | Na-on-Ag antisite at 0, Ag-on-Na antisite at 0 | (−1.52) + (2.14) | 0.61 ± 0.01 | 0.31 |
| O Frenkel pair | O vacancy at 0, O interstitial at 0 | (1.62) + (−0.98) | 0.64 ± 0.15 | 0.32 |
| Hg Frenkel pair | Hg vacancy at 0, Hg interstitial at 0 | (0.05) + (0.68) | 0.72 ± 0.02 | 0.36 |
| K Frenkel pair | K vacancy at −1, K interstitial at +1 | (2.24) + (−1.34) | 0.90 ± 0.08 | 0.45 |
| Na–Tl exchange | Na-on-Tl antisite at 0, Tl-on-Na antisite at 0 | (−0.70) + (1.65) | 0.95 ± 0.02 | 0.48 |
| Na–Hg exchange | Na-on-Hg antisite at −1, Hg-on-Na antisite at +1 | (−0.54) + (1.55) | 1.01 ± 0.06 | 0.50 |
| Tl–Ag exchange | Tl-on-Ag antisite at 0, Ag-on-Tl antisite at 0 | (−0.19) + (1.34) | 1.15 ± 0.08 | 0.57 |
| Na Frenkel pair | Na vacancy at −1, Na interstitial at +1 | (2.65) + (−1.46) | 1.20 ± 0.07 | 0.60 |
| Tl Frenkel pair | Tl vacancy at −1, Tl interstitial at +1 | (1.48) + (0.07) | 1.55 ± 0.08 | 0.77 |

### A larger supercell

The error bars leave out the supercell's size, so the leading defects were relaxed again in 216 atoms, a cell with edges of 15.59, 15.77 and 18.15 Å. Only the directions in which it grew are tested. Each started from the smaller cell's displacements, with the k-point (0.230, −0.230, 0.458).

The perfect supercell's runs took 104 min of wall time on 16 CPU cores. VASP's last iterations for it, and its energy in eV, were these.

```
       N       E                     dE             d eps       ncg     rms          rms(c)
...
DAV:   4    -0.447902740585E+04   -0.26735E-01   -0.63929E-01  2128   0.103E+00    0.129E+00
DAV:   5    -0.447902033889E+04    0.70670E-02   -0.13997E-01  2320   0.534E-01    0.587E-01
DAV:   6    -0.447902252783E+04   -0.21889E-02   -0.54617E-02  1896   0.259E-01    0.429E-01
DAV:   7    -0.447902094072E+04    0.15871E-02   -0.73279E-03  1992   0.134E-01    0.275E-01
DAV:   8    -0.447902097901E+04   -0.38293E-04   -0.12253E-02  1880   0.126E-01    0.183E-01
DAV:   9    -0.447902095555E+04    0.23465E-04   -0.19877E-03  1456   0.584E-02
   1 F= -.44790210E+04 E0= -.44790210E+04  d E =-.150118E-21

  free  energy   TOTEN  =     -4479.02095555 eV
  energy  without entropy=    -4479.02095555  energy(sigma->0) =    -4479.02095555
```

It printed this electrostatic potential at each atom, as an electron's energy in eV. Its atoms are O 1 to 72, Na 73 to 100, K 101 to 128, Ag 129 to 156, Hg 157 to 188 and Tl 189 to 216.

```
       1 -76.0687       2 -75.9728       3 -75.8979       4 -74.9588       5 -75.3104
       6 -74.8699       7 -75.8082       8 -76.3414       9 -75.4564      10 -76.6311
      11 -76.1264      12 -75.7780      13 -74.9540      14 -75.6590      15 -75.4014
      16 -75.0767      17 -75.7561      18 -75.5303      19 -76.0682      20 -75.9726
      21 -75.8977      22 -74.9590      23 -75.3105      24 -74.8700      25 -75.8078
      26 -76.3419      27 -75.4568      28 -76.6314      29 -76.1268      30 -75.7791
      31 -74.9545      32 -75.6586      33 -75.4016      34 -75.0768      35 -75.7561
      36 -75.5306      37 -76.0670      38 -75.9729      39 -75.8979      40 -74.9592
      41 -75.3105      42 -74.8701      43 -75.8080      44 -76.3435      45 -75.4570
      46 -76.6308      47 -76.1257      48 -75.7783      49 -74.9549      50 -75.6591
      51 -75.4026      52 -75.0770      53 -75.7557      54 -75.5306      55 -76.0680
      56 -75.9729      57 -75.8983      58 -74.9593      59 -75.3106      60 -74.8698
      61 -75.8083      62 -76.3413      63 -75.4569      64 -76.6317      65 -76.1261
      66 -75.7787      67 -74.9544      68 -75.6591      69 -75.4017      70 -75.0769
      71 -75.7560      72 -75.5317      73 -50.2403      74 -50.5276      75 -50.3291
      76 -50.1870      77 -51.0431      78 -50.5152      79 -50.3523      80 -50.2405
      81 -50.5275      82 -50.3292      83 -50.1869      84 -51.0430      85 -50.5152
      86 -50.3525      87 -50.2404      88 -50.5277      89 -50.3291      90 -50.1870
      91 -51.0432      92 -50.5152      93 -50.3523      94 -50.2405      95 -50.5276
      96 -50.3292      97 -50.1869      98 -51.0433      99 -50.5152     100 -50.3523
     101 -14.9477     102 -14.5356     103 -14.1104     104 -14.2134     105 -14.3975
     106 -14.0234     107 -15.1107     108 -14.9476     109 -14.5355     110 -14.1102
     111 -14.2132     112 -14.3975     113 -14.0232     114 -15.1106     115 -14.9475
     116 -14.5352     117 -14.1103     118 -14.2135     119 -14.3976     120 -14.0231
     121 -15.1107     122 -14.9476     123 -14.5355     124 -14.1103     125 -14.2133
     126 -14.3979     127 -14.0233     128 -15.1107     129 -81.5000     130 -81.3609
     131 -81.1448     132 -81.5362     133 -81.9500     134 -81.4188     135 -81.3374
     136 -81.4998     137 -81.3607     138 -81.1448     139 -81.5362     140 -81.9501
     141 -81.4186     142 -81.3374     143 -81.4998     144 -81.3606     145 -81.1449
     146 -81.5361     147 -81.9500     148 -81.4187     149 -81.3375     150 -81.4998
     151 -81.3607     152 -81.1447     153 -81.5361     154 -81.9500     155 -81.4185
     156 -81.3373     157 -47.0459     158 -46.6142     159 -46.2098     160 -46.0844
     161 -46.9133     162 -46.2632     163 -46.4004     164 -46.2982     165 -47.0461
     166 -46.6142     167 -46.2098     168 -46.0846     169 -46.9132     170 -46.2632
     171 -46.4003     172 -46.2985     173 -47.0462     174 -46.6142     175 -46.2097
     176 -46.0843     177 -46.9133     178 -46.2631     179 -46.4005     180 -46.2982
     181 -47.0464     182 -46.6142     183 -46.2096     184 -46.0844     185 -46.9132
     186 -46.2633     187 -46.4003     188 -46.2982     189 -92.3128     190 -92.7491
     191 -92.3183     192 -92.0724     193 -92.2225     194 -92.5622     195 -92.1400
     196 -92.3126     197 -92.7491     198 -92.3181     199 -92.0723     200 -92.2225
     201 -92.5621     202 -92.1399     203 -92.3125     204 -92.7490     205 -92.3182
     206 -92.0724     207 -92.2225     208 -92.5620     209 -92.1401     210 -92.3127
     211 -92.7489     212 -92.3180     213 -92.0725     214 -92.2226     215 -92.5621
     216 -92.1398
```

#### The K-on-Ag antisite at 0

VASP's energies, step by step, were these.

```
   1 F= -.44648270E+04 E0= -.44648270E+04  d E =-.167849E-26
   1 F= -.44650373E+04 E0= -.44650373E+04  d E =-.446504E+04
   2 F= -.44650840E+04 E0= -.44650840E+04  d E =-.446508E+04
   3 F= -.44651013E+04 E0= -.44651013E+04  d E =-.446510E+04
   4 F= -.44651077E+04 E0= -.44651077E+04  d E =-.446511E+04
   5 F= -.44651093E+04 E0= -.44651093E+04  d E =-.446511E+04
   6 F= -.44651125E+04 E0= -.44651125E+04  d E =-.446511E+04
   7 F= -.44651138E+04 E0= -.44651138E+04  d E =-.446511E+04
   8 F= -.44651157E+04 E0= -.44651157E+04  d E =-.446512E+04
   1 F= -.44651162E+04 E0= -.44651162E+04  d E =-.167149E-20

  free  energy   TOTEN  =     -4465.11624815 eV
  energy  without entropy=    -4465.11624815  energy(sigma->0) =    -4465.11624815
```

The difference from the perfect cell is −4465.1163 − (−4479.0210) = 13.905 eV. So the formation energy changes by (13.905) − (13.924) = −0.02 eV. The relaxation took 147 min of wall time on 16 CPU cores.

#### The Na-on-Ag antisite at 0

VASP's energies, step by step, were these.

```
   1 F= -.44627243E+04 E0= -.44627243E+04  d E =-.303681E-18
   1 F= -.44627708E+04 E0= -.44627708E+04  d E =-.446277E+04
   2 F= -.44627824E+04 E0= -.44627824E+04  d E =-.446278E+04
   3 F= -.44627868E+04 E0= -.44627868E+04  d E =-.446279E+04
   4 F= -.44627764E+04 E0= -.44627764E+04  d E =-.446278E+04
   5 F= -.44627885E+04 E0= -.44627885E+04  d E =-.446279E+04
   6 F= -.44627867E+04 E0= -.44627867E+04  d E =-.446279E+04
   7 F= -.44627913E+04 E0= -.44627913E+04  d E =-.446279E+04
   1 F= -.44627921E+04 E0= -.44627921E+04  d E =-.171731E-15
   1 F= -.44627727E+04 E0= -.44627727E+04  d E =-.165401E-15
   1 F= -.44627916E+04 E0= -.44627916E+04  d E =-.115743E-15

  free  energy   TOTEN  =     -4462.79157931 eV
  energy  without entropy=    -4462.79157931  energy(sigma->0) =    -4462.79157931
```

The difference from the perfect cell is −4462.7916 − (−4479.0210) = 16.229 eV. So the formation energy changes by (16.229) − (16.237) = −0.01 eV. The relaxation took 129 min of wall time on 16 CPU cores.

The tables and diagrams keep the smaller cell's energies, so that all the defects are treated alike.

### Equilibrium

A charge state's concentration is its sites per cm³ times exp(−E_f/kT), held below the number of sites, which a defect's charges share, and the Fermi level is where all charges cancel. Different defects don't compete for a site. Only the chosen site and its equivalents are counted. The entropy of vibrations and of spins is left out, as are clusters of defects. Free carriers follow Boltzmann's statistics in one parabolic valley, whose mass comes from the curvatures along x, y and z at the band's very edge. Those are taken from the calculation that relaxed the crystal. In a band this undercounts the states, and so the carriers, if there are several valleys, other bands near the edge, or a heavy direction between the axes. For holes the inverse masses along x, y and z are 0.446, 0.415 and 0.299, so the mass is (1² × 2.24 × 2.41 × 3.34)^(1/3) = 2.62, where the first factor is the edge's degeneracy. For electrons the inverse masses along x, y and z are 0.121, 1.669 and 0.147, so the mass is (1² × 8.26 × 0.60 × 6.80)^(1/3) = 3.23, where the first factor is the edge's degeneracy. A band then offers 2(2πmkT/h²)^(3/2) states, which at 600 K is 3.0×10²⁰ cm⁻³ for holes and 4.1×10²⁰ cm⁻³ for electrons. The temperatures are chosen to show the trend, and aren't a recipe for growth. In molecular dynamics with a machine-learned potential this polymorph melts at or below 840 K, and it may decompose sooner, so any figure for that temperature or above is for a crystal that wouldn't exist.

#### fixed by the rival phases

|  | 450 K | 600 K | 750 K | 900 K | E_f at 600 K (eV) |
|---|---|---|---|---|---|
| Fermi level (eV) | 0.54 | 0.55 | 0.55 | 0.55 |  |
| K-on-Ag antisite at 0 (cm⁻³) | 8.8×10²⁰ | 8.2×10²⁰ | 7.7×10²⁰ | 7.3×10²⁰ | −0.08 |
| Na-on-Ag antisite at 0 (cm⁻³) | 8.4×10²⁰ | 7.8×10²⁰ | 7.3×10²⁰ | 7.0×10²⁰ | −0.07 |
| Na-on-K antisite at 0 (cm⁻³) | 7.5×10²⁰ | 7.0×10²⁰ | 6.6×10²⁰ | 6.3×10²⁰ | −0.05 |
| Ag vacancy at −1 (cm⁻³) | 5.6×10²⁰ | 5.6×10²⁰ | 5.6×10²⁰ | 5.5×10²⁰ | −0.02 |
| Hg-on-Ag antisite at +1 (cm⁻³) | 4.3×10²⁰ | 4.2×10²⁰ | 4.1×10²⁰ | 4.1×10²⁰ | 0.01 |
| O vacancy at 0 (cm⁻³) | 2.0×10²⁰ | 2.6×10²⁰ | 3.0×10²⁰ | 3.3×10²⁰ | 0.05 |
| K-on-Hg antisite at +1 (cm⁻³) | 1.5×10²⁰ | 2.0×10²⁰ | 2.3×10²⁰ | 2.7×10²⁰ | 0.07 |
| Tl-on-K antisite at 0 (cm⁻³) | 1.1×10²⁰ | 1.7×10²⁰ | 2.2×10²⁰ | 2.6×10²⁰ | 0.08 |
| Ag-on-Hg antisite at −1 (cm⁻³) | 5.3×10¹⁹ | 1.1×10²⁰ | 1.6×10²⁰ | 2.1×10²⁰ | 0.11 |
| K-on-Tl antisite at 0 (cm⁻³) | 3.7×10¹⁹ | 7.9×10¹⁹ | 1.2×10²⁰ | 1.6×10²⁰ | 0.13 |
| Tl-on-Hg antisite at +1 (cm⁻³) | 3.6×10¹⁹ | 7.2×10¹⁹ | 1.1×10²⁰ | 1.5×10²⁰ | 0.13 |
| Hg vacancy at 0 (cm⁻³) | 8.0×10¹⁸ | 2.6×10¹⁹ | 5.2×10¹⁹ | 8.1×10¹⁹ | 0.19 |
| Tl-on-Ag antisite at 0 (cm⁻³) | 5.5×10¹⁸ | 2.0×10¹⁹ | 4.2×10¹⁹ | 6.8×10¹⁹ | 0.20 |
| Hg-on-Ag antisite at 0 (cm⁻³) | 2.4×10¹⁸ | 9.5×10¹⁸ | 2.1×10¹⁹ | 3.5×10¹⁹ | 0.21 |
| Free holes (cm⁻³) | 1.7×10¹⁴ | 7.9×10¹⁵ | 8.7×10¹⁶ | 4.6×10¹⁷ |  |
| Free electrons (cm⁻³) | 3.0×10¹² | 4.9×10¹⁴ | 1.1×10¹⁶ | 9.0×10¹⁶ |  |
| Fermi level after cooling to 300 K (eV) | 0.60 | 0.62 | 0.64 | 0.64 |  |
| Free holes after cooling (cm⁻³) | 9.0×10⁹ | 3.4×10⁹ | 2.1×10⁹ | 1.7×10⁹ |  |
| Free electrons after cooling (cm⁻³) | 1.7×10⁹ | 4.5×10⁹ | 7.2×10⁹ | 9.2×10⁹ |  |

The neutrality was solved again 300 times, with each formation energy drawn independently from its error bar. The middle 68% of those put the Fermi level at 600 K at 0.53 to 0.56 eV and the K-on-Ag antisite at 0 at 7.6×10²⁰ to 8.6×10²⁰ cm⁻³, and after cooling gave 1.9×10⁹ to 9.4×10⁹ free holes and 1.6×10⁹ to 8.0×10⁹ free electrons per cm³.

When fixed by the rival phases, the K-on-Ag antisite at 0 fills 84% of the sites equivalent to its own at 600 K, which is beyond the dilute limit, so the figures only show that such disorder is easy.

In cooling, each kind of defect keeps the number that it had when hot, and only its charge changes.

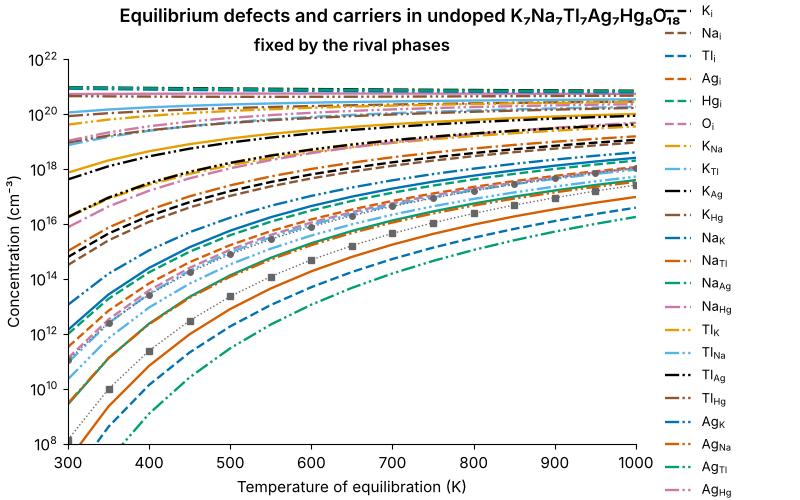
The concentrations of defects, summed over their charge states, and of carriers, if the crystal reaches equilibrium at each temperature. The formation energies and chemical potentials are those at 0 K. Two defects that compensate each other have nearly the same curve, so one can hide the other. What stays below the axis is left out.

#### With the masses of the whole bands

The calculation of the carriers' transport fitted the whole of its own r²SCAN bands, and gave density-of-states masses at 300 K of 5.09 for holes and 1.90 for electrons. Such masses change with the temperature, but held at those values they make 2(2πmkT/h²)^(3/2) at 600 K 8.2×10²⁰ and 1.9×10²⁰ cm⁻³. Solving the neutrality again with them shows how much the masses matter.

| Condition | Fermi level at 600 K (eV) | Free holes (cm⁻³) | Free electrons (cm⁻³) | Holes after cooling (cm⁻³) | Electrons after cooling (cm⁻³) |
|---|---|---|---|---|---|
| fixed by the rival phases | 0.55 | 2.1×10¹⁶ | 2.2×10¹⁴ | 9.2×10⁹ | 2.0×10⁹ |

Everything else here keeps the masses at the edges.

### Limits on doping

Doping moves the Fermi level towards a band, which makes the defects of opposite sign cheaper, and it stops where one of them costs nothing. Each limit is taken at the point of the chemical potentials' region that favours it most, which a linear programme finds, and which can lie between corners. For p-type doping that is Δμ = −1.18 eV for K, −1.31 eV for Na, −0.25 eV for Tl, 0.14 eV for Ag, 0.14 eV for Hg and −1.56 eV for O. For n-type doping that is Δμ = −1.18 eV for K, −1.31 eV for Na, −0.25 eV for Tl, 0.14 eV for Ag, 0.14 eV for Hg and −1.56 eV for O. Even under the best conditions for p-type doping, the Hg-on-Ag antisite at +1 costs nothing once the Fermi level falls to 0.53 eV, which is 0.53 eV short of the valence band. Even under the best conditions for n-type doping, the Ag vacancy at −1 costs nothing once the Fermi level rises to 0.53 eV, which is 0.72 eV short of the conduction band. This says nothing of whether a suitable dopant exists.

### Limits

The supercell has 108 atoms. In 216 atoms the energy changed by −0.02 eV for the K-on-Ag antisite at 0 and −0.01 eV for the Na-on-Ag antisite at 0. Each kind was calculated on one site, from one start for each charge, except for the few that were started again, where the lowest corrected formation energy counts. Clusters and impurities are left out, so the commonest defect is only that among defects of single atoms. The error bars cover the k-points, the charge correction and the unfinished relaxation, and leave out the cell's size, the functional and any lower minimum that no start found. The two functionals put the valence and conduction edges 0.20 and 0.16 eV apart. A level's distance from an edge depends on the functional by at least that much, and by more for any that gives a wider gap than HSE06. A level outside the semilocal gap is in the gap only by that shift, and may really be shallow. Charges beyond those listed weren't tried. Semilocal DFT tends to bind holes too weakly. Self-trapping wasn't tried. In so narrow a gap a defect's own level is hard to tell from a band's, so a state that was counted as the one may be the other.

## Optical transitions of the defects in polymorph F1 of K₇Na₇Tl₇Ag₇Hg₈O₁₈

Light moves an electron faster than the atoms can follow. So a defect absorbs at its level's distance from a band plus the energy by which its new charge then relaxes, and emits at that distance less the relaxation of its old one. Each of those relaxation energies needs one charge calculated with the atoms where the other charge had left them.

The supercell of 108 atoms, the settings of VASP's r²SCAN+rVV10, the formation energy and the crystal's chemical potentials are those of the native point defects. There the perfect cell's energy was −2239.5243 eV, and HSE06's band edges gave E_v = 1.947 eV and a gap of 1.25 eV.

In such a cell the atoms screen the old charge q′, and only the electrons screen the new one, q. A unit charge's images cost 0.2158 eV with the electronic permittivity (as DFT gave it for the dielectric response, with principal values of 6.89, 7.59 and 8.16) and 0.1030 eV with the static one, so the relaxed atoms hold a charge p = −q′(1 − 0.1030/0.2158). After Gake, Kumagai, Freysoldt and Oba, the correction is then the old charge's own, less 0.2158(q′ + p)², plus 0.2158(q + p)², less (q + p)C + (q − q′)C′. C is the constant by which the sudden change of potential at the far atoms differs from a point charge's, and C′ is the old charge's such constant, from its table. That point charge is put on the atom with the largest share of the orbital, if that is over a quarter, and otherwise on the defect. A transition's error bar has those two constants' scatter and the two states' change with k. Levels in the gap were taken with common defects first. The list needn't be complete, and some of its defects may be rare.

### The Hg-on-Ag antisite (0/−1)

Among the native defects, the two relaxed states gave these values.

| State | E_defect − E_perfect (eV) | Far atoms' constant (V) | E_corr (eV) | E_f against the pure elements, at E_F = 0 (eV) |
|---|---|---|---|---|
| Hg-on-Ag antisite at 0 | −27.811 | 0.000 | 0.000 | 0.21 |
| Hg-on-Ag antisite at −1 | −25.320 | −0.010 | 0.093 | 0.85 |

At charge 0, with the atoms of charge −1, VASP ended with these iterations and levels, in eV.

```
       N       E                     dE             d eps       ncg     rms          rms(c)
...
DAV:  13    -0.226706876057E+04   -0.33799E-02   -0.11285E-01  2472   0.603E-01    0.126E+00
DAV:  14    -0.226708016735E+04   -0.11407E-01   -0.11977E-01  2336   0.568E-01    0.833E-01
DAV:  15    -0.226707231599E+04    0.78514E-02   -0.39622E-02  2224   0.350E-01    0.436E-01
DAV:  16    -0.226707180039E+04    0.51561E-03   -0.16177E-02  2096   0.179E-01    0.244E-01
DAV:  17    -0.226707154395E+04    0.25644E-03   -0.21603E-03  1744   0.809E-02    0.161E-01
DAV:  18    -0.226707161557E+04   -0.71619E-04   -0.16035E-03  1608   0.698E-02
   1 F= -.22670716E+04 E0= -.22670716E+04  d E =-.255280E-11  mag=     1.0000

  free  energy   TOTEN  =     -2267.07161557 eV
  energy  without entropy=    -2267.07161557  energy(sigma->0) =    -2267.07161557

 spin component 1
 k-point     1 :       0.1880   -0.1880   -0.2920
  band No.  band energies     occupation
    466       1.5325      1.00000
    467       1.6742      1.00000
    468       1.6960      1.00000
    469       1.8925      1.00000
    470       1.9804      1.00000
    471       2.0798      1.00000
    472       3.0273      0.00000
    473       3.2433      0.00000
    474       3.4001      0.00000
    475       3.4581      0.00000
    476       3.5034      0.00000
    477       3.5923      0.00000
 spin component 2
 k-point     1 :       0.1880   -0.1880   -0.2920
  band No.  band energies     occupation
    465       1.5069      1.00000
    466       1.5765      1.00000
    467       1.7304      1.00000
    468       1.7654      1.00000
    469       1.9701      1.00000
    470       2.0237      1.00000
    471       2.2183      0.00000
    472       3.0377      0.00000
    473       3.2628      0.00000
    474       3.4183      0.00000
    475       3.4771      0.00000
    476       3.5261      0.00000
```

This single point took 13 min of wall time on 16 CPU cores. Its potentials at the atoms were these, and are compared with those of the old charge's relaxed cell. Its atoms are O 1 to 36, Na 37 to 50, K 51 to 64, Ag 65 to 77, Hg 78 to 94 and Tl 95 to 108.

```
       1 -75.9717       2 -76.0379       3 -75.8704       4 -75.1334       5 -75.4248
       6 -74.9245       7 -75.9321       8 -76.3671       9 -75.4863      10 -76.6997
      11 -76.1532      12 -75.8582      13 -75.0087      14 -75.6490      15 -75.3860
      16 -75.1127      17 -75.7767      18 -75.6273      19 -76.1623      20 -75.9484
      21 -75.9218      22 -75.0310      23 -75.3940      24 -75.0547      25 -75.8209
      26 -76.3506      27 -75.5186      28 -76.5329      29 -76.0393      30 -75.7978
      31 -75.0360      32 -75.7149      33 -75.4478      34 -75.1134      35 -75.6912
      36 -75.5512      37 -50.1731      38 -50.6319      39 -50.2634      40 -50.1821
      41 -51.0405      42 -50.6166      43 -50.4301      44 -50.2732      45 -50.5610
      46 -50.3186      47 -50.1132      48 -51.0461      49 -50.5120      50 -50.3750
      51 -14.7360      52 -14.5031      53 -14.1007      54 -14.2240      55 -14.4269
      56 -14.0267      57 -15.0284      58 -14.9162      59 -14.5861      60 -14.1453
      61 -14.2167      62 -14.4415      63 -14.0811      64 -15.1834      65 -81.5927
      66 -81.4359      67 -81.4997      68 -81.9589      69 -81.5446      70 -81.3693
      71 -81.5055      72 -81.4381      73 -81.2432      74 -81.5672      75 -82.0290
      76 -81.5297      77 -81.3439      78 -46.1600      79 -46.9933      80 -46.5991
      81 -46.1178      82 -46.1680      83 -46.9451      84 -46.2596      85 -46.4209
      86 -46.4102      87 -47.1007      88 -46.6349      89 -46.2646      90 -46.1222
      91 -46.7936      92 -46.3030      93 -46.4382      94 -46.2795      95 -92.3520
      96 -92.8176      97 -92.4330      98 -92.2079      99 -92.4092     100 -92.5125
     101 -92.2524     102 -92.4099     103 -92.7762     104 -92.3245     105 -92.0856
     106 -92.2552     107 -92.4971     108 -92.2439
```

Here p = 0.523, and C = 0.057 V with a scatter of 0.046 V, so the correction is 0.093 − 0.2158 × (−0.477)² + 0.2158 × (0.523)² − (0.523)(0.057) − (+1)(−0.010) = +0.083 eV. Charge 0 then relaxes by (−2267.0716 + (0.083)) − (−2267.3357 + (0.000)) = 0.35 eV. At these atoms the hole is spread widely enough to count as a band's, so the defect's own relaxation energy may be larger than this.

At charge −1, with the atoms of charge 0, VASP ended with these iterations and levels, in eV.

```
       N       E                     dE             d eps       ncg     rms          rms(c)
...
DAV:   5    -0.226456462807E+04   -0.27922E-02   -0.14574E-01  1096   0.586E-01    0.677E-01
DAV:   6    -0.226455916548E+04    0.54626E-02   -0.21053E-02  1160   0.301E-01    0.368E-01
DAV:   7    -0.226455840214E+04    0.76334E-03   -0.31486E-02  1016   0.256E-01    0.182E-01
DAV:   8    -0.226455820873E+04    0.19341E-03   -0.40223E-03   992   0.112E-01    0.155E-01
DAV:   9    -0.226455789755E+04    0.31118E-03   -0.16176E-03   808   0.623E-02    0.704E-02
DAV:  10    -0.226455784339E+04    0.54163E-04   -0.45613E-04   632   0.355E-02
   1 F= -.22645578E+04 E0= -.22645578E+04  d E =-.601294E-16

  free  energy   TOTEN  =     -2264.55784339 eV
  energy  without entropy=    -2264.55784339  energy(sigma->0) =    -2264.55784339

 k-point     1 :       0.1880   -0.1880   -0.2920
  band No.  band energies     occupation
    466       1.4735      2.00000
    467       1.7709      2.00000
    468       1.8175      2.00000
    469       1.9609      2.00000
    470       2.0674      2.00000
    471       2.7919      2.00000
    472       3.0434      0.00000
    473       3.2785      0.00000
    474       3.3856      0.00000
    475       3.5011      0.00000
    476       3.5442      0.00000
    477       3.6278      0.00000
```

This single point took 4 min of wall time on 16 CPU cores. Its potentials at the atoms were these, and are compared with those of the old charge's relaxed cell. Its atoms are O 1 to 36, Na 37 to 50, K 51 to 64, Ag 65 to 77, Hg 78 to 94 and Tl 95 to 108.

```
       1 -76.1003       2 -75.9891       3 -75.8285       4 -74.9000       5 -75.3891
       6 -74.7515       7 -75.8505       8 -76.3717       9 -75.5422      10 -76.6908
      11 -76.1390      12 -75.8030      13 -75.0670      14 -75.7095      15 -75.4757
      16 -75.1416      17 -75.8557      18 -75.4664      19 -76.1480      20 -75.9602
      21 -75.8626      22 -75.0024      23 -75.3275      24 -74.9227      25 -75.8027
      26 -76.3197      27 -75.4975      28 -76.6553      29 -76.1400      30 -75.7993
      31 -75.0157      32 -75.6227      33 -75.4172      34 -75.1404      35 -75.8124
      36 -75.5839      37 -50.3227      38 -50.5652      39 -50.4257      40 -50.2435
      41 -51.1273      42 -50.5760      43 -50.3873      44 -50.2734      45 -50.6447
      46 -50.3734      47 -50.1968      48 -51.1180      49 -50.4773      50 -50.3759
      51 -14.9738      52 -14.6203      53 -14.1724      54 -14.3672      55 -14.5107
      56 -14.0858      57 -15.1294      58 -14.9721      59 -14.5820      60 -14.1877
      61 -14.2859      62 -14.4739      63 -14.1544      64 -15.2012      65 -81.5718
      66 -81.4236      67 -81.5499      68 -81.8380      69 -81.2150      70 -81.3402
      71 -81.5514      72 -81.3094      73 -81.1595      74 -81.5459      75 -81.9601
      76 -81.4714      77 -81.3471      78 -45.8453      79 -47.1119      80 -46.6112
      81 -45.9045      82 -46.0957      83 -46.9206      84 -46.1888      85 -46.4345
      86 -46.3272      87 -47.1551      88 -46.6385      89 -46.2043      90 -46.0866
      91 -46.8977      92 -46.2323      93 -46.4397      94 -46.2401      95 -92.4197
      96 -92.7536      97 -92.3660      98 -92.1777      99 -92.2276     100 -92.6121
     101 -91.7674     102 -92.3135     103 -92.8058     104 -92.3494     105 -92.1530
     106 -92.1455     107 -92.5598     108 -92.2015
```

Here p = 0.000, and C = −0.045 V with a scatter of 0.033 V, so the correction is 0.000 − 0.2158 × (0.000)² + 0.2158 × (−1.000)² − (−1.000)(−0.045) − (−1)(0.000) = +0.171 eV. Charge −1 then relaxes by (−2264.5578 + (0.171)) − (−2264.8447 + (0.093)) = 0.36 eV. At these atoms the electron is spread widely enough to count as a band's, so the defect's own relaxation energy may be larger than this.

The level is the difference of the two formation energies, 0.85 − (0.21) = 0.64 eV above the valence band. Charge 0 is never the lowest, so it is metastable. A carrier spread out at the other charge's atoms, so the marked energies may be only bounds, with no band shape.

| The carrier comes from or goes to the | Zero-phonon line (eV) | Absorption (eV) | Emission (eV) | Width at 300 K (eV) |
|---|---|---|---|---|
| conduction band | 1.25 − 0.64 = 0.61 | 0.61 + 0.35 = 0.96 ± 0.07 or more | 0.61 − 0.36 = 0.25 ± 0.04 or less |  |
| valence band | 0.64 | 0.64 + 0.36 = 1.00 ± 0.04 or more | 0.64 − 0.35 = 0.29 ± 0.07 or less |  |

### The Hg-on-Ag antisite (+1/0)

Among the native defects, the two relaxed states gave these values.

| State | E_defect − E_perfect (eV) | Far atoms' constant (V) | E_corr (eV) | E_f against the pure elements, at E_F = 0 (eV) |
|---|---|---|---|---|
| Hg-on-Ag antisite at +1 | −30.562 | 0.040 | 0.063 | −0.53 |
| Hg-on-Ag antisite at 0 | −27.811 | 0.000 | 0.000 | 0.21 |

At charge +1, with the atoms of charge 0, VASP ended with these iterations and levels, in eV.

```
       N       E                     dE             d eps       ncg     rms          rms(c)
...
DAV:   5    -0.226990054205E+04   -0.28447E-02   -0.14328E-01  1064   0.575E-01    0.661E-01
DAV:   6    -0.226989534909E+04    0.51930E-02   -0.20782E-02  1160   0.299E-01    0.366E-01
DAV:   7    -0.226989440029E+04    0.94880E-03   -0.31181E-02   976   0.254E-01    0.178E-01
DAV:   8    -0.226989426309E+04    0.13720E-03   -0.44071E-03  1048   0.116E-01    0.160E-01
DAV:   9    -0.226989392163E+04    0.34146E-03   -0.15701E-03   792   0.620E-02    0.741E-02
DAV:  10    -0.226989385450E+04    0.67128E-04   -0.56814E-04   680   0.376E-02
   1 F= -.22698939E+04 E0= -.22698939E+04  d E =-.281777E-26

  free  energy   TOTEN  =     -2269.89385450 eV
  energy  without entropy=    -2269.89385450  energy(sigma->0) =    -2269.89385450

 k-point     1 :       0.1880   -0.1880   -0.2920
  band No.  band energies     occupation
    465       1.4053      2.00000
    466       1.4789      2.00000
    467       1.6703      2.00000
    468       1.7974      2.00000
    469       1.9247      2.00000
    470       2.0444      2.00000
    471       2.5403      0.00000
    472       3.0302      0.00000
    473       3.2644      0.00000
    474       3.3838      0.00000
    475       3.4662      0.00000
    476       3.5220      0.00000
```

This single point took 6 min of wall time on 16 CPU cores. Its potentials at the atoms were these, and are compared with those of the old charge's relaxed cell. Its atoms are O 1 to 36, Na 37 to 50, K 51 to 64, Ag 65 to 77, Hg 78 to 94 and Tl 95 to 108.

```
       1 -76.0065       2 -75.9712       3 -75.8733       4 -75.1789       5 -75.3520
       6 -75.0938       7 -75.8609       8 -76.3264       9 -75.4660      10 -76.6907
      11 -76.1568      12 -75.8780      13 -75.0026      14 -76.2782      15 -75.3775
      16 -75.1195      17 -75.8033      18 -75.7645      19 -76.1128      20 -75.9942
      21 -75.8920      22 -74.9747      23 -75.5401      24 -74.9064      25 -75.9045
      26 -76.3240      27 -75.5118      28 -76.6119      29 -76.0772      30 -75.7883
      31 -75.0457      32 -75.6306      33 -75.4772      34 -75.0964      35 -75.6790
      36 -75.5176      37 -50.1423      38 -50.5866      39 -50.2840      40 -50.1267
      41 -51.0256      42 -50.6519      43 -50.4583      44 -50.2488      45 -50.4890
      46 -50.2685      47 -50.1996      48 -51.0296      49 -50.4790      50 -50.2754
      51 -14.8920      52 -14.4997      53 -14.1227      54 -14.2130      55 -14.4299
      56 -14.0137      57 -15.0312      58 -14.8971      59 -14.4907      60 -14.0762
      61 -14.2607      62 -14.3579      63 -13.9985      64 -15.0678      65 -81.5957
      66 -81.3910      67 -81.6778      68 -82.0245      69 -81.8857      70 -81.3873
      71 -81.5162      72 -81.4221      73 -81.1278      74 -81.5246      75 -81.9511
      76 -81.4265      77 -81.3324      78 -46.6440      79 -46.9590      80 -46.6118
      81 -46.1755      82 -46.1690      83 -46.9159      84 -46.2901      85 -46.5304
      86 -46.3358      87 -47.0675      88 -46.6163      89 -46.1835      90 -46.0419
      91 -46.8412      92 -46.3318      93 -46.3887      94 -46.3154      95 -92.3181
      96 -92.8249      97 -92.4049      98 -92.1378      99 -92.3057     100 -92.5037
     101 -92.4304     102 -92.4105     103 -92.7289     104 -92.3031     105 -92.1265
     106 -92.2126     107 -92.5711     108 -92.1325
```

Here p = 0.000, and C = 0.040 V with a scatter of 0.027 V, so the correction is 0.000 − 0.2158 × (0.000)² + 0.2158 × (1.000)² − (1.000)(0.040) − (+1)(0.000) = +0.176 eV. Charge +1 then relaxes by (−2269.8938 + (0.176)) − (−2270.0866 + (0.063)) = 0.31 eV.

At charge 0, with the atoms of charge +1, VASP ended with these iterations and levels, in eV.

```
       N       E                     dE             d eps       ncg     rms          rms(c)
...
DAV:  13    -0.226716337457E+04   -0.44314E-02   -0.10828E-01  2512   0.597E-01    0.122E+00
DAV:  14    -0.226717320518E+04   -0.98306E-02   -0.10615E-01  2288   0.552E-01    0.735E-01
DAV:  15    -0.226716698346E+04    0.62217E-02   -0.28722E-02  2216   0.317E-01    0.413E-01
DAV:  16    -0.226716641401E+04    0.56945E-03   -0.14678E-02  2032   0.167E-01    0.228E-01
DAV:  17    -0.226716617558E+04    0.23843E-03   -0.24125E-03  1824   0.897E-02    0.137E-01
DAV:  18    -0.226716634718E+04   -0.17160E-03   -0.17454E-03  1672   0.721E-02
   1 F= -.22671663E+04 E0= -.22671663E+04  d E =-.146887E-05  mag=     1.0000

  free  energy   TOTEN  =     -2267.16634718 eV
  energy  without entropy=    -2267.16634571  energy(sigma->0) =    -2267.16634644

 spin component 1
 k-point     1 :       0.1880   -0.1880   -0.2920
  band No.  band energies     occupation
    466       1.4698      1.00000
    467       1.7434      1.00000
    468       1.7949      1.00000
    469       1.9631      1.00000
    470       2.0671      1.00000
    471       2.9347      0.99999
    472       3.0543      0.00001
    473       3.2771      0.00000
    474       3.3841      0.00000
    475       3.5008      0.00000
    476       3.5532      0.00000
    477       3.6390      0.00000
 spin component 2
 k-point     1 :       0.1880   -0.1880   -0.2920
  band No.  band energies     occupation
    465       1.4255      1.00000
    466       1.4862      1.00000
    467       1.7684      1.00000
    468       1.8260      1.00000
    469       1.9835      1.00000
    470       2.0907      1.00000
    471       3.0346      0.00000
    472       3.1078      0.00000
    473       3.3054      0.00000
    474       3.4151      0.00000
    475       3.5245      0.00000
    476       3.5756      0.00000
```

This single point took 12 min of wall time on 16 CPU cores. Its potentials at the atoms were these, and are compared with those of the old charge's relaxed cell. Its atoms are O 1 to 36, Na 37 to 50, K 51 to 64, Ag 65 to 77, Hg 78 to 94 and Tl 95 to 108.

```
       1 -76.1493       2 -75.9689       3 -75.8394       4 -75.0377       5 -75.4014
       6 -74.9818       7 -75.8386       8 -76.3527       9 -75.5515      10 -76.6411
      11 -76.1181      12 -75.7979      13 -75.0634      14 -75.9392      15 -75.4928
      16 -75.1537      17 -75.7911      18 -75.6289      19 -76.1114      20 -75.9723
      21 -75.9170      22 -74.9967      23 -75.4062      24 -74.9058      25 -75.8479
      26 -76.3372      27 -75.5169      28 -76.6754      29 -76.1730      30 -75.8064
      31 -75.0182      32 -75.6301      33 -75.4203      34 -75.1170      35 -75.8262
      36 -75.5762      37 -50.3115      38 -50.5679      39 -50.4054      40 -50.2066
      41 -51.0763      42 -50.5697      43 -50.4225      44 -50.2569      45 -50.6091
      46 -50.3316      47 -50.2395      48 -51.1002      49 -50.4927      50 -50.3411
      51 -14.9756      52 -14.6079      53 -14.1888      54 -14.3244      55 -14.5216
      56 -14.0646      57 -15.1111      58 -14.9506      59 -14.5353      60 -14.1237
      61 -14.2805      62 -14.4203      63 -14.0937      64 -15.1864      65 -81.5507
      66 -81.4248      67 -81.5164      68 -81.8821      69 -81.5120      70 -81.3021
      71 -81.5326      72 -81.3373      73 -81.1435      74 -81.5344      75 -81.9457
      76 -81.4563      77 -81.3344      78 -46.2886      79 -47.1309      80 -46.6232
      81 -45.9787      82 -46.0322      83 -46.8694      84 -46.3047      85 -46.4148
      86 -46.3118      87 -47.0894      88 -46.5876      89 -46.2065      90 -46.1225
      91 -46.9198      92 -46.2129      93 -46.3788      94 -46.2536      95 -92.3971
      96 -92.7257      97 -92.3739      98 -92.1498      99 -92.1933     100 -92.5842
     101 -92.0725     102 -92.3141     103 -92.7565     104 -92.3218     105 -92.1531
     106 -92.2351     107 -92.5361     108 -92.1698
```

Here p = −0.523, and C = −0.044 V with a scatter of 0.032 V, so the correction is 0.063 − 0.2158 × (0.477)² + 0.2158 × (−0.523)² − (−0.523)(−0.044) − (−1)(0.040) = +0.090 eV. Charge 0 then relaxes by (−2267.1663 + (0.090)) − (−2267.3357 + (0.000)) = 0.26 eV. At these atoms the electron is spread widely enough to count as a band's, so the defect's own relaxation energy may be larger than this.

The level is the difference of the two formation energies, 0.21 − (−0.53) = 0.74 eV above the valence band. Charge 0 is never the lowest, so it is metastable. A carrier spread out at the other charge's atoms, so the marked energies may be only bounds, with no band shape.

| The carrier comes from or goes to the | Zero-phonon line (eV) | Absorption (eV) | Emission (eV) | Width at 300 K (eV) |
|---|---|---|---|---|
| conduction band | 1.25 − 0.74 = 0.51 | 0.51 + 0.31 = 0.82 ± 0.03 | 0.51 − 0.26 = 0.25 ± 0.04 or less |  |
| valence band | 0.74 | 0.74 + 0.26 = 1.00 ± 0.04 or more | 0.74 − 0.31 = 0.44 ± 0.03 |  |

### The Na-on-Hg antisite (0/−1)

Among the native defects, the two relaxed states gave these values.

| State | E_defect − E_perfect (eV) | Far atoms' constant (V) | E_corr (eV) | E_f against the pure elements, at E_F = 0 (eV) |
|---|---|---|---|---|
| Na-on-Hg antisite at 0 | 44.636 | 0.000 | 0.000 | −1.14 |
| Na-on-Hg antisite at −1 | 47.085 | −0.002 | 0.101 | −0.54 |

At charge 0, with the atoms of charge −1, VASP ended with these iterations and levels, in eV.

```
       N       E                     dE             d eps       ncg     rms          rms(c)
...
DAV:  13    -0.219481141675E+04   -0.54428E-02   -0.10935E-01  2504   0.605E-01    0.123E+00
DAV:  14    -0.219482066541E+04   -0.92487E-02   -0.10387E-01  2264   0.539E-01    0.743E-01
DAV:  15    -0.219481426606E+04    0.63993E-02   -0.33492E-02  2312   0.334E-01    0.406E-01
DAV:  16    -0.219481399527E+04    0.27079E-03   -0.11427E-02  1976   0.153E-01    0.239E-01
DAV:  17    -0.219481376570E+04    0.22957E-03   -0.23851E-03  1744   0.832E-02    0.142E-01
DAV:  18    -0.219481396339E+04   -0.19769E-03   -0.17155E-03  1608   0.712E-02
   1 F= -.21948140E+04 E0= -.21948140E+04  d E =-.130885E-15  mag=     1.0000

  free  energy   TOTEN  =     -2194.81396339 eV
  energy  without entropy=    -2194.81396339  energy(sigma->0) =    -2194.81396339

 spin component 1
 k-point     1 :       0.1880   -0.1880   -0.2920
  band No.  band energies     occupation
    463       1.4330      1.00000
    464       1.4567      1.00000
    465       1.7965      1.00000
    466       1.8291      1.00000
    467       2.0271      1.00000
    468       2.2167      1.00000
    469       3.0562      0.00000
    470       3.2039      0.00000
    471       3.3001      0.00000
    472       3.4265      0.00000
    473       3.5711      0.00000
    474       3.6257      0.00000
 spin component 2
 k-point     1 :       0.1880   -0.1880   -0.2920
  band No.  band energies     occupation
    462       1.4041      1.00000
    463       1.4512      1.00000
    464       1.5003      1.00000
    465       1.8315      1.00000
    466       1.8869      1.00000
    467       2.0467      1.00000
    468       2.3647      0.00000
    469       3.0912      0.00000
    470       3.2371      0.00000
    471       3.3196      0.00000
    472       3.4485      0.00000
    473       3.5897      0.00000
```

This single point took 11 min of wall time on 16 CPU cores. Its potentials at the atoms were these, and are compared with those of the old charge's relaxed cell. Its atoms are O 1 to 36, Na 37 to 51, K 52 to 65, Ag 66 to 79, Hg 80 to 94 and Tl 95 to 108.

```
       1 -76.0659       2 -75.9786       3 -75.2666       4 -75.1733       5 -75.3903
       6 -74.9963       7 -75.8539       8 -76.3375       9 -75.5277      10 -76.6688
      11 -76.2198      12 -75.6867      13 -75.0351      14 -75.6395      15 -75.4559
      16 -75.2033      17 -75.7328      18 -75.6034      19 -75.9913      20 -75.9957
      21 -75.8970      22 -74.9493      23 -75.4428      24 -74.8302      25 -75.9436
      26 -76.2104      27 -75.5308      28 -76.6289      29 -76.1391      30 -75.7702
      31 -75.0062      32 -75.7134      33 -75.4862      34 -75.0661      35 -75.7204
      36 -75.5317      37 -50.2409      38 -50.5779      39 -50.3459      40 -50.1744
      41 -51.0374      42 -50.5256      43 -50.3840      44 -50.8945      45 -50.3030
      46 -50.5466      47 -50.3074      48 -50.2241      49 -51.1924      50 -50.6079
      51 -50.3214      52 -14.9592      53 -14.6756      54 -14.1923      55 -14.2773
      56 -14.4045      57 -14.0573      58 -15.1523      59 -14.9414      60 -14.4978
      61 -14.0740      62 -14.2994      63 -14.3900      64 -13.8943      65 -15.0898
      66 -81.6416      67 -81.4705      68 -81.1825      69 -81.6046      70 -81.9367
      71 -81.4903      72 -81.3706      73 -81.4588      74 -81.3366      75 -81.1787
      76 -81.6175      77 -81.9574      78 -81.4587      79 -81.3365      80 -47.0306
      81 -46.5943      82 -46.1689      83 -46.9710      84 -46.2624      85 -46.4898
      86 -46.3199      87 -46.9994      88 -46.6016      89 -46.1853      90 -46.0884
      91 -46.8875      92 -46.4645      93 -46.4356      94 -46.4756      95 -92.3984
      96 -92.7097      97 -92.5085      98 -92.1715      99 -92.1017     100 -92.5918
     101 -92.3109     102 -92.3724     103 -92.7529     104 -92.2559     105 -92.1337
     106 -92.2427     107 -92.6008     108 -92.1356
```

Here p = 0.523, and C = 0.074 V with a scatter of 0.060 V, so the correction is 0.101 − 0.2158 × (−0.477)² + 0.2158 × (0.523)² − (0.523)(0.074) − (+1)(−0.002) = +0.074 eV. Charge 0 then relaxes by (−2194.8140 + (0.074)) − (−2194.8882 + (0.000)) = 0.15 eV. At these atoms the hole is spread widely enough to count as a band's, so the defect's own relaxation energy may be larger than this.

At charge −1, with the atoms of charge 0, VASP ended with these iterations and levels, in eV.

```
       N       E                     dE             d eps       ncg     rms          rms(c)
...
DAV:   5    -0.219235853700E+04   -0.20257E-02   -0.87704E-02  1112   0.460E-01    0.531E-01
DAV:   6    -0.219235476105E+04    0.37759E-02   -0.14786E-02  1216   0.242E-01    0.267E-01
DAV:   7    -0.219235459603E+04    0.16502E-03   -0.15558E-02   968   0.184E-01    0.150E-01
DAV:   8    -0.219235436687E+04    0.22916E-03   -0.21457E-03   896   0.828E-02    0.121E-01
DAV:   9    -0.219235414083E+04    0.22605E-03   -0.14176E-03   776   0.589E-02    0.550E-02
DAV:  10    -0.219235412793E+04    0.12898E-04   -0.54000E-04   656   0.377E-02
   1 F= -.21923541E+04 E0= -.21923541E+04  d E =-.406101E-29

  free  energy   TOTEN  =     -2192.35412793 eV
  energy  without entropy=    -2192.35412793  energy(sigma->0) =    -2192.35412793

 k-point     1 :       0.1880   -0.1880   -0.2920
  band No.  band energies     occupation
    463       1.4448      2.00000
    464       1.5533      2.00000
    465       1.8092      2.00000
    466       1.9257      2.00000
    467       2.0489      2.00000
    468       2.5449      2.00000
    469       3.1310      0.00000
    470       3.2560      0.00000
    471       3.3541      0.00000
    472       3.4751      0.00000
    473       3.5963      0.00000
    474       3.6735      0.00000
```

This single point took 4 min of wall time on 16 CPU cores. Its potentials at the atoms were these, and are compared with those of the old charge's relaxed cell. Its atoms are O 1 to 36, Na 37 to 51, K 52 to 65, Ag 66 to 79, Hg 80 to 94 and Tl 95 to 108.

```
       1 -76.1812       2 -76.0062       3 -75.2473       4 -75.0046       5 -75.3918
       6 -74.8040       7 -75.8589       8 -76.3750       9 -75.4964      10 -76.6118
      11 -76.1372      12 -75.6738      13 -75.0381      14 -75.6313      15 -75.4767
      16 -75.1287      17 -75.8020      18 -75.4889      19 -76.0644      20 -75.9207
      21 -75.8653      22 -74.9773      23 -75.3633      24 -74.8622      25 -75.8092
      26 -76.1847      27 -75.5394      28 -76.7110      29 -76.2099      30 -75.8007
      31 -74.9875      32 -75.6665      33 -75.4537      34 -75.0461      35 -75.8711
      36 -75.5546      37 -50.3669      38 -50.5774      39 -50.4190      40 -50.2926
      41 -51.1100      42 -50.5871      43 -50.3959      44 -50.6653      45 -50.3264
      46 -50.6602      47 -50.3436      48 -50.2405      49 -51.2669      50 -50.6195
      51 -50.3439      52 -15.0264      53 -14.7189      54 -14.2240      55 -14.3685
      56 -14.4852      57 -14.1348      58 -15.2180      59 -14.9809      60 -14.5568
      61 -14.1307      62 -14.3114      63 -14.4502      64 -14.0226      65 -15.1991
      66 -81.4867      67 -81.3769      68 -80.9664      69 -81.5655      70 -81.5627
      71 -81.2271      72 -81.2353      73 -81.5183      74 -81.2952      75 -81.1841
      76 -81.5547      77 -82.0001      78 -81.4653      79 -81.3778      80 -47.1788
      81 -46.6200      82 -46.0385      83 -46.8932      84 -46.3200      85 -46.3308
      86 -46.3604      87 -47.0945      88 -46.6076      89 -46.2175      90 -46.1358
      91 -46.9893      92 -46.2200      93 -46.4821      94 -46.2958      95 -92.3802
      96 -92.5875      97 -92.3133      98 -92.1525      99 -92.1352     100 -92.6117
     101 -91.9540     102 -92.3631     103 -92.8133     104 -92.3018     105 -92.1674
     106 -92.2151     107 -92.6011     108 -92.1670
```

Here p = 0.000, and C = −0.065 V with a scatter of 0.053 V, so the correction is 0.000 − 0.2158 × (0.000)² + 0.2158 × (−1.000)² − (−1.000)(−0.065) − (−1)(0.000) = +0.151 eV. Charge −1 then relaxes by (−2192.3541 + (0.151)) − (−2192.4396 + (0.101)) = 0.14 eV.

The level is the difference of the two formation energies, −0.54 − (−1.14) = 0.60 eV above the valence band. A carrier spread out at the other charge's atoms, so the marked energies may be only bounds, with no band shape.

| The carrier comes from or goes to the | Zero-phonon line (eV) | Absorption (eV) | Emission (eV) | Width at 300 K (eV) |
|---|---|---|---|---|
| conduction band | 1.25 − 0.60 = 0.65 | 0.65 + 0.15 = 0.80 ± 0.06 or more | 0.65 − 0.14 = 0.51 ± 0.06 |  |
| valence band | 0.60 | 0.60 + 0.14 = 0.74 ± 0.06 | 0.60 − 0.15 = 0.45 ± 0.06 or less |  |

### The Na-on-Hg antisite (+1/0)

Among the native defects, the two relaxed states gave these values.

| State | E_defect − E_perfect (eV) | Far atoms' constant (V) | E_corr (eV) | E_f against the pure elements, at E_F = 0 (eV) |
|---|---|---|---|---|
| Na-on-Hg antisite at +1 | 42.211 | 0.067 | 0.036 | −1.58 |
| Na-on-Hg antisite at 0 | 44.636 | 0.000 | 0.000 | −1.14 |

At charge +1, with the atoms of charge 0, VASP ended with these iterations and levels, in eV.

```
       N       E                     dE             d eps       ncg     rms          rms(c)
...
DAV:   4    -0.219723772019E+04    0.64300E-02   -0.12494E-01  1128   0.697E-01    0.864E-01
DAV:   5    -0.219723956106E+04   -0.18409E-02   -0.68394E-02  1128   0.417E-01    0.486E-01
DAV:   6    -0.219723628111E+04    0.32800E-02   -0.11907E-02  1152   0.222E-01    0.248E-01
DAV:   7    -0.219723619318E+04    0.87936E-04   -0.13916E-02  1000   0.174E-01    0.148E-01
DAV:   8    -0.219723595397E+04    0.23920E-03   -0.17771E-03   816   0.762E-02    0.117E-01
DAV:   9    -0.219723574471E+04    0.20926E-03   -0.12717E-03   776   0.565E-02
   1 F= -.21972357E+04 E0= -.21972357E+04  d E =-.782050E-15

  free  energy   TOTEN  =     -2197.23574471 eV
  energy  without entropy=    -2197.23574471  energy(sigma->0) =    -2197.23574471

 k-point     1 :       0.1880   -0.1880   -0.2920
  band No.  band energies     occupation
    462       1.4006      2.00000
    463       1.4502      2.00000
    464       1.4732      2.00000
    465       1.8212      2.00000
    466       1.8699      2.00000
    467       2.0488      2.00000
    468       2.3427      0.00000
    469       3.1073      0.00000
    470       3.2476      0.00000
    471       3.3227      0.00000
    472       3.4642      0.00000
    473       3.5999      0.00000
```

This single point took 4 min of wall time on 16 CPU cores. Its potentials at the atoms were these, and are compared with those of the old charge's relaxed cell. Its atoms are O 1 to 36, Na 37 to 51, K 52 to 65, Ag 66 to 79, Hg 80 to 94 and Tl 95 to 108.

```
       1 -76.0858       2 -75.9390       3 -75.2769       4 -75.3541       5 -75.3710
       6 -75.1885       7 -75.8101       8 -76.3117       9 -75.5310      10 -76.7068
      11 -76.2441      12 -75.6814      13 -75.0342      14 -75.6516      15 -75.4339
      16 -75.2674      17 -75.7268      18 -75.6854      19 -75.9533      20 -76.0773
      21 -75.9207      22 -74.9423      23 -75.4767      24 -74.8130      25 -76.0232
      26 -76.2730      27 -75.5218      28 -76.6207      29 -76.1030      30 -75.7547
      31 -74.9997      32 -75.7541      33 -75.4858      34 -75.0682      35 -75.7123
      36 -75.5031      37 -50.1891      38 -50.5783      39 -50.3329      40 -50.1553
      41 -51.0102      42 -50.4730      43 -50.3767      44 -50.9824      45 -50.3044
      46 -50.4926      47 -50.2713      48 -50.2256      49 -51.1515      50 -50.6519
      51 -50.3004      52 -14.9453      53 -14.6517      54 -14.1836      55 -14.2406
      56 -14.4429      57 -14.0580      58 -15.1262      59 -14.8968      60 -14.4411
      61 -14.0201      62 -14.2729      63 -14.3475      64 -13.8526      65 -15.0558
      66 -81.6754      67 -81.4884      68 -81.2963      69 -81.5920      70 -82.0928
      71 -81.6522      72 -81.3727      73 -81.4585      74 -81.3410      75 -81.1673
      76 -81.6214      77 -81.9408      78 -81.4446      79 -81.3415      80 -47.0016
      81 -46.5909      82 -46.1538      83 -46.9934      84 -46.2230      85 -46.5571
      86 -46.2728      87 -46.9616      88 -46.5829      89 -46.1697      90 -46.0544
      91 -46.8463      92 -46.4532      93 -46.4128      94 -46.5811      95 -92.3856
      96 -92.7374      97 -92.5766      98 -92.1487      99 -92.0617     100 -92.5722
     101 -92.4997     102 -92.3630     103 -92.7259     104 -92.2510     105 -92.1405
     106 -92.3043     107 -92.6106     108 -92.1137
```

Here p = 0.000, and C = 0.073 V with a scatter of 0.055 V, so the correction is 0.000 − 0.2158 × (0.000)² + 0.2158 × (1.000)² − (1.000)(0.073) − (+1)(0.000) = +0.143 eV. Charge +1 then relaxes by (−2197.2357 + (0.143)) − (−2197.3130 + (0.036)) = 0.18 eV. At these atoms the hole is spread widely enough to count as a band's, so the defect's own relaxation energy may be larger than this.

At charge 0, with the atoms of charge +1, VASP ended with these iterations and levels, in eV.

```
       N       E                     dE             d eps       ncg     rms          rms(c)
...
DAV:  13    -0.219481015992E+04   -0.64216E-02   -0.10778E-01  2472   0.608E-01    0.124E+00
DAV:  14    -0.219481833582E+04   -0.81759E-02   -0.11166E-01  2248   0.568E-01    0.737E-01
DAV:  15    -0.219481271587E+04    0.56199E-02   -0.32345E-02  2368   0.332E-01    0.450E-01
DAV:  16    -0.219481218507E+04    0.53080E-03   -0.11175E-02  1944   0.153E-01    0.273E-01
DAV:  17    -0.219481186260E+04    0.32246E-03   -0.26352E-03  1816   0.868E-02    0.154E-01
DAV:  18    -0.219481201467E+04   -0.15207E-03   -0.16771E-03  1680   0.708E-02
   1 F= -.21948120E+04 E0= -.21948120E+04  d E =-.380443E-22  mag=     1.0000

  free  energy   TOTEN  =     -2194.81201467 eV
  energy  without entropy=    -2194.81201467  energy(sigma->0) =    -2194.81201467

 spin component 1
 k-point     1 :       0.1880   -0.1880   -0.2920
  band No.  band energies     occupation
    463       1.4454      1.00000
    464       1.5207      1.00000
    465       1.8224      1.00000
    466       1.9238      1.00000
    467       2.0566      1.00000
    468       2.5127      1.00000
    469       3.1302      0.00000
    470       3.2679      0.00000
    471       3.3549      0.00000
    472       3.4935      0.00000
    473       3.6053      0.00000
    474       3.6758      0.00000
 spin component 2
 k-point     1 :       0.1880   -0.1880   -0.2920
  band No.  band energies     occupation
    462       1.4176      1.00000
    463       1.4594      1.00000
    464       1.5637      1.00000
    465       1.8375      1.00000
    466       1.9598      1.00000
    467       2.0763      1.00000
    468       2.6845      0.00000
    469       3.1554      0.00000
    470       3.2876      0.00000
    471       3.3808      0.00000
    472       3.5347      0.00000
    473       3.6236      0.00000
```

This single point took 7 min of wall time on 16 CPU cores. Its potentials at the atoms were these, and are compared with those of the old charge's relaxed cell. Its atoms are O 1 to 36, Na 37 to 51, K 52 to 65, Ag 66 to 79, Hg 80 to 94 and Tl 95 to 108.

```
       1 -76.2052       2 -75.9574       3 -75.2520       4 -75.2107       5 -75.3763
       6 -75.0259       7 -75.8445       8 -76.3498       9 -75.5459      10 -76.6396
      11 -76.1926      12 -75.6884      13 -75.0237      14 -75.6430      15 -75.4919
      16 -75.1792      17 -75.7784      18 -75.5983      19 -76.0295      20 -75.9895
      21 -75.9162      22 -74.9532      23 -75.4070      24 -74.8168      25 -75.8863
      26 -76.2944      27 -75.5500      28 -76.6988      29 -76.2041      30 -75.8389
      31 -74.9586      32 -75.7230      33 -75.4653      34 -75.0497      35 -75.8360
      36 -75.5407      37 -50.3038      38 -50.5728      39 -50.3956      40 -50.2279
      41 -51.0982      42 -50.5431      43 -50.3900      44 -50.7602      45 -50.3280
      46 -50.5987      47 -50.3114      48 -50.2640      49 -51.2291      50 -50.6740
      51 -50.3465      52 -15.0128      53 -14.6891      54 -14.2454      55 -14.3182
      56 -14.5329      57 -14.1219      58 -15.2070      59 -14.9583      60 -14.4912
      61 -14.0906      62 -14.2895      63 -14.3985      64 -13.9739      65 -15.1618
      66 -81.5091      67 -81.4045      68 -81.0926      69 -81.5526      70 -81.7425
      71 -81.3706      72 -81.2477      73 -81.4929      74 -81.2839      75 -81.1687
      76 -81.5762      77 -81.9653      78 -81.4422      79 -81.3637      80 -47.1461
      81 -46.6302      82 -46.0309      83 -46.9138      84 -46.2887      85 -46.3874
      86 -46.3099      87 -47.0576      88 -46.5934      89 -46.1836      90 -46.1125
      91 -46.9494      92 -46.2336      93 -46.4514      94 -46.3868      95 -92.3744
      96 -92.6396      97 -92.3672      98 -92.1023      99 -92.0771     100 -92.5893
     101 -92.1762     102 -92.3300     103 -92.7684     104 -92.2608     105 -92.1607
     106 -92.3084     107 -92.6029     108 -92.1089
```

Here p = −0.523, and C = −0.065 V with a scatter of 0.052 V, so the correction is 0.036 − 0.2158 × (0.477)² + 0.2158 × (−0.523)² − (−0.523)(−0.065) − (−1)(0.067) = +0.079 eV. Charge 0 then relaxes by (−2194.8120 + (0.079)) − (−2194.8882 + (0.000)) = 0.16 eV.

The level is the difference of the two formation energies, −1.14 − (−1.58) = 0.44 eV above the valence band. A carrier spread out at the other charge's atoms, so the marked energies may be only bounds, with no band shape.

| The carrier comes from or goes to the | Zero-phonon line (eV) | Absorption (eV) | Emission (eV) | Width at 300 K (eV) |
|---|---|---|---|---|
| conduction band | 1.25 − 0.44 = 0.81 | 0.81 + 0.18 = 0.99 ± 0.06 or more | 0.81 − 0.16 = 0.65 ± 0.08 |  |
| valence band | 0.44 | 0.44 + 0.16 = 0.60 ± 0.08 | 0.44 − 0.18 = 0.26 ± 0.06 or less |  |

### The K interstitial (+1/0)

Among the native defects, the two relaxed states gave these values.

| State | E_defect − E_perfect (eV) | Far atoms' constant (V) | E_corr (eV) | E_f against the pure elements, at E_F = 0 (eV) |
|---|---|---|---|---|
| K interstitial at +1 | −9.077 | 0.026 | 0.077 | −1.34 |
| K interstitial at 0 | −6.190 | 0.000 | 0.000 | −0.48 |

At charge +1, with the atoms of charge 0, VASP ended with these iterations and levels, in eV.

```
       N       E                     dE             d eps       ncg     rms          rms(c)
...
DAV:   3    -0.224843652400E+04    0.29891E-01   -0.71655E-01  1088   0.153E+00    0.224E+00
DAV:   4    -0.224843045717E+04    0.60668E-02   -0.13470E-01  1112   0.707E-01    0.101E+00
DAV:   5    -0.224843197256E+04   -0.15154E-02   -0.84522E-02  1128   0.458E-01    0.541E-01
DAV:   6    -0.224842813676E+04    0.38358E-02   -0.14569E-02  1200   0.247E-01    0.259E-01
DAV:   7    -0.224842797112E+04    0.16565E-03   -0.14989E-02   968   0.178E-01    0.149E-01
DAV:   8    -0.224842775577E+04    0.21534E-03   -0.20523E-03   912   0.824E-02
   1 F= -.22484278E+04 E0= -.22484278E+04  d E =-.665872E-26

  free  energy   TOTEN  =     -2248.42775577 eV
  energy  without entropy=    -2248.42775577  energy(sigma->0) =    -2248.42775577

 k-point     1 :       0.1880   -0.1880   -0.2920
  band No.  band energies     occupation
    468       1.4779      2.00000
    469       1.5414      2.00000
    470       1.7944      2.00000
    471       1.8273      2.00000
    472       1.9652      2.00000
    473       2.1551      2.00000
    474       2.6999      0.00000
    475       3.1218      0.00000
    476       3.3245      0.00000
    477       3.4445      0.00000
    478       3.4749      0.00000
    479       3.6123      0.00000
```

This single point took 7 min of wall time on 16 CPU cores. Its potentials at the atoms were these, and are compared with those of the old charge's relaxed cell. Its atoms are O 1 to 36, Na 37 to 50, K 51 to 65, Ag 66 to 79, Hg 80 to 95 and Tl 96 to 109.

```
       1 -76.0893       2 -75.4276       3 -75.6977       4 -75.0031       5 -75.4449
       6 -74.8079       7 -75.3382       8 -76.1788       9 -75.5198      10 -76.5634
      11 -76.0261      12 -75.9067      13 -75.0676      14 -75.5195      15 -75.4382
      16 -75.1152      17 -75.6324      18 -75.4658      19 -75.8905      20 -75.9416
      21 -75.9983      22 -75.0269      23 -75.2618      24 -74.8866      25 -76.0151
      26 -76.2847      27 -75.4606      28 -76.6066      29 -76.2096      30 -75.7171
      31 -74.9118      32 -75.7977      33 -75.3211      34 -74.9851      35 -75.8029
      36 -75.4870      37 -50.3252      38 -50.4913      39 -50.3282      40 -50.0646
      41 -50.7255      42 -50.4386      43 -50.3165      44 -50.2006      45 -50.4554
      46 -50.2449      47 -50.0276      48 -51.1375      49 -50.5969      50 -50.3241
      51 -14.8885      52 -14.5891      53 -13.9665      54 -14.1423      55 -14.3446
      56 -14.1009      57 -14.9545      58 -14.8030      59 -14.3415      60 -13.9803
      61 -14.2357      62 -14.2922      63 -14.0060      64 -15.1527      65 -14.4437
      66 -81.4779      67 -81.4237      68 -81.3715      69 -81.4810      70 -81.9501
      71 -81.3095      72 -81.2999      73 -81.5019      74 -81.3261      75 -81.3600
      76 -81.5997      77 -82.0848      78 -81.6198      79 -81.3239      80 -47.0934
      81 -46.5451      82 -46.1689      83 -45.9907      84 -46.8128      85 -46.1795
      86 -46.2116      87 -46.1989      88 -46.8178      89 -46.5242      90 -46.6427
      91 -46.2066      92 -46.9628      93 -46.2307      94 -46.6708      95 -46.3099
      96 -92.3476      97 -92.6943      98 -92.3759      99 -92.0449     100 -92.1235
     101 -92.6579     102 -92.0355     103 -92.3261     104 -92.5869     105 -92.2803
     106 -92.1308     107 -92.2224     108 -92.4394     109 -92.1993
```

Here p = 0.000, and C = 0.082 V with a scatter of 0.073 V, so the correction is 0.000 − 0.2158 × (0.000)² + 0.2158 × (1.000)² − (1.000)(0.082) − (+1)(0.000) = +0.134 eV. Charge +1 then relaxes by (−2248.4278 + (0.134)) − (−2248.6008 + (0.077)) = 0.23 eV.

At charge 0, with the atoms of charge +1, VASP ended with these iterations and levels, in eV.

```
       N       E                     dE             d eps       ncg     rms          rms(c)
...
DAV:  13    -0.224560211042E+04   -0.42045E-02   -0.96250E-02  2592   0.573E-01    0.123E+00
DAV:  14    -0.224561234228E+04   -0.10232E-01   -0.10801E-01  2304   0.567E-01    0.760E-01
DAV:  15    -0.224560565192E+04    0.66904E-02   -0.27744E-02  2248   0.318E-01    0.457E-01
DAV:  16    -0.224560466694E+04    0.98498E-03   -0.18284E-02  2008   0.187E-01    0.245E-01
DAV:  17    -0.224560439420E+04    0.27274E-03   -0.27387E-03  2056   0.970E-02    0.145E-01
DAV:  18    -0.224560454534E+04   -0.15114E-03   -0.21236E-03  1728   0.775E-02
   1 F= -.22456045E+04 E0= -.22456045E+04  d E =-.127142E-11  mag=     1.0000

  free  energy   TOTEN  =     -2245.60454534 eV
  energy  without entropy=    -2245.60454534  energy(sigma->0) =    -2245.60454534

 spin component 1
 k-point     1 :       0.1880   -0.1880   -0.2920
  band No.  band energies     occupation
    469       1.5224      1.00000
    470       1.8137      1.00000
    471       1.8464      1.00000
    472       2.0166      1.00000
    473       2.1669      1.00000
    474       2.9960      1.00000
    475       3.1984      0.00000
    476       3.3433      0.00000
    477       3.4582      0.00000
    478       3.5356      0.00000
    479       3.6268      0.00000
    480       3.7209      0.00000
 spin component 2
 k-point     1 :       0.1880   -0.1880   -0.2920
  band No.  band energies     occupation
    468       1.4895      1.00000
    469       1.5389      1.00000
    470       1.8294      1.00000
    471       1.8666      1.00000
    472       2.0382      1.00000
    473       2.1847      1.00000
    474       3.0990      0.00000
    475       3.2505      0.00000
    476       3.3826      0.00000
    477       3.4867      0.00000
    478       3.5635      0.00000
    479       3.6545      0.00000
```

This single point took 6 min of wall time on 16 CPU cores. Its potentials at the atoms were these, and are compared with those of the old charge's relaxed cell. Its atoms are O 1 to 36, Na 37 to 50, K 51 to 65, Ag 66 to 79, Hg 80 to 95 and Tl 96 to 109.

```
       1 -76.1290       2 -75.4350       3 -75.7056       4 -74.9914       5 -75.3467
       6 -74.8049       7 -75.1559       8 -76.1360       9 -75.5066      10 -76.5794
      11 -76.1285      12 -75.8736      13 -75.0623      14 -75.5089      15 -75.4252
      16 -75.1014      17 -75.7586      18 -75.4990      19 -76.0452      20 -75.9255
      21 -75.9705      22 -74.9137      23 -75.3213      24 -74.8398      25 -76.0110
      26 -76.2594      27 -75.5803      28 -76.5515      29 -76.1295      30 -75.6732
      31 -74.9364      32 -75.6074      33 -75.4761      34 -75.0312      35 -75.8055
      36 -75.4597      37 -50.2932      38 -50.5802      39 -50.3350      40 -50.1202
      41 -50.8858      42 -50.4402      43 -50.3058      44 -50.3166      45 -50.4858
      46 -50.3898      47 -50.0636      48 -51.1294      49 -50.5481      50 -50.3079
      51 -14.9276      52 -14.6260      53 -14.0363      54 -14.2207      55 -14.3724
      56 -14.2277      57 -15.0551      58 -14.8156      59 -14.4861      60 -14.0246
      61 -14.3770      62 -14.3490      63 -13.9607      64 -15.2451      65 -14.5800
      66 -81.4882      67 -81.3907      68 -81.3926      69 -81.5201      70 -81.9040
      71 -81.3366      72 -81.2447      73 -81.4416      74 -81.3763      75 -81.0580
      76 -81.4565      77 -81.8483      78 -81.4462      79 -81.1885      80 -47.1423
      81 -46.5122      82 -46.1458      83 -46.0411      84 -46.8617      85 -46.2256
      86 -46.2351      87 -45.9373      88 -47.0337      89 -46.4723      90 -46.3505
      91 -46.0779      92 -46.8527      93 -46.2028      94 -46.3451      95 -46.3046
      96 -92.3429      97 -92.6488      98 -92.3458      99 -92.0221     100 -92.1728
     101 -92.5223     102 -92.0407     103 -92.4245     104 -92.5061     105 -92.2556
     106 -92.1392     107 -92.1684     108 -92.5496     109 -92.0781
```

Here p = −0.523, and C = −0.088 V with a scatter of 0.057 V, so the correction is 0.077 − 0.2158 × (0.477)² + 0.2158 × (−0.523)² − (−0.523)(−0.088) − (−1)(0.026) = +0.067 eV. Charge 0 then relaxes by (−2245.6046 + (0.067)) − (−2245.7144 + (0.000)) = 0.18 eV. At these atoms the electron is spread widely enough to count as a band's, so the defect's own relaxation energy may be larger than this.

The level is the difference of the two formation energies, −0.48 − (−1.34) = 0.86 eV above the valence band. A carrier spread out at the other charge's atoms, so the marked energies may be only bounds, with no band shape.

| The carrier comes from or goes to the | Zero-phonon line (eV) | Absorption (eV) | Emission (eV) | Width at 300 K (eV) |
|---|---|---|---|---|
| conduction band | 1.25 − 0.86 = 0.39 | 0.39 + 0.23 = 0.62 ± 0.08 | 0.39 − 0.18 = 0.21 ± 0.09 or less |  |
| valence band | 0.86 | 0.86 + 0.18 = 1.04 ± 0.09 or more | 0.86 − 0.23 = 0.63 ± 0.08 |  |

### Limits

Only two points fix each parabola, so a large change of structure is described roughly. No transition's strength was calculated, nor the rate at which it would pass without light, so these are where bands would lie and not how bright they would be. An absorption above the gap would be hidden by the crystal's own. The error bars leave out the cell's size and the functional.
